# Simulated properties of Y12ZnSn4, polymorph F2

Y12ZnSn4 is treated as an alloy, with no charges. A structure search gave the polymorphs and their orderings their names. “The learned potential” is the interatomic potential of that search. PET-MAD and PET-OMat are open learned potentials, and are named wherever they're used. Our DFT code, like VASP, is a plane-wave DFT code. These logs supplement a report on the compound, whose other calculations supply the inputs that aren't derived here.

F2-1, one ordering of polymorph F2, as relaxed in r²SCAN+rVV10 with no U, in fractional coordinates:
Cm; a 20.689, b 9.225, c 14.645, α 90.0, β 134.8, γ 90.0
Y 4b 0.745 0.753 0.494
Y 2a 0.441 0.000 0.693
Y 2a 0.441 0.500 0.689
Y 2a 0.549 0.500 0.295
Y 2a 0.545 0.000 0.295
Y 2a 0.743 0.500 0.691
Y 2a 0.747 0.000 0.696
Y 2a 0.244 0.500 0.291
Y 4b 0.371 0.204 0.248
Y 2a 0.507 0.000 0.514
Y 2a 0.484 0.500 0.469
Y 2a 0.506 0.500 0.993
Y 2a 0.983 0.500 0.994
Y 2a 0.299 0.500 0.099
Y 2a 0.791 0.500 0.992
Y 4b 0.870 0.797 0.992
Y 4b 0.618 0.288 0.744
Y 4b 0.622 0.788 0.994
Y 2a 0.249 0.000 0.303
Zn 2a 0.629 0.500 0.936
Zn 2a 0.679 0.000 0.827
Sn 4b 0.396 0.751 0.498
Sn 4b 0.098 0.250 0.196
Sn 4b 0.895 0.748 0.792
Sn 4b 0.597 0.251 0.496
Y has 8 to 15 neighbours at 2.82–4.24 Å (uncounted ones from 3.33); Zn has 5 or 7 neighbours at 2.82–3.30 Å (uncounted ones from 3.39); Sn has 9 neighbours at 3.07–3.39 Å.

F2-3, an ordering of polymorph F2, as relaxed in r²SCAN+rVV10 with no U, in fractional coordinates:
Cm; a 20.701, b 9.229, c 14.649, α 90.0, β 134.8, γ 90.0
Y 2a 0.195 0.000 0.990
Y 2a 0.187 0.500 0.883
Y 4b 0.241 0.254 0.488
Y 2a 0.937 0.500 0.686
Y 2a 0.941 0.000 0.686
Y 2a 0.045 0.000 0.289
Y 2a 0.044 0.500 0.291
Y 2a 0.237 0.000 0.679
Y 2a 0.242 0.500 0.691
Y 2a 0.740 0.000 0.286
Y 4b 0.868 0.712 0.237
Y 2a 0.002 0.500 0.513
Y 2a 0.980 0.000 0.468
Y 2a 0.003 0.000 0.988
Y 2a 0.480 0.000 0.989
Y 4b 0.364 0.288 0.988
Y 4b 0.116 0.796 0.734
Y 4b 0.116 0.297 0.989
Y 2a 0.743 0.500 0.291
Zn 2a 0.806 0.000 0.156
Zn 2a 0.855 0.500 0.041
Sn 4b 0.889 0.251 0.486
Sn 4b 0.092 0.248 0.190
Sn 4b 0.388 0.250 0.786
Sn 4b 0.090 0.751 0.484
Y has 8 to 15 neighbours at 2.81–4.25 Å (uncounted ones from 3.33); Zn has 7 neighbours at 2.81–3.38 Å; Sn has 9 neighbours at 3.08–3.39 Å.

A calculation below may use another cell or other axes, or relax the structure again.

## Charges and bonding of Y12ZnSn4 in polymorph F2

Values are weighted means over 2 orderings of this polymorph, ordering F2-1 (Cm) (74%) and ordering F2-2 (Cm) (26%), which together stand for 100% of its weight at 300 K. Each one's share includes the orderings that it stands for, which have no DFT of their own or relax to nearly the same structure.

Bader's analysis divides space at the surfaces across which the electron density has no gradient, so that each nucleus has a basin. The basins were found in the density of all electrons, rebuilt from the projector-augmented waves, with the weights of Yu and Trinkle in critic2. The smooth valence density was then added up in them, since a grid can't resolve the cusps at the nuclei.

### Ordering F2-1 (Cm)

The cell has 34 atoms, and these vectors in Å, which fix the axes x, y and z and all fractional coordinates: a₁ = (0.0000, -9.2247, 0.0000); a₂ = (-10.3446, 4.6124, 0.0146); a₃ = (0.0083, 4.6124, -10.3895). The density is that of r²SCAN+rVV10 in VASP at 600 eV, on a 4×3×3 mesh of k-points, and is tabulated on a grid of 160×192×192 points.

```
       N       E                     dE             d eps       ncg     rms          rms(c)
DAV:   1    -0.711094991991E+03   -0.71109E+03   -0.10805E+01 15808   0.173E+01    0.595E+00
DAV:   2    -0.711112164560E+03   -0.17173E-01   -0.14407E+00 16896   0.118E+01    0.585E+00
DAV:   3    -0.711131839349E+03   -0.19675E-01   -0.39893E-01 17568   0.488E+00    0.517E+00
DAV:   4    -0.711152512807E+03   -0.20673E-01   -0.25705E-01 17040   0.359E+00    0.145E+00
DAV:   5    -0.711150481654E+03    0.20312E-02   -0.80819E-02 16904   0.287E+00    0.472E-01
DAV:   6    -0.711152593095E+03   -0.21114E-02   -0.27878E-02 17632   0.113E+00    0.403E-01
DAV:   7    -0.711152992237E+03   -0.39914E-03   -0.93526E-03 17632   0.675E-01    0.188E-01
DAV:   8    -0.711153108057E+03   -0.11582E-03   -0.42714E-03 17600   0.414E-01    0.656E-02
DAV:   9    -0.711153270057E+03   -0.16200E-03   -0.16573E-03 17600   0.324E-01    0.381E-02
DAV:  10    -0.711153318996E+03   -0.48940E-04   -0.68528E-04 10032   0.151E-01    0.299E-02
DAV:  11    -0.711153307617E+03    0.11380E-04   -0.34517E-04  9544   0.116E-01    0.696E-03
DAV:  12    -0.711153326157E+03   -0.18540E-04   -0.16347E-04  8008   0.890E-02    0.614E-03
DAV:  13    -0.711153335344E+03   -0.91873E-05   -0.80562E-05  7336   0.769E-02
   1 F= -.71115334E+03 E0= -.71107242E+03  d E =-.161836E+00
```

This is critic2's table, with the atoms in order of atomic number. Volumes are in bohr³, each of 0.14818 Å³. The last column has the valence electrons in each basin, and the columns cp, ncp and mult, which label the sites, aren't used. Nor are Pop and Lap, the sums of the whole density and its Laplacian, which the cusps spoil.

```
* Integrated atomic properties
# Integrable properties 1 to 4
# Id   cp   ncp   Name  Z   mult     Volume            Pop             Lap          electrons
  1    1    1      Zn   30  --   2.47906081E+02  3.17151318E+01 -2.24378906E-01  1.42223180E+01
  2    2    2      Zn   30  --   2.51928632E+02  3.19758288E+01 -1.82167836E+00  1.41643193E+01
  3    3    3      Y    39  --   1.65513717E+02  3.67207913E+01  4.78890292E-01  1.00002543E+01
  4    4    3      Y    39  --   1.65885942E+02  3.67312903E+01  2.88121136E-01  1.00043953E+01
  5    5    4      Y    39  --   1.41388860E+02  3.63589427E+01  7.90790562E-02  9.59060999E+00
  6    6    5      Y    39  --   1.31296772E+02  3.63102265E+01  1.96461867E-01  9.55997092E+00
  7    7    6      Y    39  --   1.41466385E+02  3.62568276E+01  2.96689094E-01  9.63421727E+00
  8    8    7      Y    39  --   1.42970468E+02  3.67113016E+01  2.04656879E-01  9.63860609E+00
  9    9    8      Y    39  --   1.39990019E+02  3.62800504E+01  2.30450385E-01  9.61640145E+00
  10   10   9      Y    39  --   1.33871213E+02  3.65661905E+01  4.60258780E-01  9.54787127E+00
  11   11   10     Y    39  --   1.40858915E+02  3.66167444E+01  4.31077106E-01  9.63842003E+00
  12   12   11     Y    39  --   1.90277462E+02  3.77867628E+01  1.38072056E+01  1.04968810E+01
  13   13   12     Y    39  --   1.37179138E+02  3.70930143E+01 -1.41198068E+00  9.85903324E+00
  14   14   13     Y    39  --   1.55822193E+02  3.69969993E+01  8.61674243E-02  1.00858190E+01
  15   15   14     Y    39  --   1.35931299E+02  3.64643912E+01 -2.50699238E-01  9.82711155E+00
  16   16   15     Y    39  --   1.54950503E+02  3.68489331E+01  1.07707783E+00  1.00389248E+01
  17   17   16     Y    39  --   2.43996681E+02  4.55345971E+01 -9.20646391E+00  1.15648803E+01
  18   18   17     Y    39  --   2.43301040E+02  3.82140294E+01 -2.29084760E+00  1.14362839E+01
  19   19   18     Y    39  --   1.79135543E+02  3.69414189E+01  1.99452015E+00  1.03496336E+01
  20   20   19     Y    39  --   1.52761382E+02  3.66613776E+01  2.23494961E+00  9.88477372E+00
  21   21   11     Y    39  --   1.89273624E+02  3.73469090E+01  1.75874139E+00  1.04821820E+01
  22   22   20     Y    39  --   1.61759249E+02  3.76580274E+01  1.95821613E-01  9.96516035E+00
  23   23   18     Y    39  --   1.78291196E+02  3.69439981E+01 -4.78402413E+00  1.03362553E+01
  24   24   19     Y    39  --   1.52997968E+02  3.73118219E+01 -8.53150313E-01  9.88694613E+00
  25   25   21     Y    39  --   1.44662382E+02  3.63264860E+01  8.96308417E-02  9.62753846E+00
  26   26   20     Y    39  --   1.62613256E+02  3.68851769E+01 -1.12224433E-01  9.97479032E+00
  27   27   22     Sn   50  --   2.87164677E+02  5.06936361E+01  1.50358401E-01  1.63331064E+01
  28   28   23     Sn   50  --   2.91838927E+02  5.08266140E+01  3.39829818E-01  1.63366413E+01
  29   29   24     Sn   50  --   2.85150676E+02  5.07775565E+01  6.57543612E-01  1.62924196E+01
  30   30   25     Sn   50  --   2.86107637E+02  5.30148275E+01 -4.10399111E+00  1.62910591E+01
  31   31   25     Sn   50  --   2.86125396E+02  5.10633102E+01  3.64078403E+00  1.62911527E+01
  32   32   24     Sn   50  --   2.85134819E+02  5.10888066E+01 -1.77538555E+00  1.62923577E+01
  33   33   23     Sn   50  --   2.91638379E+02  5.09708007E+01 -1.25531545E+00  1.63348005E+01
  34   34   22     Sn   50  --   2.87182471E+02  5.07497312E+01 -5.55231328E-01  1.63331872E+01
  35    --   --    ??   --  --   4.09343095E+00  6.16786515E-02 -5.29439105E-02  6.16784823E-02
------------------------------------------------------------------------------------------------
  Sum                            6.69046634E+03  1.36650423E+03 -1.73054272E-10  4.00000000E+02
```

critic2 took 31.2 s, reading the grids included, with 16 threads (Intel(R) Xeon(R) Processor).

The basins hold 400.000 of the cell's 400 valence electrons, and fill 991.42 of its 991.42 Å³. An atom's charge is the valence count that the calculation gives it, less the electrons N in its basin. Its radius is that of a sphere of the basin's volume.

| Site | Atoms | Fractional position | Valence | N | Charge (e) | Volume (Å³) | Radius (Å) |
| --- | --- | --- | --- | --- | --- | --- | --- |
| Y1 | 2 | 0.502 0.004 0.494 | 11 | 10.002 | +0.998 | 24.55 | 1.80 |
| Y2 | 1 | 0.252 0.810 0.693 | 11 | 9.591 | +1.409 | 20.95 | 1.71 |
| Y3 | 1 | 0.748 0.807 0.689 | 11 | 9.560 | +1.440 | 19.46 | 1.67 |
| Y4 | 1 | 0.246 0.197 0.295 | 11 | 9.634 | +1.366 | 20.96 | 1.71 |
| Y5 | 1 | 0.750 0.205 0.295 | 11 | 9.639 | +1.361 | 21.19 | 1.72 |
| Y6 | 1 | 0.448 0.205 0.691 | 11 | 9.616 | +1.384 | 20.74 | 1.70 |
| Y7 | 1 | 0.949 0.202 0.696 | 11 | 9.548 | +1.452 | 19.84 | 1.68 |
| Y8 | 1 | 0.547 0.802 0.291 | 11 | 9.638 | +1.362 | 20.87 | 1.71 |
| Y9 | 2 | 0.082 0.507 0.248 | 11 | 10.490 | +0.510 | 28.12 | 1.89 |
| Y10 | 1 | 0.007 0.501 0.514 | 11 | 9.859 | +1.141 | 20.33 | 1.69 |
| Y11 | 1 | 0.485 0.501 0.469 | 11 | 10.086 | +0.914 | 23.09 | 1.77 |
| Y12 | 1 | 0.987 0.982 0.993 | 11 | 9.827 | +1.173 | 20.14 | 1.69 |
| Y13 | 1 | 0.511 0.028 0.994 | 11 | 10.039 | +0.961 | 22.96 | 1.76 |
| Y14 | 1 | 0.300 0.501 0.099 | 11 | 11.565 | -0.565 | 36.16 | 2.05 |
| Y15 | 1 | 0.701 0.410 0.992 | 11 | 11.436 | -0.436 | 36.05 | 2.05 |
| Y16 | 2 | 0.919 0.252 0.992 | 11 | 10.343 | +0.657 | 26.48 | 1.85 |
| Y17 | 2 | 0.415 0.509 0.744 | 11 | 9.886 | +1.114 | 22.65 | 1.76 |
| Y18 | 2 | 0.160 0.749 0.994 | 11 | 9.970 | +1.030 | 24.03 | 1.79 |
| Y19 | 1 | 0.054 0.804 0.303 | 11 | 9.627 | +1.373 | 21.44 | 1.72 |
| Zn1 | 1 | 0.808 0.679 0.936 | 12 | 14.222 | -2.222 | 36.74 | 2.06 |
| Zn2 | 1 | 0.147 0.468 0.827 | 12 | 14.164 | -2.164 | 37.33 | 2.07 |
| Sn1 | 2 | 0.852 0.705 0.498 | 14 | 16.333 | -2.333 | 42.55 | 2.17 |
| Sn2 | 2 | 0.347 0.999 0.196 | 14 | 16.336 | -2.336 | 43.23 | 2.18 |
| Sn3 | 2 | 0.646 0.003 0.792 | 14 | 16.292 | -2.292 | 42.25 | 2.16 |
| Sn4 | 2 | 0.149 0.301 0.496 | 14 | 16.291 | -2.291 | 42.40 | 2.16 |

The density also has 1 maxima away from the nuclei, whose 0.06 electrons a cell belong to no atom here. The largest holds 0.06.

For an error bar the charges were found again in r²SCAN with lighter settings: 500 eV, a 3×3×3 mesh, a grid of 128×160×160 points and no rVV10.

```
* Integrated atomic properties
# Integrable properties 1 to 4
# Id   cp   ncp   Name  Z   mult     Volume            Pop             Lap          electrons
  1    1    1      Zn   30  --   2.47685137E+02  3.10169057E+01  6.77095515E+00  1.42200374E+01
  2    2    2      Zn   30  --   2.51798745E+02  3.30786517E+01  5.45388004E+00  1.41628435E+01
  3    3    3      Y    39  --   1.65421469E+02  3.65100426E+01  1.05609808E-01  9.99835514E+00
  4    4    3      Y    39  --   1.65911998E+02  3.64811140E+01  9.68569229E-01  1.00038263E+01
  5    5    4      Y    39  --   1.41707376E+02  3.61159029E+01 -1.03431309E-01  9.59318886E+00
  6    6    5      Y    39  --   1.31404880E+02  3.61053868E+01 -6.98877214E-02  9.56023746E+00
  7    7    6      Y    39  --   1.42165599E+02  3.61501173E+01 -2.58247210E-01  9.64276136E+00
  8    8    7      Y    39  --   1.43686089E+02  3.90137938E+01  1.43467030E+00  9.64712439E+00
  9    9    8      Y    39  --   1.40621348E+02  3.60853107E+01 -8.50663712E-01  9.62391433E+00
  10   10   9      Y    39  --   1.34011589E+02  3.62363769E+01  4.71902221E-01  9.54834202E+00
  11   11   10     Y    39  --   1.41432343E+02  3.61255650E+01  1.57407646E-01  9.64576210E+00
  12   12   11     Y    39  --   1.91623252E+02  3.70157357E+01 -9.33253928E-01  1.05181009E+01
  13   13   12     Y    39  --   1.34749577E+02  3.91612244E+01  9.05508291E+00  9.81963345E+00
  14   14   13     Y    39  --   1.54516851E+02  5.45586211E+01  2.68158683E+01  1.00646805E+01
  15   15   14     Y    39  --   1.34043872E+02  3.67122060E+01  1.13533161E+00  9.79433925E+00
  16   16   15     Y    39  --   1.57119359E+02  3.66832433E+01 -7.49569360E-01  1.00717398E+01
  17   17   16     Y    39  --   2.42350176E+02  3.83534946E+01  7.86861477E-02  1.15425710E+01
  18   18   17     Y    39  --   2.41913878E+02  3.79467876E+01 -2.62290943E+00  1.14187114E+01
  19   19   18     Y    39  --   1.80165881E+02  3.69036159E+01  2.03238469E+00  1.03662048E+01
  20   20   19     Y    39  --   1.53276685E+02  3.67308015E+01 -8.87391795E+00  9.89229285E+00
  21   21   11     Y    39  --   1.90423732E+02  3.79135233E+01 -2.47613475E+00  1.05005569E+01
  22   22   20     Y    39  --   1.62542481E+02  3.66561455E+01 -3.57324442E-01  9.97635439E+00
  23   23   18     Y    39  --   1.79205895E+02  3.68016486E+01  6.44603912E-01  1.03510400E+01
  24   24   19     Y    39  --   1.53605358E+02  3.66990309E+01 -3.06991541E+00  9.89545409E+00
  25   25   21     Y    39  --   1.44876346E+02  3.60952688E+01 -3.42274911E-01  9.62871257E+00
  26   26   20     Y    39  --   1.63565759E+02  3.97036560E+01 -1.95933568E+00  9.98769714E+00
  27   27   22     Sn   50  --   2.87183706E+02  5.07808605E+01 -3.69657502E-01  1.63356747E+01
  28   28   23     Sn   50  --   2.91901160E+02  5.08165389E+01 -9.62944275E-01  1.63392787E+01
  29   29   24     Sn   50  --   2.85167508E+02  5.04450572E+01 -8.88771293E-01  1.62947982E+01
  30   30   25     Sn   50  --   2.86184702E+02  5.19832999E+01 -1.29009633E+01  1.62941262E+01
  31   31   25     Sn   50  --   2.86208326E+02  5.09869305E+01 -1.58448856E+01  1.62942380E+01
  32   32   24     Sn   50  --   2.85147109E+02  5.05230078E+01 -5.72567522E-01  1.62946899E+01
  33   33   23     Sn   50  --   2.91641088E+02  5.06984081E+01 -3.68392313E+00  1.63369259E+01
  34   34   22     Sn   50  --   2.87207064E+02  5.12815446E+01  2.76562643E+00  1.63357877E+01
------------------------------------------------------------------------------------------------
  Sum                            6.69046634E+03  1.37836982E+03 -1.01005426E-10  4.00000001E+02
```

critic2 took 11.8 s, reading the grids included, with 16 threads (Intel(R) Xeon(R) Processor).

The error bar is the size of the change in each element's mean. It covers the settings, but neither the functional nor the choice of how to divide space.

| Element | First run (e) | Lighter settings (e) | ± |
| --- | --- | --- | --- |
| Y | +0.956 | +0.955 | 0.002 |
| Zn | -2.193 | -2.191 | 0.002 |
| Sn | -2.313 | -2.316 | 0.003 |

Hirshfeld's rule divides space otherwise. It shares the density at each point among the atoms in proportion to their free, neutral densities, and usually gives smaller charges. Here it was applied to the smooth valence density of the first run.

```
* Integrated atomic properties
# Integrable properties 1 to 4
# Id   cp   ncp   Name  Z   mult     Volume            Pop             Lap          electrons
  1    1    1      Zn   30  --   1.21819214E+02  2.95651967E+01 -1.89079675E+00  1.20830907E+01
  2    2    2      Zn   30  --   1.24242247E+02  2.98580207E+01 -1.83926188E+00  1.20568113E+01
  3    3    3      Y    39  --   2.07617060E+02  3.76370541E+01  7.87965185E-01  1.09057913E+01
  4    4    3      Y    39  --   2.07617130E+02  3.76434133E+01  7.88887012E-01  1.09057923E+01
  5    5    4      Y    39  --   2.17057452E+02  3.76233358E+01  7.62591895E-01  1.08457745E+01
  6    6    5      Y    39  --   2.06017652E+02  3.76466934E+01  9.41730887E-01  1.08860620E+01
  7    7    6      Y    39  --   2.14975820E+02  3.74934438E+01  6.72553322E-01  1.08624825E+01
  8    8    7      Y    39  --   2.16644963E+02  3.79363849E+01  6.57858000E-01  1.08556495E+01
  9    9    8      Y    39  --   2.15500528E+02  3.75476639E+01  6.80737916E-01  1.08754660E+01
  10   10   9      Y    39  --   2.09452565E+02  3.78829756E+01  8.80985959E-01  1.08550337E+01
  11   11   10     Y    39  --   2.15135515E+02  3.78651775E+01  6.60745070E-01  1.08787012E+01
  12   12   11     Y    39  --   2.15754224E+02  3.82574883E+01  3.25755311E-01  1.09641341E+01
  13   13   12     Y    39  --   1.90536611E+02  3.81795964E+01  8.91274537E-01  1.09345425E+01
  14   14   13     Y    39  --   1.95648049E+02  3.78419332E+01  7.18165203E-01  1.09207509E+01
  15   15   14     Y    39  --   1.91584836E+02  3.75758889E+01  9.05928463E-01  1.09275951E+01
  16   16   15     Y    39  --   1.97796528E+02  3.77430919E+01  7.18035461E-01  1.09230312E+01
  17   17   16     Y    39  --   2.10248937E+02  4.50603857E+01  2.52486764E-01  1.10895133E+01
  18   18   17     Y    39  --   2.14168368E+02  3.78400116E+01  2.80528831E-01  1.10610448E+01
  19   19   18     Y    39  --   2.12638276E+02  3.75522065E+01  4.27330355E-01  1.09564102E+01
  20   20   19     Y    39  --   2.11749316E+02  3.77065988E+01  7.70754107E-01  1.09237594E+01
  21   21   11     Y    39  --   2.15754265E+02  3.78323350E+01  3.25189190E-01  1.09641359E+01
  22   22   20     Y    39  --   2.18000736E+02  3.86168739E+01  6.65048917E-01  1.09185428E+01
  23   23   18     Y    39  --   2.12638347E+02  3.75681672E+01  4.27140967E-01  1.09564133E+01
  24   24   19     Y    39  --   2.11749397E+02  3.83548718E+01  7.68357354E-01  1.09237611E+01
  25   25   21     Y    39  --   2.18043066E+02  3.75471450E+01  7.24592534E-01  1.08394002E+01
  26   26   20     Y    39  --   2.18000647E+02  3.78343898E+01  6.66453960E-01  1.09185393E+01
  27   27   22     Sn   50  --   1.74315127E+02  4.85639211E+01 -1.49922037E+00  1.42228699E+01
  28   28   23     Sn   50  --   1.76176011E+02  4.86951756E+01 -1.50187159E+00  1.42242555E+01
  29   29   24     Sn   50  --   1.74588726E+02  4.86832463E+01 -1.48263944E+00  1.42174757E+01
  30   30   25     Sn   50  --   1.74957426E+02  5.09237287E+01 -1.50421430E+00  1.42192842E+01
  31   31   25     Sn   50  --   1.74957415E+02  4.89721175E+01 -1.49842917E+00  1.42192838E+01
  32   32   24     Sn   50  --   1.74588824E+02  4.89945610E+01 -1.48316988E+00  1.42174785E+01
  33   33   23     Sn   50  --   1.76176006E+02  4.88412024E+01 -1.50216932E+00  1.42242550E+01
  34   34   22     Sn   50  --   1.74315051E+02  4.86199341E+01 -1.49932450E+00  1.42228688E+01
------------------------------------------------------------------------------------------------
  Sum                            6.69046634E+03  1.36650423E+03  5.26209298E-10  4.00000000E+02
```

critic2 took 76.3 s, reading the grids included, with 16 threads (Intel(R) Xeon(R) Processor).

| Element | Valence | Mean N | Hirshfeld charge (e) | Bader charge (e) |
| --- | --- | --- | --- | --- |
| Y | 11 | 10.921 | +0.079 | +0.956 |
| Zn | 12 | 12.070 | -0.070 | -2.193 |
| Sn | 14 | 14.221 | -0.221 | -2.313 |

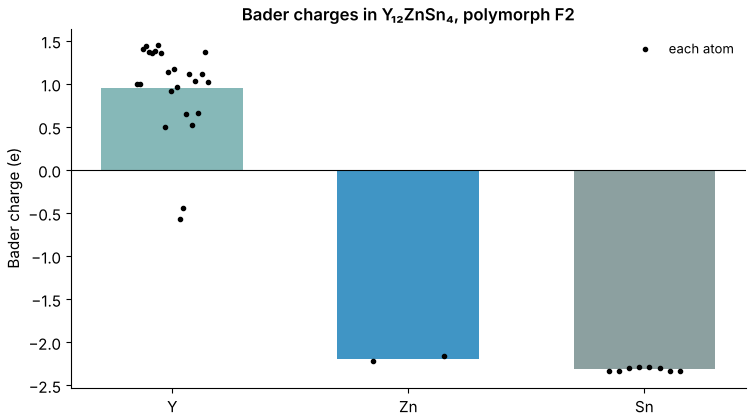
Ordering F2-1 (Cm). The Bader charge of each atom (dots) and each element's mean (bars).

Neighbours are pairs with no third atom in the sphere that they span, and within 1.2 times either atom's nearest distance, with each distance scaled by the two covalent radii. A contact with under a fifth of the density of the densest one between the same elements is left out, as is one whose line dips twice. Along each pair's straight line the density of all electrons was interpolated, and its least value found. That lies close to the bond critical point of an unbent bond. It is low where closed shells touch, and higher where electrons are shared. Its place divides the distance into two radii.

| Pair | Distance (Å) | In the cell | Least density (e/Å³) | First radius (Å) | Second radius (Å) |
| --- | --- | --- | --- | --- | --- |
| Y18–Zn1 | 2.818 | 2 | 0.210 | 1.41 | 1.41 |
| Y17–Zn2 | 2.823 | 2 | 0.194 | 1.41 | 1.41 |
| Y15–Zn1 | 2.846 | 1 | 0.205 | 1.42 | 1.42 |
| Y14–Zn2 | 2.854 | 1 | 0.205 | 1.43 | 1.43 |
| Y3–Zn1 | 2.889 | 1 | 0.184 | 1.42 | 1.47 |
| Y7–Zn2 | 3.067 | 1 | 0.154 | 1.47 | 1.59 |
| Y12–Zn1 | 3.182 | 1 | 0.165 | 1.53 | 1.65 |
| Y10–Zn2 | 3.267 | 1 | 0.152 | 1.57 | 1.70 |
| Y17–Zn1 | 3.298 | 2 | 0.138 | 1.55 | 1.75 |
| Y1–Sn4 | 3.075 | 2 | 0.207 | 1.41 | 1.66 |
| Y1–Sn1 | 3.089 | 2 | 0.203 | 1.42 | 1.67 |
| Y1–Sn3 | 3.092 | 2 | 0.201 | 1.42 | 1.67 |
| Y1–Sn2 | 3.104 | 2 | 0.199 | 1.43 | 1.68 |
| Y10–Sn4 | 3.106 | 2 | 0.193 | 1.43 | 1.68 |
| Y11–Sn4 | 3.107 | 2 | 0.192 | 1.43 | 1.68 |
| Y13–Sn3 | 3.117 | 2 | 0.189 | 1.43 | 1.68 |
| Y12–Sn2 | 3.124 | 2 | 0.189 | 1.44 | 1.69 |
| Y10–Sn1 | 3.128 | 2 | 0.188 | 1.44 | 1.69 |
| Y12–Sn3 | 3.132 | 2 | 0.185 | 1.44 | 1.69 |
| Y13–Sn2 | 3.133 | 2 | 0.185 | 1.44 | 1.69 |
| Y11–Sn1 | 3.146 | 2 | 0.182 | 1.45 | 1.70 |
| Y2–Sn3 | 3.202 | 2 | 0.166 | 1.47 | 1.73 |
| Y3–Sn1 | 3.227 | 2 | 0.158 | 1.45 | 1.77 |
| Y6–Sn4 | 3.228 | 2 | 0.158 | 1.48 | 1.74 |
| Y19–Sn1 | 3.232 | 2 | 0.161 | 1.49 | 1.75 |
| Y8–Sn2 | 3.239 | 2 | 0.156 | 1.46 | 1.78 |
| Y4–Sn2 | 3.245 | 2 | 0.156 | 1.46 | 1.78 |
| Y2–Sn1 | 3.251 | 2 | 0.156 | 1.46 | 1.79 |
| Y3–Sn3 | 3.260 | 2 | 0.152 | 1.47 | 1.79 |
| Y19–Sn2 | 3.260 | 2 | 0.155 | 1.47 | 1.79 |
| Y5–Sn4 | 3.262 | 2 | 0.153 | 1.47 | 1.79 |
| Y7–Sn3 | 3.264 | 2 | 0.150 | 1.47 | 1.80 |
| Y7–Sn4 | 3.273 | 2 | 0.152 | 1.47 | 1.80 |
| Y6–Sn3 | 3.275 | 2 | 0.148 | 1.47 | 1.80 |
| Y4–Sn4 | 3.284 | 2 | 0.148 | 1.48 | 1.81 |
| Y17–Sn1 | 3.291 | 2 | 0.156 | 1.48 | 1.81 |
| Y5–Sn2 | 3.307 | 2 | 0.142 | 1.49 | 1.82 |
| Y8–Sn1 | 3.316 | 2 | 0.138 | 1.49 | 1.82 |
| Y9–Sn1 | 3.329 | 2 | 0.147 | 1.50 | 1.83 |
| Y16–Sn3 | 3.341 | 2 | 0.146 | 1.50 | 1.84 |
| Y18–Sn2 | 3.342 | 2 | 0.146 | 1.50 | 1.84 |
| Y9–Sn4 | 3.368 | 2 | 0.141 | 1.52 | 1.85 |
| Y17–Sn4 | 3.379 | 2 | 0.138 | 1.52 | 1.86 |
| Y18–Sn3 | 3.380 | 2 | 0.139 | 1.52 | 1.86 |
| Y16–Sn2 | 3.390 | 2 | 0.136 | 1.53 | 1.86 |
| Y14–Y9 | 3.138 | 2 | 0.107 | 1.57 | 1.57 |
| Y15–Y16 | 3.190 | 2 | 0.101 | 1.59 | 1.59 |
| Y10–Y9 | 3.341 | 2 | 0.097 | 1.67 | 1.67 |
| Y12–Y16 | 3.366 | 2 | 0.095 | 1.68 | 1.68 |
| Y14–Y16 | 3.370 | 2 | 0.092 | 1.75 | 1.62 |
| Y15–Y17 | 3.389 | 2 | 0.092 | 1.73 | 1.66 |
| Y14–Y18 | 3.411 | 2 | 0.097 | 1.77 | 1.64 |
| Y15–Y9 | 3.413 | 2 | 0.092 | 1.77 | 1.64 |
| Y11–Y17 | 3.466 | 2 | 0.089 | 1.73 | 1.73 |
| Y13–Y18 | 3.484 | 2 | 0.087 | 1.74 | 1.74 |
| Y11–Y9 | 3.566 | 2 | 0.077 | 1.75 | 1.82 |
| Y10–Y17 | 3.580 | 2 | 0.075 | 1.75 | 1.83 |
| Y12–Y18 | 3.581 | 2 | 0.075 | 1.79 | 1.79 |
| Y13–Y16 | 3.589 | 2 | 0.074 | 1.79 | 1.79 |
| Y10–Y7 | 3.624 | 1 | 0.076 | 1.85 | 1.78 |
| Y13–Y5 | 3.625 | 1 | 0.074 | 1.85 | 1.78 |
| Y11–Y4 | 3.626 | 1 | 0.074 | 1.85 | 1.78 |
| Y11–Y8 | 3.629 | 1 | 0.074 | 1.85 | 1.78 |
| Y12–Y3 | 3.630 | 1 | 0.078 | 1.85 | 1.78 |
| Y13–Y6 | 3.642 | 1 | 0.073 | 1.86 | 1.78 |
| Y16–Y7 | 3.643 | 2 | 0.078 | 1.82 | 1.82 |
| Y19–Y9 | 3.652 | 2 | 0.080 | 1.79 | 1.86 |
| Y17–Y18 | 3.656 | 2 | 0.079 | 1.83 | 1.83 |
| Y1–Y3 | 3.667 | 2 | 0.077 | 1.80 | 1.87 |
| Y5–Y9 | 3.678 | 2 | 0.086 | 1.80 | 1.88 |
| Y18–Y8 | 3.692 | 2 | 0.086 | 1.88 | 1.81 |
| Y1–Y19 | 3.694 | 2 | 0.077 | 1.81 | 1.88 |
| Y14–Y8 | 3.694 | 1 | 0.108 | 1.88 | 1.81 |
| Y17–Y3 | 3.695 | 2 | 0.077 | 1.81 | 1.88 |
| Y10–Y2 | 3.702 | 1 | 0.073 | 1.89 | 1.81 |
| Y16–Y4 | 3.704 | 2 | 0.086 | 1.89 | 1.81 |
| Y1–Y2 | 3.707 | 2 | 0.076 | 1.82 | 1.89 |
| Y1–Y7 | 3.708 | 2 | 0.074 | 1.82 | 1.89 |
| Y1–Y4 | 3.708 | 2 | 0.075 | 1.82 | 1.89 |
| Y12–Y19 | 3.710 | 1 | 0.070 | 1.89 | 1.82 |
| Y1–Y5 | 3.716 | 2 | 0.073 | 1.82 | 1.90 |
| Y18–Y9 | 3.729 | 2 | 0.100 | 1.83 | 1.90 |
| Y1–Y8 | 3.736 | 2 | 0.074 | 1.83 | 1.91 |
| Y1–Y6 | 3.740 | 2 | 0.074 | 1.83 | 1.91 |
| Y17–Y6 | 3.741 | 2 | 0.087 | 1.91 | 1.83 |
| Y16–Y16 | 3.742 | 1 | 0.116 | 1.87 | 1.87 |
| Y18–Y2 | 3.744 | 2 | 0.072 | 1.87 | 1.87 |
| Y14–Y4 | 3.751 | 1 | 0.106 | 1.91 | 1.84 |
| Y15–Y6 | 3.766 | 1 | 0.105 | 1.96 | 1.81 |
| Y16–Y17 | 3.789 | 2 | 0.099 | 1.89 | 1.89 |
| Y15–Y5 | 3.803 | 1 | 0.103 | 1.94 | 1.86 |
| Y10–Y5 | 3.804 | 1 | 0.092 | 1.98 | 1.83 |
| Y10–Y19 | 3.833 | 1 | 0.095 | 1.99 | 1.84 |
| Y11–Y6 | 3.836 | 1 | 0.088 | 2.03 | 1.80 |
| Y11–Y14 | 3.842 | 1 | 0.115 | 1.92 | 1.92 |
| Y12–Y4 | 3.844 | 1 | 0.088 | 2.04 | 1.81 |
| Y12–Y7 | 3.845 | 1 | 0.096 | 2.00 | 1.85 |
| Y13–Y2 | 3.848 | 1 | 0.092 | 2.00 | 1.85 |
| Y13–Y8 | 3.874 | 1 | 0.086 | 2.05 | 1.82 |
| Y11–Y3 | 3.902 | 1 | 0.088 | 2.11 | 1.79 |
| Y17–Y17 | 3.909 | 1 | 0.104 | 1.95 | 1.95 |
| Y18–Y18 | 3.912 | 1 | 0.106 | 1.96 | 1.96 |
| Y13–Y15 | 3.949 | 1 | 0.107 | 2.01 | 1.94 |
| Y19–Y2 | 4.052 | 1 | 0.078 | 1.86 | 2.19 |
| Y19–Y4 | 4.061 | 1 | 0.076 | 2.19 | 1.87 |
| Y2–Y6 | 4.084 | 1 | 0.076 | 1.96 | 2.12 |
| Y3–Y7 | 4.089 | 1 | 0.077 | 2.17 | 1.92 |
| Y4–Y6 | 4.118 | 1 | 0.074 | 2.22 | 1.89 |
| Y8–Y9 | 4.121 | 2 | 0.089 | 1.85 | 2.27 |
| Y17–Y2 | 4.132 | 2 | 0.068 | 2.23 | 1.90 |
| Y3–Y8 | 4.141 | 1 | 0.073 | 1.99 | 2.15 |
| Y5–Y7 | 4.158 | 1 | 0.074 | 1.91 | 2.25 |
| Y5–Y8 | 4.168 | 1 | 0.071 | 2.25 | 1.92 |
| Y16–Y6 | 4.187 | 2 | 0.083 | 2.34 | 1.84 |
| Y16–Y5 | 4.202 | 2 | 0.080 | 2.27 | 1.93 |
| Y18–Y19 | 4.204 | 2 | 0.064 | 2.23 | 1.98 |
| Y4–Y9 | 4.240 | 2 | 0.082 | 1.91 | 2.33 |

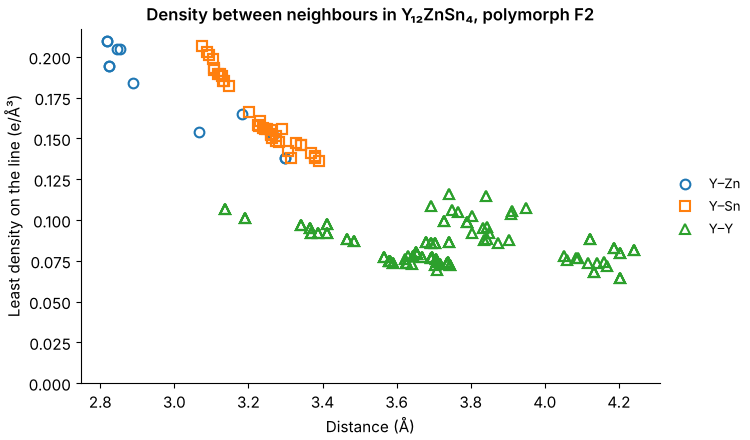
Ordering F2-1 (Cm). The least electron density on the straight line between each pair of neighbours, against their distance.

This is the density in e/Å³ along the densest contact of each pair of elements, against the share of the way from the first atom to the second.

| Share | Y–Zn, 2.82 Å | Y–Sn, 3.07 Å | Y–Y, 3.74 Å |
| --- | --- | --- | --- |
| 0.15 | 9.12 | 6.68 | 4.02 |
| 0.20 | 4.04 | 3.37 | 1.86 |
| 0.25 | 2.32 | 1.76 | 0.74 |
| 0.30 | 1.21 | 0.841 | 0.309 |
| 0.35 | 0.614 | 0.417 | 0.169 |
| 0.40 | 0.343 | 0.254 | 0.128 |
| 0.45 | 0.237 | 0.208 | 0.118 |
| 0.50 | 0.21 | 0.216 | 0.116 |
| 0.55 | 0.227 | 0.254 | 0.118 |
| 0.60 | 0.28 | 0.325 | 0.128 |
| 0.65 | 0.398 | 0.461 | 0.169 |
| 0.70 | 0.679 | 0.789 | 0.309 |
| 0.75 | 1.52 | 1.82 | 0.74 |
| 0.80 | 4.47 | 5.41 | 1.86 |
| 0.85 | 15.4 | 16 | 4.02 |

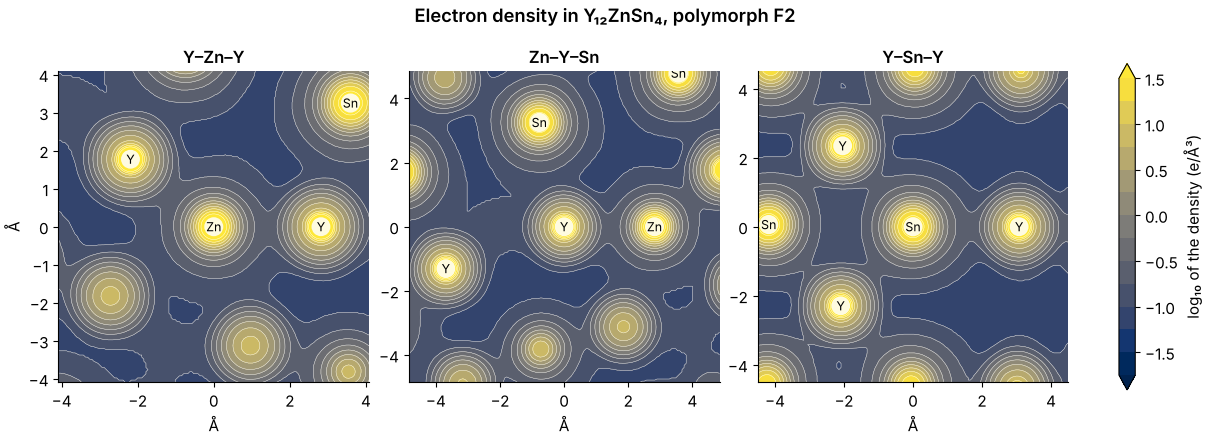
Ordering F2-1 (Cm). The density of all electrons in planes through Y–Zn–Y, Zn–Y–Sn and Y–Sn–Y, with contours a quarter of a decade apart. Atoms within 0.35 Å of a plane are labelled.

The electron localisation function, ELF, is near 1 where electrons pair, 0.5 in a uniform gas, and near 0 between closed shells. It was found from the smooth valence orbitals on a grid of 56×70×70 points, so it is only qualitative near a nucleus, and means nothing inside the cores. These are its values along the same lines.

| Share | Y–Zn | Y–Sn | Y–Y |
| --- | --- | --- | --- |
| 0.25 | 0.65 | 0.67 | 0.46 |
| 0.30 | 0.57 | 0.54 | 0.23 |
| 0.35 | 0.41 | 0.32 | 0.12 |
| 0.40 | 0.23 | 0.17 | 0.20 |
| 0.45 | 0.15 | 0.21 | 0.38 |
| 0.50 | 0.19 | 0.41 | 0.46 |
| 0.55 | 0.29 | 0.54 | 0.38 |
| 0.60 | 0.29 | 0.48 | 0.20 |
| 0.65 | 0.26 | 0.41 | 0.12 |
| 0.70 | 0.26 | 0.39 | 0.23 |
| 0.75 | 0.20 | 0.30 | 0.46 |

| Pair | Mean ELF where the density is least |
| --- | --- |
| Y–Zn | 0.23 |
| Y–Sn | 0.21 |
| Y–Y | 0.21 |

Its maxima above 0.6 that lie over 0.45 Å from every nucleus mark bonding pairs, lone pairs, or the closed outer shell of an anion or a cation. One this close to a heavy atom can lie inside its core. In a void with almost no density the function is unreliable. This is the highest beside each site.

| Nearest site | ELF | Fractional position | Distance (Å) | Next nearest | Its distance (Å) |
| --- | --- | --- | --- | --- | --- |
| Y1 | 0.87 | 0.750 0.000 0.500 | 2.28 | Y1 | 2.28 |
| Y18 | 0.81 | 0.268 0.657 0.171 | 2.16 | Y9 | 2.23 |
| Y9 | 0.80 | 0.946 0.586 0.314 | 2.14 | Y9 | 2.19 |
| Y16 | 0.77 | 0.143 0.200 0.086 | 2.18 | Y16 | 2.18 |
| Y17 | 0.77 | 0.554 0.429 0.686 | 2.18 | Y17 | 2.24 |
| Y12 | 0.77 | 0.036 0.171 0.914 | 2.13 | Y16 | 2.15 |
| Y15 | 0.76 | 0.446 0.329 0.843 | 2.18 | Y17 | 2.23 |
| Y4 | 0.73 | 0.304 0.200 0.286 | 0.57 | Sn2 | 2.87 |
| Y5 | 0.73 | 0.821 0.229 0.300 | 0.58 | Sn4 | 2.80 |
| Y11 | 0.73 | 0.429 0.471 0.471 | 0.50 | Sn4 | 2.61 |
| Y13 | 0.73 | 0.571 0.029 0.014 | 0.51 | Sn2 | 2.66 |
| Y10 | 0.73 | 0.946 0.471 0.514 | 0.52 | Sn4 | 2.59 |
| Y6 | 0.73 | 0.518 0.214 0.700 | 0.57 | Sn4 | 2.89 |
| Y8 | 0.73 | 0.482 0.771 0.300 | 0.60 | Sn1 | 2.83 |
| Y7 | 0.73 | 0.018 0.200 0.714 | 0.59 | Sn3 | 2.81 |
| Y19 | 0.73 | 0.107 0.786 0.329 | 0.57 | Sn1 | 2.68 |
| Y3 | 0.72 | 0.821 0.814 0.714 | 0.59 | Zn1 | 2.75 |
| Y2 | 0.72 | 0.268 0.857 0.671 | 0.53 | Sn3 | 2.99 |
| Y14 | 0.72 | 0.411 0.357 0.171 | 2.15 | Y16 | 2.21 |
| Sn3 | 0.67 | 0.482 0.014 0.686 | 1.54 | Y1 | 2.28 |
| Sn4 | 0.67 | 0.196 0.186 0.486 | 1.57 | Y1 | 2.16 |
| Sn1 | 0.66 | 0.786 0.814 0.486 | 1.56 | Y1 | 2.21 |
| Sn2 | 0.66 | 0.518 0.000 0.300 | 1.54 | Y1 | 2.28 |
| Zn1 | 0.65 | 0.911 0.671 0.843 | 1.72 | Y17 | 2.04 |
| Zn2 | 0.63 | 0.268 0.657 0.871 | 2.01 | Y2 | 2.44 |

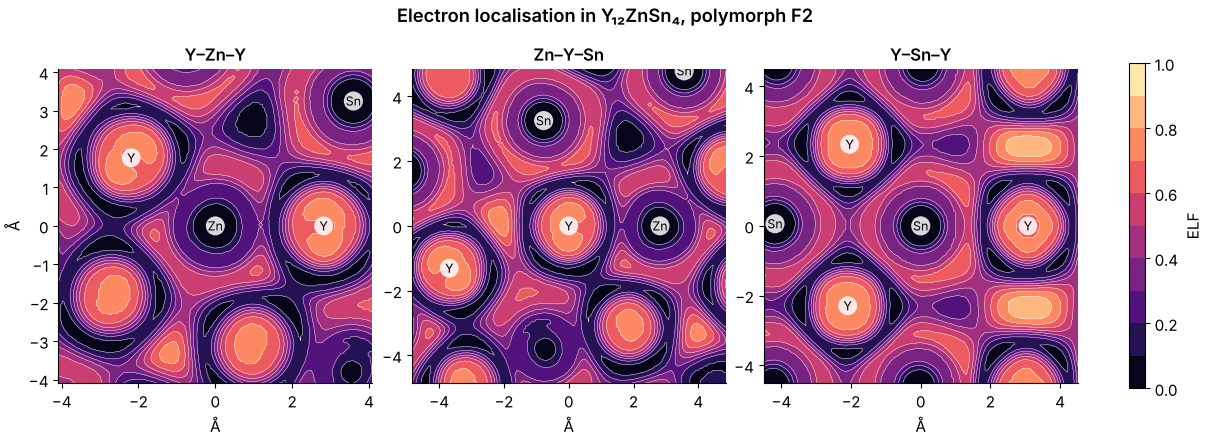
Ordering F2-1 (Cm). The electron localisation function of the valence electrons in planes through Y–Zn–Y, Zn–Y–Sn and Y–Sn–Y. Atoms within 0.35 Å of a plane are labelled, and values inside their cores mean nothing. Any specks or ragged edges where the density is low are numerical noise.

VASP averages an electron's electrostatic energy in the smooth density over a small sphere round each nucleus. Between atoms of one element, a lower energy tends to bind the core electrons more tightly. It isn't a core level, which also feels exchange and correlation, and the true shape of the atom's own shells inside its sphere. So calculated core levels can split by more or less. These are VASP's values in eV, with the atoms in order of atomic number.

```
 average (electrostatic) potential at core
       1 -70.0940       2 -70.1595       3 -41.1801       4 -41.1801       5 -41.5389
       6 -41.2024       7 -41.3474       8 -41.4217       9 -41.2938      10 -41.3998
      11 -41.3086      12 -41.1078      13 -41.0713      14 -41.1135      15 -41.0902
      16 -41.1377      17 -40.6564      18 -40.8071      19 -41.1253      20 -41.2486
      21 -41.1078      22 -41.3041      23 -41.1253      24 -41.2486      25 -41.5554
      26 -41.3041      27 -81.4602      28 -81.4425      29 -81.4587      30 -81.4331
      31 -81.4331      32 -81.4587      33 -81.4425      34 -81.4601
```

| Site | Energy at the core (eV) | Below the element's mean (eV) | Madelung potential of the Bader charges (V) |
| --- | --- | --- | --- |
| Y1 | -41.180 | -0.02 | -8.12 |
| Y2 | -41.539 | +0.34 | -10.92 |
| Y3 | -41.202 | 0.00 | -12.63 |
| Y4 | -41.347 | +0.14 | -9.54 |
| Y5 | -41.422 | +0.22 | -9.25 |
| Y6 | -41.294 | +0.09 | -9.60 |
| Y7 | -41.400 | +0.20 | -11.92 |
| Y8 | -41.309 | +0.11 | -9.40 |
| Y9 | -41.108 | -0.10 | -2.63 |
| Y10 | -41.071 | -0.13 | -10.85 |
| Y11 | -41.114 | -0.09 | -8.03 |
| Y12 | -41.090 | -0.11 | -11.14 |
| Y13 | -41.138 | -0.07 | -7.84 |
| Y14 | -40.656 | -0.55 | +4.84 |
| Y15 | -40.807 | -0.40 | +4.12 |
| Y16 | -41.125 | -0.08 | -4.11 |
| Y17 | -41.249 | +0.05 | -9.33 |
| Y18 | -41.304 | +0.10 | -7.96 |
| Y19 | -41.555 | +0.35 | -10.37 |
| Zn1 | -70.094 | -0.03 | +15.38 |
| Zn2 | -70.159 | +0.03 | +14.83 |
| Sn1 | -81.460 | +0.01 | +16.47 |
| Sn2 | -81.442 | -0.01 | +17.02 |
| Sn3 | -81.459 | +0.01 | +16.28 |
| Sn4 | -81.433 | -0.02 | +16.51 |

The Madelung potentials are Ewald sums over point charges at the other nuclei. A higher one binds electrons more tightly, but it leaves out the atom's own charge and the shapes of its neighbours, so it need not follow small shifts. Their energy, E = ½ Σ qV, is -8.77 eV per atom with the Bader charges.

### Ordering F2-2 (Cm)

The cell has 34 atoms, and these vectors in Å, which fix the axes x, y and z and all fractional coordinates: a₁ = (0.0000, -9.2292, 0.0000); a₂ = (-10.3479, 4.6146, 0.0147); a₃ = (0.0080, 4.6146, -10.3919). The density is that of r²SCAN+rVV10 in VASP at 600 eV, on a 4×3×3 mesh of k-points, and is tabulated on a grid of 160×192×192 points.

```
       N       E                     dE             d eps       ncg     rms          rms(c)
DAV:   1    -0.711180681058E+03   -0.71118E+03   -0.11020E+01 15912   0.182E+01    0.560E+00
DAV:   2    -0.711116095186E+03    0.64586E-01   -0.17514E+00 16624   0.123E+01    0.598E+00
DAV:   3    -0.711131343459E+03   -0.15248E-01   -0.45686E-01 17624   0.517E+00    0.543E+00
DAV:   4    -0.711142325415E+03   -0.10982E-01   -0.14958E-01 17344   0.269E+00    0.358E+00
DAV:   5    -0.711152253557E+03   -0.99281E-02   -0.12788E-01 17512   0.200E+00    0.110E+00
DAV:   6    -0.711152199097E+03    0.54460E-04   -0.28789E-02 17616   0.175E+00    0.528E-01
DAV:   7    -0.711152566170E+03   -0.36707E-03   -0.95263E-03 17632   0.544E-01    0.117E-01
DAV:   8    -0.711152866271E+03   -0.30010E-03   -0.36184E-03 17504   0.459E-01    0.685E-02
DAV:   9    -0.711152999738E+03   -0.13347E-03   -0.14717E-03 17056   0.205E-01    0.405E-02
DAV:  10    -0.711153038709E+03   -0.38971E-04   -0.63786E-04 10448   0.184E-01    0.239E-02
DAV:  11    -0.711153042211E+03   -0.35023E-05   -0.29405E-04  8832   0.106E-01    0.122E-02
DAV:  12    -0.711153057434E+03   -0.15223E-04   -0.14397E-04  8112   0.847E-02    0.538E-03
DAV:  13    -0.711153061388E+03   -0.39539E-05   -0.70292E-05  7264   0.693E-02
   1 F= -.71115306E+03 E0= -.71107194E+03  d E =-.162248E+00
```

This is critic2's table, with the atoms in order of atomic number. Volumes are in bohr³, each of 0.14818 Å³. The last column has the valence electrons in each basin, and the columns cp, ncp and mult, which label the sites, aren't used. Nor are Pop and Lap, the sums of the whole density and its Laplacian, which the cusps spoil.

```
* Integrated atomic properties
# Integrable properties 1 to 4
# Id   cp   ncp   Name  Z   mult     Volume            Pop             Lap          electrons
  1    1    1      Zn   30  --   2.48679692E+02  3.24514324E+01 -1.26547265E+00  1.42240118E+01
  2    2    2      Zn   30  --   2.52275927E+02  3.54774320E+01 -5.63743025E+00  1.41669580E+01
  3    3    3      Y    39  --   2.44292172E+02  3.83117720E+01 -3.82367474E+00  1.15616456E+01
  4    4    4      Y    39  --   1.65456964E+02  3.64841925E+01  1.92275833E-01  9.99792721E+00
  5    5    4      Y    39  --   1.65829660E+02  3.64811833E+01  2.39765627E-01  1.00020731E+01
  6    6    5      Y    39  --   1.44945609E+02  3.91154900E+01  6.38669518E-01  9.62853794E+00
  7    7    6      Y    39  --   1.40904509E+02  3.64680272E+01  2.13074448E-01  9.63960885E+00
  8    8    7      Y    39  --   1.40191374E+02  4.01618596E+01  1.76117442E+00  9.61531764E+00
  9    9    8      Y    39  --   1.33969417E+02  3.66784559E+01  3.46110647E-01  9.54762354E+00
  10   10   9      Y    39  --   1.41564878E+02  3.61082922E+01 -3.61679430E-02  9.59094238E+00
  11   11   10     Y    39  --   1.31344405E+02  3.64751803E+01  1.76131955E-01  9.55849563E+00
  12   12   11     Y    39  --   1.42950171E+02  3.69589297E+01  2.80440345E-01  9.63958734E+00
  13   13   12     Y    39  --   1.78761106E+02  3.78187844E+01 -2.01221023E-01  1.03404672E+01
  14   14   13     Y    39  --   1.35850355E+02  3.72013505E+01  4.19437361E-01  9.82430782E+00
  15   15   14     Y    39  --   1.59241541E+02  3.72661447E+01  1.24853456E+00  1.01025953E+01
  16   16   15     Y    39  --   1.55977532E+02  3.76477042E+01  1.30359727E+00  1.00847098E+01
  17   17   16     Y    39  --   1.37220358E+02  3.66719606E+01 -1.67758922E+00  9.85900526E+00
  18   18   17     Y    39  --   2.43679054E+02  3.82701654E+01 -5.49489689E+00  1.14389794E+01
  19   19   18     Y    39  --   1.53143154E+02  3.63862687E+01  2.61177844E+00  9.88787615E+00
  20   20   19     Y    39  --   1.61654037E+02  3.72131841E+01  2.26279055E-01  9.96272489E+00
  21   21   12     Y    39  --   1.79618171E+02  3.73492932E+01  4.34579610E+00  1.03540220E+01
  22   22   20     Y    39  --   1.89137562E+02  4.03054676E+01  2.04878209E+00  1.04769728E+01
  23   23   18     Y    39  --   1.53365382E+02  3.64038580E+01  2.14711089E+00  9.88985964E+00
  24   24   19     Y    39  --   1.62501538E+02  3.67279870E+01  6.29109021E-02  9.97229582E+00
  25   25   21     Y    39  --   1.41675508E+02  3.62086097E+01  2.58004283E-01  9.63297533E+00
  26   26   20     Y    39  --   1.90135850E+02  3.79360283E+01  5.26826313E+00  1.04916172E+01
  27   27   22     Sn   50  --   2.91872736E+02  5.12954957E+01  4.40279684E-01  1.63347513E+01
  28   28   23     Sn   50  --   2.86496653E+02  5.06859412E+01 -3.47270786E-01  1.62928625E+01
  29   29   24     Sn   50  --   2.87562366E+02  5.08290292E+01 -1.95200599E-01  1.63328542E+01
  30   30   25     Sn   50  --   2.85532431E+02  5.06848244E+01 -7.52713356E-01  1.62930822E+01
  31   31   25     Sn   50  --   2.85551353E+02  5.06873094E+01 -1.43259487E+00  1.62931811E+01
  32   32   24     Sn   50  --   2.87550567E+02  5.08327239E+01 -1.13883635E+00  1.63328501E+01
  33   33   23     Sn   50  --   2.86474727E+02  5.06637943E+01 -3.47954009E-01  1.62927394E+01
  34   34   22     Sn   50  --   2.92068115E+02  5.15965956E+01 -1.87739385E+00  1.63365417E+01
------------------------------------------------------------------------------------------------
  Sum                            6.69747487E+03  1.37185477E+03 -6.66684485E-11  4.00000000E+02
```

critic2 took 18.5 s, reading the grids included, with 16 threads (AMD EPYC).

The basins hold 400.000 of the cell's 400 valence electrons, and fill 992.46 of its 992.46 Å³. An atom's charge is the valence count that the calculation gives it, less the electrons N in its basin. Its radius is that of a sphere of the basin's volume.

| Site | Atoms | Fractional position | Valence | N | Charge (e) | Volume (Å³) | Radius (Å) |
| --- | --- | --- | --- | --- | --- | --- | --- |
| Y1 | 1 | 0.809 0.005 0.613 | 11 | 11.562 | -0.562 | 36.20 | 2.05 |
| Y2 | 2 | 0.013 0.508 0.008 | 11 | 10.000 | +1.000 | 24.55 | 1.80 |
| Y3 | 1 | 0.563 0.309 0.817 | 11 | 9.629 | +1.371 | 21.48 | 1.72 |
| Y4 | 1 | 0.055 0.306 0.804 | 11 | 9.640 | +1.360 | 20.88 | 1.71 |
| Y5 | 1 | 0.957 0.709 0.204 | 11 | 9.615 | +1.385 | 20.77 | 1.71 |
| Y6 | 1 | 0.458 0.707 0.210 | 11 | 9.548 | +1.452 | 19.85 | 1.68 |
| Y7 | 1 | 0.761 0.315 0.206 | 11 | 9.591 | +1.409 | 20.98 | 1.71 |
| Y8 | 1 | 0.257 0.310 0.204 | 11 | 9.559 | +1.441 | 19.46 | 1.67 |
| Y9 | 1 | 0.259 0.709 0.809 | 11 | 9.640 | +1.360 | 21.18 | 1.72 |
| Y10 | 2 | 0.834 0.756 0.507 | 11 | 10.347 | +0.653 | 26.55 | 1.85 |
| Y11 | 1 | 0.496 0.486 0.507 | 11 | 9.824 | +1.176 | 20.13 | 1.69 |
| Y12 | 1 | 0.020 0.532 0.507 | 11 | 10.103 | +0.897 | 23.60 | 1.78 |
| Y13 | 1 | 0.994 0.005 0.982 | 11 | 10.085 | +0.915 | 23.11 | 1.77 |
| Y14 | 1 | 0.516 0.005 0.027 | 11 | 9.859 | +1.141 | 20.33 | 1.69 |
| Y15 | 1 | 0.209 0.914 0.505 | 11 | 11.439 | -0.439 | 36.11 | 2.05 |
| Y16 | 2 | 0.923 0.012 0.258 | 11 | 9.889 | +1.111 | 22.71 | 1.76 |
| Y17 | 2 | 0.669 0.254 0.507 | 11 | 9.968 | +1.032 | 24.02 | 1.79 |
| Y18 | 2 | 0.183 0.011 0.762 | 11 | 10.484 | +0.516 | 28.10 | 1.89 |
| Y19 | 1 | 0.755 0.701 0.809 | 11 | 9.633 | +1.367 | 20.99 | 1.71 |
| Zn1 | 1 | 0.317 0.183 0.452 | 12 | 14.224 | -2.224 | 36.85 | 2.06 |
| Zn2 | 1 | 0.657 0.974 0.340 | 12 | 14.167 | -2.167 | 37.38 | 2.07 |
| Sn1 | 2 | 0.357 0.503 0.709 | 14 | 16.336 | -2.336 | 43.27 | 2.18 |
| Sn2 | 2 | 0.156 0.805 0.009 | 14 | 16.293 | -2.293 | 42.45 | 2.16 |
| Sn3 | 2 | 0.860 0.209 0.012 | 14 | 16.333 | -2.333 | 42.61 | 2.17 |
| Sn4 | 2 | 0.658 0.507 0.305 | 14 | 16.293 | -2.293 | 42.31 | 2.16 |

For an error bar the charges were found again in r²SCAN with lighter settings: 500 eV, a 3×3×3 mesh, a grid of 128×160×160 points and no rVV10.

```
* Integrated atomic properties
# Integrable properties 1 to 4
# Id   cp   ncp   Name  Z   mult     Volume            Pop             Lap          electrons
  1    1    1      Zn   30  --   2.48463597E+02  3.09514342E+01  3.54841825E+00  1.42218403E+01
  2    2    2      Zn   30  --   2.52157883E+02  3.20246671E+01  1.23853319E+01  1.41655722E+01
  3    3    3      Y    39  --   2.42731978E+02  3.84252434E+01  1.28088535E+00  1.15407454E+01
  4    4    4      Y    39  --   1.65426381E+02  3.64243701E+01  5.70715536E-02  9.99676421E+00
  5    5    4      Y    39  --   1.65924726E+02  3.76204580E+01  1.94348332E+00  1.00023275E+01
  6    6    5      Y    39  --   1.45060063E+02  3.63937231E+01 -4.03516964E-01  9.62845741E+00
  7    7    6      Y    39  --   1.41488468E+02  3.73857760E+01 -1.40557519E+00  9.64704956E+00
  8    8    7      Y    39  --   1.40834806E+02  3.60324888E+01 -2.30042188E-01  9.62303307E+00
  9    9    8      Y    39  --   1.34111851E+02  3.60902347E+01  1.66863548E+00  9.54811922E+00
  10   10   9      Y    39  --   1.41852471E+02  3.63984995E+01  4.24517017E-01  9.59312539E+00
  11   11   10     Y    39  --   1.31453212E+02  3.61786860E+01 -2.46138438E-01  9.55869382E+00
  12   12   11     Y    39  --   1.43690073E+02  3.60543530E+01 -2.86301325E-01  9.64844918E+00
  13   13   12     Y    39  --   1.79680531E+02  4.22794727E+01  1.35357770E+00  1.03553743E+01
  14   14   13     Y    39  --   1.33944762E+02  3.63605719E+01  4.93636150E+00  9.79131773E+00
  15   15   14     Y    39  --   1.57338442E+02  3.67680531E+01 -1.39214242E+00  1.00740364E+01
  16   16   15     Y    39  --   1.54630989E+02  3.89562568E+01 -2.45243732E-01  1.00629897E+01
  17   17   16     Y    39  --   1.34795669E+02  3.73684944E+01  4.71287902E+00  9.81967198E+00
  18   18   17     Y    39  --   2.42237953E+02  4.06258988E+01 -7.78031824E+00  1.14205915E+01
  19   19   18     Y    39  --   1.53650459E+02  4.23477790E+01 -4.32035603E+00  9.89528063E+00
  20   20   19     Y    39  --   1.62409253E+02  3.65385418E+01 -2.87145630E-01  9.97348553E+00
  21   21   12     Y    39  --   1.80665910E+02  4.82784457E+01 -7.61082762E-01  1.03708915E+01
  22   22   20     Y    39  --   1.90281426E+02  3.70216066E+01 -2.78584307E+00  1.04952612E+01
  23   23   18     Y    39  --   1.53961070E+02  3.69472246E+01 -4.19938802E+00  9.89820506E+00
  24   24   19     Y    39  --   1.63447333E+02  3.70581822E+01 -1.50249698E+00  9.98511078E+00
  25   25   21     Y    39  --   1.42369064E+02  3.61236322E+01 -1.08536032E-02  9.64140700E+00
  26   26   20     Y    39  --   1.91477243E+02  3.79539898E+01 -2.02109373E+00  1.05128027E+01
  27   27   22     Sn   50  --   2.91874662E+02  5.03781280E+01 -1.47919638E+00  1.63368793E+01
  28   28   23     Sn   50  --   2.86574391E+02  5.08563579E+01  1.49225513E-01  1.62958517E+01
  29   29   24     Sn   50  --   2.87586353E+02  5.07643772E+01 -2.20449705E+00  1.63354321E+01
  30   30   25     Sn   50  --   2.85543748E+02  5.33349517E+01  2.02849328E+00  1.62954224E+01
  31   31   25     Sn   50  --   2.85567223E+02  5.33469164E+01 -6.26131443E-01  1.62955444E+01
  32   32   24     Sn   50  --   2.87570291E+02  5.07016855E+01 -1.06973488E+00  1.63354133E+01
  33   33   23     Sn   50  --   2.86544044E+02  5.08204114E+01 -1.56013462E+00  1.62956828E+01
  34   34   22     Sn   50  --   2.92128548E+02  5.03676596E+01  3.28352869E-01  1.63391737E+01
------------------------------------------------------------------------------------------------
  Sum                            6.69747487E+03  1.38517857E+03 -3.94397293E-11  4.00000003E+02
```

critic2 took 9.7 s, reading the grids included, with 16 threads (AMD EPYC).

The error bar is the size of the change in each element's mean. It covers the settings, but neither the functional nor the choice of how to divide space.

| Element | First run (e) | Lighter settings (e) | ± |
| --- | --- | --- | --- |
| Y | +0.954 | +0.955 | 0.001 |
| Zn | -2.196 | -2.194 | 0.002 |
| Sn | -2.314 | -2.316 | 0.003 |

Hirshfeld's rule divides space otherwise. It shares the density at each point among the atoms in proportion to their free, neutral densities, and usually gives smaller charges. Here it was applied to the smooth valence density of the first run.

```
* Integrated atomic properties
# Integrable properties 1 to 4
# Id   cp   ncp   Name  Z   mult     Volume            Pop             Lap          electrons
  1    1    1      Zn   30  --   1.22050462E+02  3.02996211E+01 -1.89877126E+00  1.20828810E+01
  2    2    2      Zn   30  --   1.24322954E+02  3.33576228E+01 -1.89277552E+00  1.20574399E+01
  3    3    3      Y    39  --   2.10588881E+02  3.78401556E+01  2.79910828E-01  1.10888697E+01
  4    4    4      Y    39  --   2.07820728E+02  3.74027308E+01  7.88976202E-01  1.09057541E+01
  5    5    4      Y    39  --   2.07820510E+02  3.73955713E+01  7.89131979E-01  1.09057498E+01
  6    6    5      Y    39  --   2.18331126E+02  4.03346698E+01  7.22874779E-01  1.08389196E+01
  7    7    6      Y    39  --   2.15196772E+02  3.77158905E+01  6.59664364E-01  1.08793372E+01
  8    8    7      Y    39  --   2.15892422E+02  4.14299910E+01  6.74086369E-01  1.08749126E+01
  9    9    8      Y    39  --   2.09670320E+02  3.79953411E+01  8.85148588E-01  1.08549332E+01
  10   10   9      Y    39  --   2.17280884E+02  3.73722372E+01  7.65572495E-01  1.08456694E+01
  11   11   10     Y    39  --   2.06307797E+02  3.78128214E+01  9.41462388E-01  1.08858036E+01
  12   12   11     Y    39  --   2.16618201E+02  3.81840022E+01  6.56653596E-01  1.08566318E+01
  13   13   12     Y    39  --   2.12946900E+02  3.84387605E+01  4.24663415E-01  1.09564521E+01
  14   14   13     Y    39  --   1.91726728E+02  3.83157308E+01  9.07302831E-01  1.09276835E+01
  15   15   14     Y    39  --   1.97946918E+02  3.80965356E+01  7.17718493E-01  1.09229698E+01
  16   16   15     Y    39  --   1.95932280E+02  3.84936311E+01  7.14921994E-01  1.09206564E+01
  17   17   16     Y    39  --   1.90624348E+02  3.77587012E+01  8.97526991E-01  1.09346998E+01
  18   18   17     Y    39  --   2.14375628E+02  3.78939071E+01  2.83959254E-01  1.10615044E+01
  19   19   18     Y    39  --   2.12039645E+02  3.74282871E+01  7.80559281E-01  1.09236719E+01
  20   20   19     Y    39  --   2.18125804E+02  3.81744402E+01  6.69851199E-01  1.09185102E+01
  21   21   12     Y    39  --   2.12946653E+02  3.79557094E+01  4.25213856E-01  1.09564470E+01
  22   22   20     Y    39  --   2.16036829E+02  4.07957012E+01  3.18012960E-01  1.09637406E+01
  23   23   18     Y    39  --   2.12039266E+02  3.74438843E+01  7.80209454E-01  1.09236637E+01
  24   24   19     Y    39  --   2.18125757E+02  3.76796707E+01  6.69897494E-01  1.09185088E+01
  25   25   21     Y    39  --   2.15370250E+02  3.74457259E+01  6.72669723E-01  1.08617466E+01
  26   26   20     Y    39  --   2.16037002E+02  3.84116215E+01  3.23326862E-01  1.09637444E+01
  27   27   22     Sn   50  --   1.76290015E+02  4.91660845E+01 -1.50224956E+00  1.42243634E+01
  28   28   23     Sn   50  --   1.75100116E+02  4.85933634E+01 -1.49609762E+00  1.42195752E+01
  29   29   24     Sn   50  --   1.74496814E+02  4.86996637E+01 -1.49829784E+00  1.42229208E+01
  30   30   25     Sn   50  --   1.74762953E+02  4.85901055E+01 -1.48165856E+00  1.42176896E+01
  31   31   25     Sn   50  --   1.74762953E+02  4.85924909E+01 -1.48203318E+00  1.42176889E+01
  32   32   24     Sn   50  --   1.74496369E+02  4.87033509E+01 -1.49819647E+00  1.42229098E+01
  33   33   23     Sn   50  --   1.75100215E+02  4.85713431E+01 -1.49631919E+00  1.42195784E+01
  34   34   22     Sn   50  --   1.76290373E+02  4.94654038E+01 -1.50291619E+00  1.42243726E+01
------------------------------------------------------------------------------------------------
  Sum                            6.69747487E+03  1.37185477E+03  1.15286825E-09  4.00000000E+02
```

critic2 took 46.9 s, reading the grids included, with 16 threads (AMD EPYC).

| Element | Valence | Mean N | Hirshfeld charge (e) | Bader charge (e) |
| --- | --- | --- | --- | --- |
| Y | 11 | 10.920 | +0.080 | +0.954 |
| Zn | 12 | 12.070 | -0.070 | -2.196 |
| Sn | 14 | 14.221 | -0.221 | -2.314 |

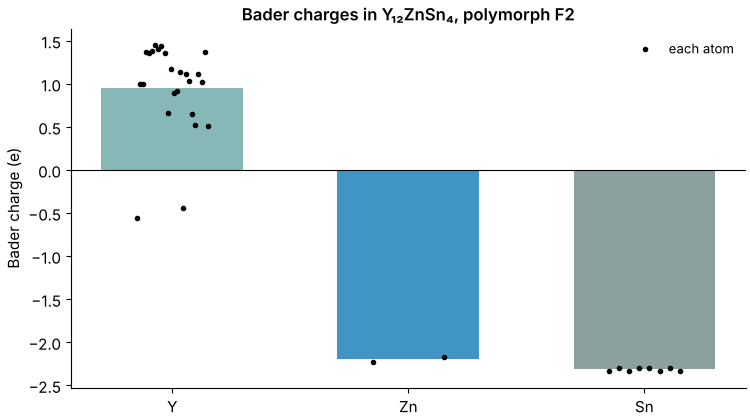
Ordering F2-2 (Cm). The Bader charge of each atom (dots) and each element's mean (bars).

Neighbours are pairs with no third atom in the sphere that they span, and within 1.2 times either atom's nearest distance, with each distance scaled by the two covalent radii. A contact with under a fifth of the density of the densest one between the same elements is left out, as is one whose line dips twice. Along each pair's straight line the density of all electrons was interpolated, and its least value found. That lies close to the bond critical point of an unbent bond. It is low where closed shells touch, and higher where electrons are shared. Its place divides the distance into two radii.

| Pair | Distance (Å) | In the cell | Least density (e/Å³) | First radius (Å) | Second radius (Å) |
| --- | --- | --- | --- | --- | --- |
| Y17–Zn1 | 2.817 | 2 | 0.210 | 1.41 | 1.41 |
| Y16–Zn2 | 2.820 | 2 | 0.195 | 1.41 | 1.41 |
| Y15–Zn1 | 2.846 | 1 | 0.204 | 1.42 | 1.42 |
| Y1–Zn2 | 2.855 | 1 | 0.204 | 1.43 | 1.43 |
| Y8–Zn1 | 2.892 | 1 | 0.184 | 1.42 | 1.47 |
| Y6–Zn2 | 3.069 | 1 | 0.154 | 1.47 | 1.60 |
| Y11–Zn1 | 3.180 | 1 | 0.166 | 1.53 | 1.65 |
| Y14–Zn2 | 3.264 | 1 | 0.152 | 1.57 | 1.70 |
| Y16–Zn1 | 3.316 | 2 | 0.136 | 1.56 | 1.76 |
| Y2–Sn2 | 3.076 | 2 | 0.206 | 1.41 | 1.66 |
| Y2–Sn3 | 3.090 | 2 | 0.203 | 1.42 | 1.67 |
| Y2–Sn4 | 3.093 | 2 | 0.201 | 1.42 | 1.67 |
| Y2–Sn1 | 3.105 | 2 | 0.198 | 1.43 | 1.68 |
| Y13–Sn2 | 3.109 | 2 | 0.192 | 1.43 | 1.68 |
| Y14–Sn2 | 3.110 | 2 | 0.192 | 1.43 | 1.68 |
| Y12–Sn4 | 3.119 | 2 | 0.189 | 1.43 | 1.68 |
| Y11–Sn1 | 3.124 | 2 | 0.189 | 1.44 | 1.69 |
| Y14–Sn3 | 3.128 | 2 | 0.188 | 1.44 | 1.69 |
| Y11–Sn4 | 3.134 | 2 | 0.185 | 1.44 | 1.69 |
| Y12–Sn1 | 3.135 | 2 | 0.185 | 1.44 | 1.69 |
| Y13–Sn3 | 3.147 | 2 | 0.182 | 1.45 | 1.70 |
| Y7–Sn4 | 3.204 | 2 | 0.165 | 1.47 | 1.73 |
| Y5–Sn2 | 3.230 | 2 | 0.157 | 1.47 | 1.76 |
| Y8–Sn3 | 3.230 | 2 | 0.158 | 1.45 | 1.78 |
| Y3–Sn3 | 3.233 | 2 | 0.161 | 1.49 | 1.75 |
| Y4–Sn1 | 3.238 | 2 | 0.156 | 1.46 | 1.78 |
| Y19–Sn1 | 3.246 | 2 | 0.156 | 1.46 | 1.79 |
| Y7–Sn3 | 3.251 | 2 | 0.156 | 1.46 | 1.79 |
| Y3–Sn1 | 3.260 | 2 | 0.155 | 1.47 | 1.79 |
| Y8–Sn4 | 3.262 | 2 | 0.152 | 1.47 | 1.79 |
| Y9–Sn2 | 3.262 | 2 | 0.153 | 1.47 | 1.79 |
| Y6–Sn4 | 3.267 | 2 | 0.150 | 1.47 | 1.80 |
| Y5–Sn4 | 3.274 | 2 | 0.149 | 1.47 | 1.80 |
| Y6–Sn2 | 3.276 | 2 | 0.151 | 1.47 | 1.80 |
| Y19–Sn2 | 3.284 | 2 | 0.148 | 1.48 | 1.81 |
| Y16–Sn3 | 3.293 | 2 | 0.155 | 1.48 | 1.81 |
| Y9–Sn1 | 3.309 | 2 | 0.142 | 1.49 | 1.82 |
| Y4–Sn3 | 3.318 | 2 | 0.138 | 1.49 | 1.82 |
| Y18–Sn3 | 3.332 | 2 | 0.147 | 1.50 | 1.83 |
| Y10–Sn4 | 3.342 | 2 | 0.146 | 1.50 | 1.84 |
| Y17–Sn1 | 3.345 | 2 | 0.145 | 1.51 | 1.84 |
| Y18–Sn2 | 3.369 | 2 | 0.140 | 1.52 | 1.85 |
| Y16–Sn2 | 3.375 | 2 | 0.139 | 1.52 | 1.86 |
| Y17–Sn4 | 3.378 | 2 | 0.139 | 1.52 | 1.86 |
| Y10–Sn1 | 3.388 | 2 | 0.136 | 1.52 | 1.86 |
| Y1–Y18 | 3.142 | 2 | 0.106 | 1.57 | 1.57 |
| Y10–Y15 | 3.191 | 2 | 0.101 | 1.60 | 1.60 |
| Y14–Y18 | 3.341 | 2 | 0.097 | 1.67 | 1.67 |
| Y10–Y11 | 3.366 | 2 | 0.095 | 1.68 | 1.68 |
| Y1–Y10 | 3.372 | 2 | 0.092 | 1.75 | 1.62 |
| Y15–Y16 | 3.391 | 2 | 0.092 | 1.73 | 1.66 |
| Y1–Y17 | 3.412 | 2 | 0.097 | 1.77 | 1.64 |
| Y15–Y18 | 3.414 | 2 | 0.092 | 1.78 | 1.64 |
| Y13–Y16 | 3.468 | 2 | 0.088 | 1.73 | 1.73 |
| Y12–Y17 | 3.482 | 2 | 0.087 | 1.74 | 1.74 |
| Y13–Y18 | 3.568 | 2 | 0.077 | 1.75 | 1.82 |
| Y14–Y16 | 3.579 | 2 | 0.075 | 1.75 | 1.83 |
| Y11–Y17 | 3.583 | 2 | 0.075 | 1.79 | 1.79 |
| Y10–Y12 | 3.589 | 2 | 0.074 | 1.79 | 1.79 |
| Y14–Y6 | 3.623 | 1 | 0.076 | 1.85 | 1.78 |
| Y12–Y9 | 3.626 | 1 | 0.074 | 1.85 | 1.78 |
| Y11–Y8 | 3.627 | 1 | 0.078 | 1.85 | 1.78 |
| Y13–Y4 | 3.627 | 1 | 0.073 | 1.85 | 1.78 |
| Y13–Y19 | 3.628 | 1 | 0.074 | 1.85 | 1.78 |
| Y10–Y6 | 3.644 | 2 | 0.078 | 1.82 | 1.82 |
| Y12–Y5 | 3.645 | 1 | 0.073 | 1.86 | 1.79 |
| Y18–Y3 | 3.654 | 2 | 0.080 | 1.86 | 1.79 |
| Y16–Y17 | 3.661 | 2 | 0.078 | 1.83 | 1.83 |
| Y2–Y8 | 3.668 | 2 | 0.077 | 1.80 | 1.87 |
| Y18–Y9 | 3.681 | 2 | 0.086 | 1.88 | 1.80 |
| Y1–Y4 | 3.691 | 1 | 0.108 | 1.88 | 1.81 |
| Y16–Y8 | 3.695 | 2 | 0.077 | 1.81 | 1.88 |
| Y17–Y4 | 3.695 | 2 | 0.086 | 1.88 | 1.81 |
| Y2–Y3 | 3.702 | 2 | 0.076 | 1.81 | 1.89 |
| Y14–Y7 | 3.702 | 1 | 0.073 | 1.89 | 1.81 |
| Y10–Y19 | 3.703 | 2 | 0.086 | 1.89 | 1.81 |
| Y2–Y6 | 3.705 | 2 | 0.074 | 1.82 | 1.89 |
| Y2–Y9 | 3.707 | 2 | 0.073 | 1.82 | 1.89 |
| Y11–Y3 | 3.711 | 1 | 0.070 | 1.89 | 1.82 |
| Y2–Y7 | 3.714 | 2 | 0.076 | 1.82 | 1.89 |
| Y19–Y2 | 3.717 | 2 | 0.075 | 1.90 | 1.82 |
| Y2–Y4 | 3.730 | 2 | 0.074 | 1.83 | 1.90 |
| Y17–Y18 | 3.733 | 2 | 0.099 | 1.83 | 1.90 |
| Y16–Y5 | 3.741 | 2 | 0.086 | 1.91 | 1.83 |
| Y17–Y7 | 3.743 | 2 | 0.072 | 1.87 | 1.87 |
| Y10–Y10 | 3.745 | 1 | 0.116 | 1.87 | 1.87 |
| Y2–Y5 | 3.746 | 2 | 0.074 | 1.84 | 1.91 |
| Y1–Y19 | 3.759 | 1 | 0.106 | 1.92 | 1.84 |
| Y18–Y18 | 3.763 | 1 | 0.117 | 1.88 | 1.88 |
| Y15–Y5 | 3.772 | 1 | 0.105 | 1.96 | 1.81 |
| Y10–Y16 | 3.791 | 2 | 0.098 | 1.90 | 1.90 |
| Y15–Y9 | 3.801 | 1 | 0.103 | 1.94 | 1.86 |
| Y14–Y9 | 3.808 | 1 | 0.091 | 1.98 | 1.83 |
| Y14–Y3 | 3.829 | 1 | 0.096 | 1.99 | 1.84 |
| Y1–Y13 | 3.841 | 1 | 0.115 | 1.92 | 1.92 |
| Y13–Y5 | 3.841 | 1 | 0.088 | 2.04 | 1.81 |
| Y11–Y19 | 3.842 | 1 | 0.088 | 2.04 | 1.81 |
| Y12–Y7 | 3.849 | 1 | 0.092 | 2.00 | 1.85 |
| Y11–Y6 | 3.852 | 1 | 0.095 | 2.00 | 1.85 |
| Y12–Y4 | 3.876 | 1 | 0.086 | 2.05 | 1.82 |
| Y13–Y8 | 3.906 | 1 | 0.087 | 2.11 | 1.80 |
| Y17–Y17 | 3.909 | 1 | 0.106 | 1.95 | 1.95 |
| Y16–Y16 | 3.913 | 1 | 0.104 | 1.96 | 1.96 |
| Y12–Y15 | 3.947 | 1 | 0.107 | 2.01 | 1.93 |
| Y3–Y7 | 4.042 | 1 | 0.078 | 1.86 | 2.18 |
| Y19–Y3 | 4.054 | 1 | 0.075 | 1.86 | 2.19 |
| Y5–Y7 | 4.074 | 1 | 0.076 | 2.12 | 1.96 |
| Y6–Y8 | 4.107 | 1 | 0.077 | 1.89 | 2.22 |
| Y19–Y5 | 4.111 | 1 | 0.073 | 2.22 | 1.89 |
| Y18–Y4 | 4.120 | 2 | 0.089 | 2.27 | 1.85 |
| Y16–Y7 | 4.144 | 2 | 0.068 | 2.24 | 1.91 |
| Y4–Y8 | 4.156 | 1 | 0.073 | 2.20 | 1.95 |
| Y16–Y6 | 4.157 | 2 | 0.082 | 2.24 | 1.91 |
| Y6–Y9 | 4.164 | 1 | 0.074 | 2.25 | 1.92 |
| Y4–Y9 | 4.172 | 1 | 0.072 | 1.92 | 2.25 |
| Y10–Y5 | 4.196 | 2 | 0.082 | 2.35 | 1.85 |
| Y10–Y9 | 4.199 | 2 | 0.080 | 2.27 | 1.93 |
| Y17–Y3 | 4.218 | 2 | 0.064 | 2.28 | 1.94 |
| Y18–Y19 | 4.249 | 2 | 0.081 | 2.34 | 1.91 |

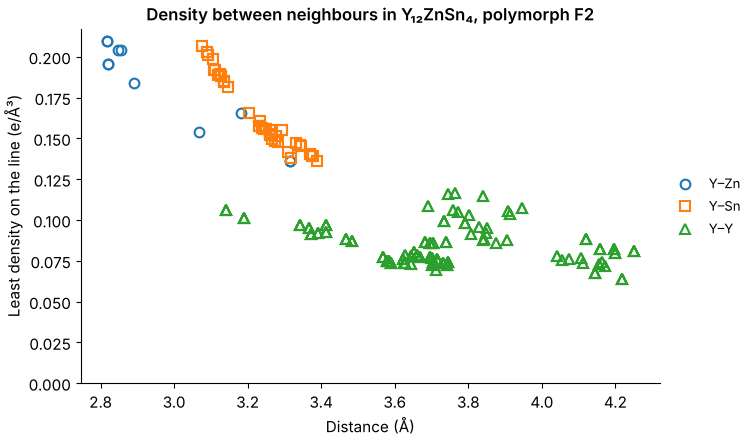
Ordering F2-2 (Cm). The least electron density on the straight line between each pair of neighbours, against their distance.

This is the density in e/Å³ along the densest contact of each pair of elements, against the share of the way from the first atom to the second.

| Share | Y–Zn, 2.82 Å | Y–Sn, 3.08 Å | Y–Y, 3.76 Å |
| --- | --- | --- | --- |
| 0.15 | 9.14 | 6.67 | 3.96 |
| 0.20 | 4.04 | 3.37 | 1.82 |
| 0.25 | 2.32 | 1.76 | 0.721 |
| 0.30 | 1.21 | 0.839 | 0.302 |
| 0.35 | 0.615 | 0.416 | 0.167 |
| 0.40 | 0.343 | 0.253 | 0.129 |
| 0.45 | 0.237 | 0.208 | 0.119 |
| 0.50 | 0.21 | 0.216 | 0.117 |
| 0.55 | 0.226 | 0.254 | 0.119 |
| 0.60 | 0.28 | 0.324 | 0.129 |
| 0.65 | 0.398 | 0.46 | 0.167 |
| 0.70 | 0.679 | 0.787 | 0.302 |
| 0.75 | 1.52 | 1.82 | 0.721 |
| 0.80 | 4.47 | 5.4 | 1.82 |
| 0.85 | 15.4 | 15.9 | 3.96 |

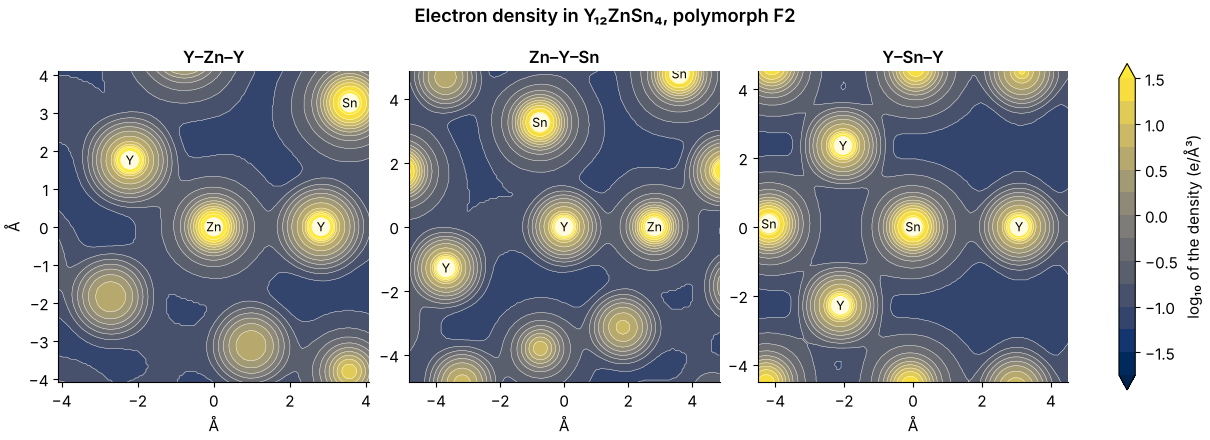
Ordering F2-2 (Cm). The density of all electrons in planes through Y–Zn–Y, Zn–Y–Sn and Y–Sn–Y, with contours a quarter of a decade apart. Atoms within 0.35 Å of a plane are labelled.

The electron localisation function, ELF, is near 1 where electrons pair, 0.5 in a uniform gas, and near 0 between closed shells. It was found from the smooth valence orbitals on a grid of 56×70×70 points, so it is only qualitative near a nucleus, and means nothing inside the cores. These are its values along the same lines.

| Share | Y–Zn | Y–Sn | Y–Y |
| --- | --- | --- | --- |
| 0.25 | 0.65 | 0.67 | 0.45 |
| 0.30 | 0.57 | 0.54 | 0.22 |
| 0.35 | 0.41 | 0.32 | 0.13 |
| 0.40 | 0.23 | 0.17 | 0.23 |
| 0.45 | 0.14 | 0.21 | 0.42 |
| 0.50 | 0.19 | 0.41 | 0.51 |
| 0.55 | 0.28 | 0.54 | 0.42 |
| 0.60 | 0.30 | 0.48 | 0.22 |
| 0.65 | 0.26 | 0.41 | 0.13 |
| 0.70 | 0.26 | 0.39 | 0.22 |
| 0.75 | 0.20 | 0.30 | 0.45 |

| Pair | Mean ELF where the density is least |
| --- | --- |
| Y–Zn | 0.23 |
| Y–Sn | 0.21 |
| Y–Y | 0.21 |

Its maxima above 0.6 that lie over 0.45 Å from every nucleus mark bonding pairs, lone pairs, or the closed outer shell of an anion or a cation. One this close to a heavy atom can lie inside its core. In a void with almost no density the function is unreliable. This is the highest beside each site.

| Nearest site | ELF | Fractional position | Distance (Å) | Next nearest | Its distance (Å) |
| --- | --- | --- | --- | --- | --- |
| Y2 | 0.87 | 0.268 0.514 0.014 | 2.23 | Y2 | 2.29 |
| Y18 | 0.81 | 0.071 0.157 0.686 | 2.17 | Y17 | 2.19 |
| Y3 | 0.81 | 0.464 0.100 0.829 | 2.16 | Y18 | 2.21 |
| Y17 | 0.78 | 0.946 0.314 0.571 | 2.13 | Y17 | 2.19 |
| Y10 | 0.78 | 0.643 0.700 0.586 | 2.13 | Y10 | 2.13 |
| Y16 | 0.77 | 0.071 0.943 0.200 | 2.17 | Y16 | 2.17 |
| Y15 | 0.76 | 0.232 0.829 0.357 | 2.19 | Y10 | 2.26 |
| Y11 | 0.74 | 0.518 0.486 0.471 | 0.52 | Sn4 | 2.62 |
| Y19 | 0.73 | 0.696 0.714 0.800 | 0.59 | Sn2 | 2.94 |
| Y9 | 0.73 | 0.321 0.729 0.800 | 0.57 | Sn2 | 2.92 |
| Y13 | 0.73 | 0.018 0.971 0.986 | 0.50 | Sn2 | 2.60 |
| Y12 | 0.73 | 0.054 0.529 0.486 | 0.49 | Sn4 | 2.65 |
| Y4 | 0.73 | 0.982 0.286 0.800 | 0.60 | Sn3 | 2.92 |
| Y14 | 0.73 | 0.482 0.029 0.029 | 0.49 | Sn3 | 2.65 |
| Y5 | 0.73 | 0.911 0.714 0.229 | 0.62 | Sn4 | 2.87 |
| Y6 | 0.73 | 0.411 0.714 0.229 | 0.60 | Sn4 | 2.89 |
| Y8 | 0.72 | 0.214 0.314 0.229 | 0.59 | Zn1 | 2.74 |
| Y7 | 0.72 | 0.768 0.357 0.171 | 0.57 | Sn4 | 3.07 |
| Y1 | 0.72 | 0.625 0.857 0.686 | 2.18 | Y10 | 2.20 |
| Sn4 | 0.67 | 0.982 0.514 0.200 | 1.58 | Y5 | 2.32 |
| Sn2 | 0.67 | 0.982 0.700 0.000 | 1.54 | Y2 | 2.29 |
| Sn3 | 0.66 | 0.286 0.314 0.000 | 1.57 | Y2 | 2.27 |
| Sn1 | 0.66 | 0.036 0.514 0.814 | 1.57 | Y2 | 2.28 |
| Zn1 | 0.65 | 0.429 0.186 0.357 | 1.75 | Y17 | 2.09 |
| Zn2 | 0.63 | 0.786 0.157 0.400 | 2.00 | Y17 | 2.41 |

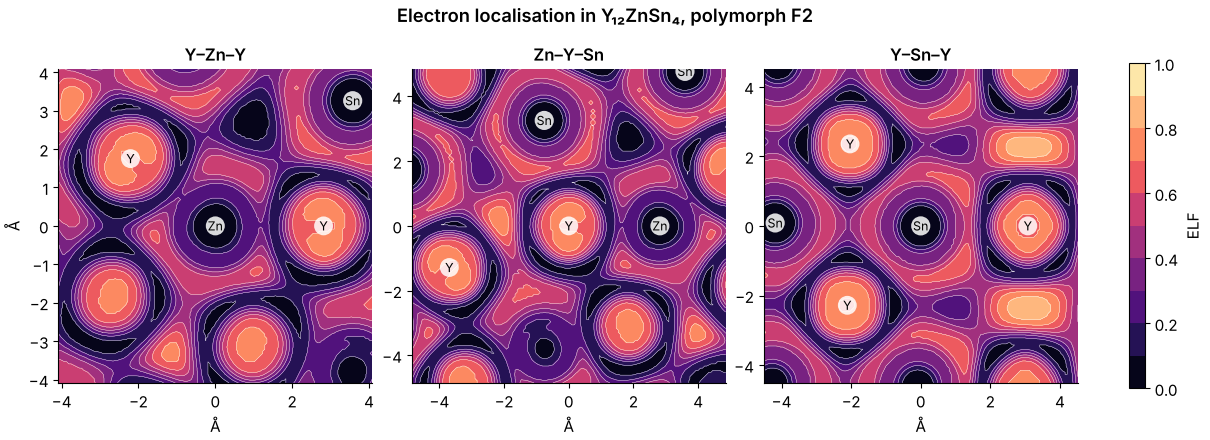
Ordering F2-2 (Cm). The electron localisation function of the valence electrons in planes through Y–Zn–Y, Zn–Y–Sn and Y–Sn–Y. Atoms within 0.35 Å of a plane are labelled, and values inside their cores mean nothing. Any specks or ragged edges where the density is low are numerical noise.

VASP averages an electron's electrostatic energy in the smooth density over a small sphere round each nucleus. Between atoms of one element, a lower energy tends to bind the core electrons more tightly. It isn't a core level, which also feels exchange and correlation, and the true shape of the atom's own shells inside its sphere. So calculated core levels can split by more or less. These are VASP's values in eV, with the atoms in order of atomic number.

```
 average (electrostatic) potential at core
       1 -70.0983       2 -70.1660       3 -40.6690       4 -41.1898       5 -41.1898
       6 -41.5657       7 -41.3154       8 -41.3076       9 -41.4107      10 -41.5481
      11 -41.2143      12 -41.4252      13 -41.1358      14 -41.0981      15 -41.1481
      16 -41.1244      17 -41.0792      18 -40.8150      19 -41.2603      20 -41.3139
      21 -41.1358      22 -41.1185      23 -41.2603      24 -41.3139      25 -41.3616
      26 -41.1185      27 -81.4490      28 -81.4386      29 -81.4670      30 -81.4647
      31 -81.4647      32 -81.4670      33 -81.4386      34 -81.4490
```

| Site | Energy at the core (eV) | Below the element's mean (eV) | Madelung potential of the Bader charges (V) |
| --- | --- | --- | --- |
| Y1 | -40.669 | -0.54 | +4.83 |
| Y2 | -41.190 | -0.02 | -8.12 |
| Y3 | -41.566 | +0.35 | -10.37 |
| Y4 | -41.315 | +0.10 | -9.42 |
| Y5 | -41.308 | +0.09 | -9.63 |
| Y6 | -41.411 | +0.20 | -11.88 |
| Y7 | -41.548 | +0.33 | -10.94 |
| Y8 | -41.214 | 0.00 | -12.60 |
| Y9 | -41.425 | +0.21 | -9.27 |
| Y10 | -41.136 | -0.08 | -4.11 |
| Y11 | -41.098 | -0.12 | -11.20 |
| Y12 | -41.148 | -0.07 | -7.59 |
| Y13 | -41.124 | -0.09 | -7.98 |
| Y14 | -41.079 | -0.13 | -10.80 |
| Y15 | -40.815 | -0.40 | +4.09 |
| Y16 | -41.260 | +0.05 | -9.28 |
| Y17 | -41.314 | +0.10 | -8.04 |
| Y18 | -41.118 | -0.09 | -2.64 |
| Y19 | -41.362 | +0.15 | -9.53 |
| Zn1 | -70.098 | -0.03 | +15.38 |
| Zn2 | -70.166 | +0.03 | +14.86 |
| Sn1 | -81.449 | -0.01 | +16.94 |
| Sn2 | -81.439 | -0.02 | +16.56 |
| Sn3 | -81.467 | +0.01 | +16.50 |
| Sn4 | -81.465 | +0.01 | +16.22 |

The Madelung potentials are Ewald sums over point charges at the other nuclei. A higher one binds electrons more tightly, but it leaves out the atom's own charge and the shapes of its neighbours, so it need not follow small shifts. Their energy, E = ½ Σ qV, is -8.75 eV per atom with the Bader charges.

### Means over the orderings

The weights are scaled to add to one: 0.745 and 0.255. The spread is the weighted standard deviation.

| Element | Bader charge (e) | Spread between orderings (e) | Volume (Å³) |
| --- | --- | --- | --- |
| Y | +0.956 | 0.001 | 24.01 |
| Zn | -2.194 | 0.001 | 37.06 |
| Sn | -2.313 | 0.000 | 42.62 |

| Pair | Distance (Å) | Least density (e/Å³) | Orderings that have it |
| --- | --- | --- | --- |
| Y–Zn | 2.999 | 0.179 | F2-1 (Cm) and F2-2 (Cm) |
| Y–Sn | 3.231 | 0.164 | F2-1 (Cm) and F2-2 (Cm) |
| Y–Y | 3.732 | 0.085 | F2-1 (Cm) and F2-2 (Cm) |

## Elastic constants of Y12ZnSn4, polymorph F2

The elastic tensor says how hard the crystal is to deform in each way, and so whether it is mechanically stable, how stiff a polycrystal or a film of it would be, and how fast sound travels in it. It is found here by straining the cell a little, relaxing the atoms and reading the stress.

The values are for this polymorph's structure F2-3.

### The set-up

The calculations are in VASP, with the projector augmented-wave method, plane waves up to 600 eV and r²SCAN+rVV10. The cell has 34 atoms, and its k-mesh is 6×4×4, centred on Γ. Since it is treated as a metal, as this cell has no gap at rest in this functional without spin polarisation, the levels are filled by linear tetrahedra, without Blöchl's correction and ignoring SIGMA, and the strains are twice the usual ones. Both lessen the swing of the shear constants with the mesh. There is no spin polarisation or spin–orbit coupling. Every distorted cell keeps that mesh and the same Fourier grids, of which the finer is 192×240×240, so that the errors of the grids cancel between cells. VASP calculates one fixed geometry at a time, which is called a point, and a quasi-Newton optimiser outside it moves the atoms between points, with a first guess at the curvatures that it corrects as it goes. The first point of a run starts from rough orbitals in PBE.

These settings move the minimum a little, so the cell was relaxed again, from where an earlier relaxation had ended, and then the atoms alone. The points' volumes were 991.42, 1011.38, 1011.38, 1011.38, 1011.38, 1011.38, 991.29, 992.24, 992.44, 992.44, 992.44, 992.44, 992.44, 992.44, 992.44 and 992.44 Å³. The second is a deliberate change, which tests the stress against the energy. A soft crystal's stress depends strongly on where its atoms sit, so the limit on forces is 3 meV/Å, or 6 after eight points. VASP's input for the last of these points was:

```
ENCUT = 600
PREC = Normal
LASPH = True
GGA_COMPAT = False
LMAXMIX = 6
LREAL = False
ISIF = 2
ALGO = Normal
EDIFF = 1.7e-06
NELM = 100
NELMIN = 14
NBANDS = 231
ISMEAR = -4
SIGMA = 0.03
NGXF = 192
NGYF = 240
NGZF = 240
NGX = 60
NGY = 72
NGZ = 72
AMIX = 0.4
AMIX_MAG = 0.6
BMIX_MAG = 0.3
AMIN = 0.1
METAGGA = R2SCAN
LUSE_VDW = True
IVDW_NL = 2
BPARAM = 11.95
CPARAM = 0.0093
```

The run was last resumed at point 6, which starts the electrons afresh. There they settled in these cycles, whose columns are the step, the energy in eV, its change, the change of the band energy, the number of evaluations, and the residuals of the orbitals and of the density:

```
DAV:   1    -0.710949860927E+03   -0.71095E+03   -0.10923E+01 37890   0.150E+01    0.795E+00
DAV:   2    -0.710971483843E+03   -0.21623E-01   -0.13073E+00 45330   0.885E+00    0.685E+00
DAV:   3    -0.710987777300E+03   -0.16293E-01   -0.29512E-01 46020   0.351E+00    0.461E+00
DAV:   4    -0.711012570769E+03   -0.24793E-01   -0.24142E-01 45435   0.254E+00    0.138E+00
DAV:   5    -0.711002636328E+03    0.99344E-02   -0.71964E-02 44925   0.226E+00    0.400E-01
DAV:   6    -0.711002845563E+03   -0.20923E-03   -0.13647E-02 45915   0.811E-01    0.243E-01
DAV:   7    -0.711003093686E+03   -0.24812E-03   -0.30155E-03 46080   0.392E-01    0.137E-01
DAV:   8    -0.711003134427E+03   -0.40740E-04   -0.88675E-04 46065   0.221E-01    0.832E-02
DAV:   9    -0.711003102380E+03    0.32047E-04   -0.32801E-04 46080   0.127E-01    0.328E-02
DAV:  10    -0.711003085657E+03    0.16723E-04   -0.10490E-04 44910   0.699E-02    0.283E-02
DAV:  11    -0.711003088184E+03   -0.25272E-05   -0.29658E-05 26190   0.375E-02    0.106E-02
DAV:  12    -0.711003085939E+03    0.22453E-05   -0.10023E-05 21960   0.241E-02    0.592E-03
DAV:  13    -0.711003083750E+03    0.21883E-05   -0.35083E-06 19485   0.216E-02    0.367E-03
DAV:  14    -0.711003081148E+03    0.26025E-05   -0.19017E-06 18000   0.167E-02    0.255E-03
DAV:  15    -0.711003080979E+03    0.16906E-06   -0.12974E-06 18000   0.179E-02
```

For each point the next listing has VASP's last cycle, its energy in eV and its stress, and then the largest force. The stress is in kbar, in the order xx, yy, zz, xy, yz, zx, and is positive in compression. Below, stresses are multiplied by −0.1, to be in GPa and positive in tension, and are put in the order xx, yy, zz, yz, xz, xy.

```
point 1
DAV:  16    -0.711062484426E+03   -0.16060E-05   -0.95812E-06 18400   0.236E-02
   1 F= -.71106248E+03 E0= -.71106248E+03  d E =0.000000E+00
  in kB       0.03731    -0.53800     0.33980     0.00000    -0.00000    -0.10737
  largest force 39.6 meV/Å
point 2
DAV:  17    -0.711003079625E+03   -0.77380E-06   -0.69280E-06 20856   0.290E-02
   1 F= -.71100308E+03 E0= -.71100308E+03  d E =0.000000E+00
  in kB     -10.65300   -10.79527   -10.24250    -0.00000     0.00000    -0.07811
  largest force 36.6 meV/Å
point 3
DAV:  16    -0.711003078010E+03   -0.25851E-06   -0.10374E-05 18104   0.278E-02
   1 F= -.71100308E+03 E0= -.71100308E+03  d E =0.000000E+00
  in kB     -10.62519   -10.76983   -10.21263     0.00000    -0.00000    -0.07775
  largest force 39.0 meV/Å
point 4
DAV:  16    -0.711003078005E+03   -0.25424E-06   -0.10374E-05 18104   0.278E-02
   1 F= -.71100308E+03 E0= -.71100308E+03  d E =0.000000E+00
  in kB     -10.62519   -10.76983   -10.21263     0.00000    -0.00000    -0.07775
  largest force 39.0 meV/Å
point 5
DAV:  16    -0.711003079502E+03   -0.46672E-06   -0.91524E-06 18136   0.242E-02
   1 F= -.71100308E+03 E0= -.71100308E+03  d E =0.000000E+00
  in kB     -10.62176   -10.76746   -10.20931    -0.00000    -0.00000    -0.07783
  largest force 39.0 meV/Å
point 6
DAV:  15    -0.711003080979E+03    0.16906E-06   -0.12974E-06 18000   0.179E-02
   1 F= -.71100308E+03 E0= -.71100308E+03  d E =0.000000E+00
  in kB     -10.61689   -10.76206   -10.20364    -0.00000    -0.00000    -0.07757
  largest force 38.7 meV/Å
point 7
DAV:  15    -0.711062464986E+03    0.40940E-06   -0.12989E-05 25140   0.322E-02
   1 F= -.71106246E+03 E0= -.71106246E+03  d E =0.000000E+00
  in kB       0.10434    -0.30155     0.68025     0.00000     0.00000    -0.04403
  largest force 53.5 meV/Å
point 8
DAV:  11    -0.711065009403E+03   -0.76036E-06   -0.56664E-06 20970   0.242E-02
   1 F= -.71106501E+03 E0= -.71106501E+03  d E =0.000000E+00
  in kB      -0.02033    -0.17416    -0.58610     0.00000    -0.00000    -0.07906
  largest force 42.8 meV/Å
point 9
DAV:   9    -0.711065656958E+03   -0.22466E-06   -0.46320E-06 20100   0.225E-02
   1 F= -.71106566E+03 E0= -.71106566E+03  d E =0.000000E+00
  in kB      -0.55379    -0.40066    -0.41327     0.00000     0.00000     0.03068
  largest force 10.1 meV/Å
point 10
DAV:   5    -0.711065658017E+03    0.32994E-06   -0.59459E-07 15840   0.983E-03
   1 F= -.71106566E+03 E0= -.71106566E+03  d E =0.000000E+00
  in kB      -0.54859    -0.39598    -0.40608     0.00000     0.00000     0.03087
  largest force 10.4 meV/Å
point 11
DAV:   7    -0.711065693845E+03    0.45755E-06   -0.31668E-06 18975   0.238E-02
   1 F= -.71106569E+03 E0= -.71106569E+03  d E =0.000000E+00
  in kB      -0.66750    -0.44967    -0.33270     0.00000    -0.00000     0.07453
  largest force 5.8 meV/Å
point 12
DAV:   7    -0.711065701037E+03    0.64265E-06   -0.35150E-06 20640   0.237E-02
   1 F= -.71106570E+03 E0= -.71106570E+03  d E =0.000000E+00
  in kB      -0.65309    -0.41595    -0.39754     0.00000    -0.00000     0.04609
  largest force 2.9 meV/Å
point 13
DAV:   7    -0.711065711335E+03   -0.22732E-06   -0.16365E-06 17715   0.167E-02
   1 F= -.71106571E+03 E0= -.71106571E+03  d E =0.000000E+00
  in kB      -0.61765    -0.42743    -0.39985     0.00000    -0.00000     0.04220
  largest force 3.2 meV/Å
point 14
DAV:  14    -0.711065718029E+03   -0.13359E-07   -0.30947E-07 13680   0.779E-03
   1 F= -.71106572E+03 E0= -.71106572E+03  d E =0.000000E+00
  in kB      -0.64573    -0.41652    -0.36422     0.00000    -0.00000     0.05440
  largest force 4.3 meV/Å
point 15
DAV:  14    -0.711065713474E+03   -0.30064E-07   -0.30870E-07 13680   0.944E-03
   1 F= -.71106571E+03 E0= -.71106571E+03  d E =0.000000E+00
  in kB      -0.64081    -0.42400    -0.39417     0.00000    -0.00000     0.04732
  largest force 2.8 meV/Å
point 16
DAV:  14    -0.711065713735E+03   -0.17462E-09   -0.86813E-08 13680   0.450E-03
   1 F= -.71106571E+03 E0= -.71106571E+03  d E =0.000000E+00
  in kB      -0.63844    -0.42214    -0.39242     0.00000    -0.00000     0.04713
  largest force 1.9 meV/Å
```

The last point's cell, and its atoms' positions in Å and forces in eV/Å, follow. The atoms are in the order 2 Zn, 24 Y and 8 Sn.

```
  volume of cell :      992.44
      direct lattice vectors                 reciprocal lattice vectors
     0.000000000  9.216029563 -0.000000000    -0.048351008  0.108506596  0.048146351
   -10.343753444 -4.608014782 -0.002718917    -0.096676768  0.000000000  0.000237982
     0.025627322 -4.608014782 10.410739336    -0.000025249  0.000000000  0.096054720

 POSITION                                       TOTAL-FORCE (eV/Angst)
 -----------------------------------------------------------------------------------
     -7.00490     -0.00000      9.69319         0.000225      0.000000     -0.000191
     -4.86136     -4.60801      8.61888        -0.000819      0.000000      0.000504
     -0.02758      2.33311      5.14612        -0.000263      0.000717     -0.000320
     -0.02758      6.88292      5.14612        -0.000263     -0.000717     -0.000320
     -8.36645     -4.60801      7.21752        -0.000003      0.000000     -0.000305
     -8.34559     -0.00000      7.16152        -0.000609      0.000000     -0.000149
     -2.02755      0.00000      3.06916         0.000819      0.000000      0.000794
     -2.11361      4.60801      3.07395         0.000223      0.000000     -0.000634
     -2.11298      0.00000      7.19998        -0.000340     -0.000000      0.000162
     -2.08673      4.60801      7.25690        -0.000508      0.000000      0.001466
     -8.29281      0.00000      3.02443         0.000476     -0.000000     -0.000625
     -5.22307     -2.72775      2.59754        -0.000325      0.000385      0.000631
     -5.16834     -4.60801      5.35383        -0.000017      0.000000      0.000174
     -5.16984      0.00000      4.87196         0.000070     -0.000000     -0.000232
    -10.12253      0.00000     10.33640         0.000305     -0.000000     -0.000389
     -0.25749     -0.00000     10.34278         0.000858     -0.000000      0.000658
     -5.17025     -0.00000      1.04532        -0.000200     -0.000000     -0.000938
     -4.23522     -0.00000     10.31877        -0.001156      0.000000      0.000454
     -2.57587      2.73066     10.33854        -0.000054     -0.000301      0.000577
     -5.23900     -1.95328      7.73677        -0.000068     -0.000252      0.000044
     -5.22307      2.72775      2.59754        -0.000325     -0.000385      0.000631
     -7.70571     -6.57078     10.34527         0.001477     -0.000543     -0.000107
     -2.57587     -2.73066     10.33854        -0.000054      0.000301      0.000577
     -5.23900      1.95328      7.73677        -0.000068      0.000252      0.000044
     -8.30950     -4.60801      3.16084        -0.000847     -0.000000      0.001648
     -7.70571     -2.64525     10.34527         0.001477      0.000543     -0.000107
     -7.28330      2.31101      5.18299         0.000861     -0.000553     -0.000842
    -10.32632     -2.30832      2.03240        -0.001694      0.000372     -0.000381
     -0.01002      2.28763      8.24380         0.000442     -0.000383     -0.001452
     -3.09766     -2.30046      5.16151         0.000384      0.000026      0.000653
     -3.09766      2.30046      5.16151         0.000384     -0.000026      0.000653
     -0.01002     -2.28763      8.24380         0.000442      0.000383     -0.001452
    -10.32632      2.30832      2.03240        -0.001694     -0.000372     -0.000381
     -7.28330     -2.31101      5.18299         0.000861      0.000553     -0.000842
 -----------------------------------------------------------------------------------
    total drift:                               -0.004837     -0.000073     -0.003829
```

This is the unstrained structure of polymorph F2. Reduced by its symmetry, with the conventional cell in Å and degrees and one atom of each site, it is:

```
Cm; a 20.688, b 9.216, c 14.656, α 90.0, β 134.7, γ 90.0
Y 4b 0.245 0.253 0.494
Y 2a 0.941 0.500 0.693
Y 2a 0.940 0.000 0.688
Y 2a 0.049 0.000 0.295
Y 2a 0.045 0.500 0.295
Y 2a 0.243 0.000 0.692
Y 2a 0.247 0.500 0.697
Y 2a 0.744 0.000 0.291
Y 4b 0.872 0.704 0.250
Y 2a 0.007 0.500 0.514
Y 2a 0.984 0.000 0.468
Y 2a 0.006 0.000 0.993
Y 2a 0.483 0.000 0.993
Y 2a 0.800 0.000 0.101
Y 2a 0.290 0.000 0.991
Y 4b 0.371 0.296 0.993
Y 4b 0.117 0.788 0.743
Y 4b 0.123 0.287 0.994
Y 2a 0.750 0.500 0.304
Zn 2a 0.126 0.000 0.931
Zn 2a 0.178 0.500 0.828
Sn 4b 0.896 0.251 0.498
Sn 4b 0.598 0.750 0.195
Sn 4b 0.394 0.248 0.792
Sn 4b 0.098 0.750 0.496
Y has 8 to 15 neighbours at 2.81–4.23 Å; Zn has 5 or 7 neighbours at 2.81–3.28 Å; Sn has 9 neighbours at 3.07–3.40 Å.
```

Tensors and directions refer to the frame that has x along a and y along b. In it the conventional cell's vectors, in Å, are:

```
a = 20.6875 0.0000 0.0054
b = 0.0000 9.2160 0.0000
c = -10.3181 0.0000 10.4080
```

### The strained cells

Hooke's law in Voigt's notation is σ = C ε, where the indices 1 to 6 stand for xx, yy, zz, yz, xz and xy, and a shear is the engineering strain, twice the tensor's entry. The symmetry of this cell leaves 13 independent constants. Each strain gives six stresses, and 4 strains fix them all. Each is taken with both signs, and half the difference of the two stresses is used, which cancels the stress at rest and the term of second order. In each run the first point has the atoms carried along by the strain, and the later ones relax them at a fixed cell. The last geometry is calculated again, from its own orbitals, since the stress settles later than the energy. The forces' change between such repeats is their noise, and can take them a little over the limit.

Strain 1 is ε₃ = 2%, ε₄ = 3%.

```
point 1
DAV:  14    -0.710826909392E+03    0.45504E-07   -0.20682E-06 19680   0.183E-02
   1 F= -.71082691E+03 E0= -.71082691E+03  d E =0.000000E+00
  in kB      -6.28069    -6.95648   -19.64451     0.46045   -12.40284     0.01790
  largest force 218.0 meV/Å
point 2
DAV:  13    -0.710870112558E+03   -0.12918E-05   -0.37419E-06 21585   0.190E-02
   1 F= -.71087011E+03 E0= -.71087011E+03  d E =0.000000E+00
  in kB      -6.59466    -7.76793   -16.48170     0.56875   -10.08302     0.70415
  largest force 50.5 meV/Å
point 3
DAV:  10    -0.710872180313E+03   -0.79671E-06   -0.48324E-06 21840   0.192E-02
   1 F= -.71087218E+03 E0= -.71087218E+03  d E =0.000000E+00
  in kB      -6.43551    -7.90015   -16.54307     0.50082    -9.76126     0.79023
  largest force 11.6 meV/Å
point 4
DAV:   8    -0.710872301831E+03   -0.94775E-06   -0.15345E-05 32025   0.225E-02
   1 F= -.71087230E+03 E0= -.71087230E+03  d E =0.000000E+00
  in kB      -6.47867    -7.84818   -16.54268     0.45578    -9.79100     0.79334
  largest force 7.3 meV/Å
point 5
DAV:  14    -0.710872387253E+03   -0.69958E-07   -0.56560E-07 15000   0.105E-02
   1 F= -.71087239E+03 E0= -.71087239E+03  d E =0.000000E+00
  in kB      -6.46192    -7.88733   -16.51663     0.44556    -9.82131     0.79989
  largest force 4.5 meV/Å
point 6
DAV:  14    -0.710872379389E+03   -0.44609E-07   -0.44865E-07 14910   0.880E-03
   1 F= -.71087238E+03 E0= -.71087238E+03  d E =0.000000E+00
  in kB      -6.46445    -7.86633   -16.56757     0.43968    -9.78294     0.76802
  largest force 4.8 meV/Å
point 7
DAV:  14    -0.710872394588E+03   -0.63665E-07   -0.45073E-07 14820   0.812E-03
   1 F= -.71087239E+03 E0= -.71087239E+03  d E =0.000000E+00
  in kB      -6.47397    -7.87577   -16.54768     0.43350    -9.78762     0.78954
  largest force 4.3 meV/Å
point 8
DAV:  14    -0.710872397141E+03   -0.24447E-07   -0.31170E-07 14820   0.818E-03
   1 F= -.71087240E+03 E0= -.71087240E+03  d E =0.000000E+00
  in kB      -6.45698    -7.86810   -16.57187     0.43573    -9.78635     0.76564
  largest force 3.3 meV/Å
point 9
DAV:  14    -0.710872396587E+03   -0.29169E-07   -0.30705E-07 14820   0.827E-03
   1 F= -.71087240E+03 E0= -.71087240E+03  d E =0.000000E+00
  in kB      -6.48338    -7.87709   -16.57199     0.42948    -9.77950     0.77170
  largest force 2.7 meV/Å
point 10
DAV:  14    -0.710872396837E+03   -0.13308E-07   -0.76469E-08 14820   0.408E-03
   1 F= -.71087240E+03 E0= -.71087240E+03  d E =0.000000E+00
  in kB      -6.47876    -7.87219   -16.56680     0.42949    -9.77940     0.77160
  largest force 1.9 meV/Å
```

The last point's cell, positions and forces are:

```
  volume of cell :     1012.06
      direct lattice vectors                 reciprocal lattice vectors
    -0.000000000  9.216029600  0.138240400    -0.048351008  0.107822346  0.045616682
   -10.343753400 -4.608055600 -0.071893500    -0.096676768 -0.000003501  0.000233367
     0.025627300 -4.451853700 10.549833900    -0.000025249 -0.001412881  0.094192072

 POSITION                                       TOTAL-FORCE (eV/Angst)
 -----------------------------------------------------------------------------------
     -7.03245      0.17280      9.75107         0.000032     -0.000235      0.000399
     -4.88262     -4.57793      8.76217         0.000619      0.000049     -0.000471
     -0.03018      2.39334      5.28456        -0.000082      0.000195      0.000088
     -0.02948      6.97406      5.35168         0.000171     -0.000272     -0.000561
     -8.35575     -4.51625      7.30145         0.000314     -0.000500      0.000116
     -8.37992      0.08694      7.26185        -0.000381      0.000078     -0.000031
     -2.03881      0.06477      3.11831         0.000258      0.001042     -0.000482
     -2.10170      4.66479      3.21413         0.000137     -0.000363      0.000297
     -2.11911      0.09805      7.35400        -0.000446      0.000342      0.000173
     -2.08907      4.68426      7.47800         0.001576     -0.000362     -0.001043
     -8.28363      0.05110      3.07743        -0.000284      0.000111      0.000060
     -5.18757     -2.65006      2.64387         0.000177     -0.000016      0.000039
     -5.17047     -4.52982      5.40026         0.000148     -0.000142      0.000362
     -5.17152      0.06721      4.97821         0.000412      0.000014     -0.000169
    -10.10758      0.16756     10.53858        -0.000528     -0.000130     -0.000298
     -0.24591      0.15434     10.54678        -0.000035      0.000254      0.000202
     -5.16689      0.09891      1.07847         0.000045      0.000131      0.000523
     -4.29642      0.14420     10.52839        -0.000817     -0.000485     -0.000341
     -2.59265      2.90465     10.60898         0.000488     -0.000101     -0.000442
     -5.22722     -1.89761      7.87061        -0.000667     -0.000101     -0.000363
     -5.22347      2.79047      2.73826         0.000186     -0.000451      0.000171
     -7.63678     -6.41183     10.47312        -0.000545     -0.000949      0.000924
     -2.56191     -2.56224     10.48074         0.000643     -0.000330     -0.000212
     -5.24301      2.01970      7.86635        -0.000773      0.000632      0.000609
     -8.31380     -4.53682      3.17718        -0.000272      0.000260      0.000032
     -7.71526     -2.45805     10.51713        -0.000252      0.000534      0.000215
     -7.28845      2.38769      5.31810        -0.000045      0.000259     -0.000099
    -10.31089     -2.28117      2.03611         0.000091     -0.000474     -0.000447
     -0.00815      2.41268      8.44199         0.000270      0.000247      0.000491
     -3.09096     -2.22638      5.24854        -0.000028     -0.000212      0.000603
     -3.09441      2.37384      5.29915         0.000064      0.000054      0.000619
     -0.00790     -2.15197      8.37004        -0.000529      0.000972      0.000163
    -10.33261      2.33923      2.11039        -0.000336      0.000168     -0.000558
     -7.28570     -2.23689      5.25753         0.000386     -0.000220     -0.000568
 -----------------------------------------------------------------------------------
    total drift:                                0.001429      0.000700      0.005509
```

Strain 1 reversed is ε₃ = −2%, ε₄ = −3%.

```
point 1
DAV:  14    -0.710800459600E+03    0.67169E-06   -0.18541E-06 19635   0.186E-02
   1 F= -.71080046E+03 E0= -.71080046E+03  d E =0.000000E+00
  in kB       6.23371     8.34942    22.01100    -0.44121    14.09408     0.13283
  largest force 225.5 meV/Å
point 2
DAV:  13    -0.710850426468E+03   -0.14194E-05   -0.38037E-06 20985   0.205E-02
   1 F= -.71085043E+03 E0= -.71085043E+03  d E =0.000000E+00
  in kB       6.59431     8.61463    18.54172    -0.44613    11.38572    -0.37072
  largest force 89.6 meV/Å
point 3
DAV:  11    -0.710856462133E+03   -0.11816E-05   -0.40783E-06 21570   0.218E-02
   1 F= -.71085646E+03 E0= -.71085646E+03  d E =0.000000E+00
  in kB       6.91862     8.63308    17.66179    -0.23148    10.81949    -0.67329
  largest force 57.9 meV/Å
point 4
DAV:  11    -0.710860078891E+03   -0.73168E-06   -0.20072E-06 19815   0.173E-02
   1 F= -.71086008E+03 E0= -.71086008E+03  d E =0.000000E+00
  in kB       6.75684     8.70938    17.05022    -0.01210    10.57127    -0.79241
  largest force 28.1 meV/Å
point 5
DAV:  14    -0.710862720231E+03   -0.62209E-07   -0.89884E-07 18870   0.150E-02
   1 F= -.71086272E+03 E0= -.71086272E+03  d E =0.000000E+00
  in kB       6.82648     8.74702    16.04691     0.55044    10.34753    -1.09453
  largest force 22.3 meV/Å
point 6
DAV:  14    -0.710862781836E+03   -0.43969E-07   -0.43239E-07 17205   0.945E-03
   1 F= -.71086278E+03 E0= -.71086278E+03  d E =0.000000E+00
  in kB       6.80844     8.72818    15.56344     0.87558    10.00604    -1.21105
  largest force 21.1 meV/Å
point 7
DAV:  14    -0.710863316675E+03   -0.63148E-07   -0.51610E-07 17025   0.113E-02
   1 F= -.71086332E+03 E0= -.71086332E+03  d E =0.000000E+00
  in kB       6.73564     8.72217    15.63244     0.71472    10.05735    -1.14943
  largest force 11.4 meV/Å
point 8
DAV:  14    -0.710863391850E+03   -0.86126E-07   -0.72336E-07 14820   0.965E-03
   1 F= -.71086339E+03 E0= -.71086339E+03  d E =0.000000E+00
  in kB       6.69463     8.69733    15.52006     0.69405    10.06387    -1.15599
  largest force 15.9 meV/Å
point 9
DAV:  14    -0.710863422121E+03   -0.78348E-07   -0.70958E-07 15180   0.131E-02
   1 F= -.71086342E+03 E0= -.71086342E+03  d E =0.000000E+00
  in kB       6.75763     8.72044    15.54583     0.69505    10.06486    -1.16317
  largest force 8.7 meV/Å
point 10
DAV:  14    -0.710863425295E+03   -0.42906E-07   -0.55170E-07 15270   0.106E-02
   1 F= -.71086343E+03 E0= -.71086343E+03  d E =0.000000E+00
  in kB       6.74133     8.73432    15.53859     0.71051    10.05615    -1.15706
  largest force 5.4 meV/Å
point 11
DAV:  14    -0.710863455544E+03   -0.81302E-07   -0.81006E-07 14820   0.105E-02
   1 F= -.71086346E+03 E0= -.71086346E+03  d E =0.000000E+00
  in kB       6.73296     8.69352    15.51730     0.68915    10.07962    -1.15501
  largest force 6.1 meV/Å
point 12
DAV:  14    -0.710863454316E+03   -0.53420E-07   -0.42347E-07 14820   0.858E-03
   1 F= -.71086345E+03 E0= -.71086345E+03  d E =0.000000E+00
  in kB       6.74830     8.71430    15.53487     0.68717    10.07737    -1.15029
  largest force 4.8 meV/Å
point 13
DAV:  14    -0.710863454589E+03   -0.16902E-07   -0.12052E-07 14820   0.481E-03
   1 F= -.71086345E+03 E0= -.71086345E+03  d E =0.000000E+00
  in kB       6.74857     8.71453    15.53543     0.68713    10.07733    -1.15031
  largest force 3.0 meV/Å
```

The last point's cell, positions and forces are:

```
  volume of cell :      972.37
      direct lattice vectors                 reciprocal lattice vectors
    -0.000000000  9.216029600 -0.138240400    -0.048351008  0.109268617  0.050801408
   -10.343753400 -4.607974000  0.066455700    -0.096676768  0.000003643  0.000242894
     0.025627300 -4.764175900 10.271644700    -0.000025248  0.001470562  0.098037529

 POSITION                                       TOTAL-FORCE (eV/Angst)
 -----------------------------------------------------------------------------------
     -6.96370     -0.19463      9.91291         0.000515     -0.000152      0.000634
     -4.90963     -4.60700      8.46624        -0.000389     -0.000125     -0.000080
     -0.02063      2.26650      5.00209         0.000830     -0.002445      0.000368
     -0.01793      6.79688      4.93663         0.000698      0.002355      0.000254
     -8.34898     -4.71659      7.12767         0.002384      0.000477      0.000296
     -8.26573     -0.08137      7.08573         0.001477     -0.000612      0.001275
     -2.02272     -0.07703      3.01342        -0.001695     -0.000196     -0.000216
     -2.11195      4.55730      2.94309         0.001299     -0.000139      0.001650
     -2.10190     -0.08480      7.03309         0.000065      0.000152     -0.000298
     -2.08396      4.52556      7.02387        -0.000273      0.000306     -0.000451
     -8.31359     -0.06705      2.96601        -0.000979     -0.000187      0.000790
     -5.25759     -2.82210      2.57010         0.000699      0.000098     -0.001394
     -5.16370     -4.68015      5.29192         0.000144     -0.000275     -0.000103
     -5.17355     -0.06026      4.75640         0.001038     -0.000034      0.000102
    -10.14646     -0.17184     10.14245        -0.000816     -0.000324      0.000336
     -0.28770     -0.17020     10.13914        -0.001771     -0.000420      0.000697
     -5.18775     -0.18509      0.98055        -0.000005      0.000757     -0.000531
     -4.14452     -0.05442     10.10972         0.000448      0.000619      0.000444
     -2.51915      2.57617     10.06733        -0.000748      0.001534     -0.002045
     -5.25137     -1.97224      7.62812        -0.000795     -0.000213      0.001307
     -5.24055      2.66783      2.38815         0.000350      0.000543     -0.000126
     -7.80162     -6.74019     10.20625        -0.000789      0.001800     -0.000565
     -2.63227     -2.90008     10.16837        -0.000792     -0.000702     -0.000995
     -5.21496      1.92097      7.59145         0.000033     -0.001316     -0.000726
     -8.29054     -4.66502      3.10369         0.001639      0.000378     -0.002518
     -7.70548     -2.87559     10.14634        -0.001979     -0.000327      0.000807
     -7.27086      2.23242      5.02317        -0.000298     -0.000101      0.001235
     -0.02306      2.27317      1.95858         0.000373     -0.000236     -0.000208
      0.01074      2.15523      8.04022        -0.000483     -0.000213      0.000290
     -3.10630     -2.36792      5.08060         0.000203      0.000072     -0.001193
     -3.10146      2.23389      5.00218        -0.000430     -0.000232     -0.000464
     -0.01454     -2.44453      8.11365        -0.000708     -0.000243      0.000011
    -10.31508      2.27124      1.95181         0.001030     -0.000059      0.000110
     -7.28002     -2.37697      5.10992        -0.000273     -0.000540      0.001308
 -----------------------------------------------------------------------------------
    total drift:                               -0.002408      0.000721     -0.004479
```

Strain 2 is ε₅ = 3%, ε₆ = 3%.

```
point 1
DAV:  14    -0.710838575898E+03    0.10243E-05   -0.19070E-06 19545   0.198E-02
   1 F= -.71083858E+03 E0= -.71083858E+03  d E =0.000000E+00
  in kB       0.57345     0.31770     0.19753   -13.49319     0.64656   -10.97694
  largest force 152.4 meV/Å
point 2
DAV:  14    -0.710869364001E+03   -0.85268E-06   -0.29947E-06 20475   0.214E-02
   1 F= -.71086936E+03 E0= -.71086936E+03  d E =0.000000E+00
  in kB      -0.28685    -0.38633     2.11718   -11.18163     0.92518    -9.09126
  largest force 67.3 meV/Å
point 3
DAV:  11    -0.710872231202E+03   -0.12698E-05   -0.34389E-06 21210   0.219E-02
   1 F= -.71087223E+03 E0= -.71087223E+03  d E =0.000000E+00
  in kB      -0.04899    -0.22306     1.27367   -11.20022     0.90386    -9.46642
  largest force 25.0 meV/Å
point 4
DAV:  10    -0.710872910867E+03   -0.74727E-06   -0.27087E-06 20760   0.170E-02
   1 F= -.71087291E+03 E0= -.71087291E+03  d E =0.000000E+00
  in kB       0.00508    -0.40440     1.66861   -11.36108     0.90836    -9.45534
  largest force 14.2 meV/Å
point 5
DAV:  14    -0.710872912705E+03    0.54744E-06   -0.17947E-06 19590   0.190E-02
   1 F= -.71087291E+03 E0= -.71087291E+03  d E =0.000000E+00
  in kB       0.00592    -0.40290     1.66999   -11.36018     0.90804    -9.45466
  largest force 14.2 meV/Å
point 6
DAV:  14    -0.710873050908E+03   -0.56600E-07   -0.57741E-07 17160   0.111E-02
   1 F= -.71087305E+03 E0= -.71087305E+03  d E =0.000000E+00
  in kB      -0.11816    -0.31048     1.62107   -11.26601     0.92702    -9.42359
  largest force 7.4 meV/Å
point 7
DAV:  14    -0.710873159828E+03   -0.48603E-07   -0.45037E-07 15225   0.938E-03
   1 F= -.71087316E+03 E0= -.71087316E+03  d E =0.000000E+00
  in kB      -0.05198    -0.35054     1.66339   -11.25919     0.91961    -9.42912
  largest force 5.6 meV/Å
point 8
DAV:  14    -0.710873138999E+03   -0.52976E-07   -0.55200E-07 15150   0.111E-02
   1 F= -.71087314E+03 E0= -.71087314E+03  d E =0.000000E+00
  in kB       0.00863    -0.33487     1.59919   -11.27118     0.90790    -9.48233
  largest force 5.6 meV/Å
point 9
DAV:  14    -0.710873167244E+03   -0.76630E-07   -0.53439E-07 14820   0.996E-03
   1 F= -.71087317E+03 E0= -.71087317E+03  d E =0.000000E+00
  in kB      -0.05819    -0.34697     1.63771   -11.26834     0.91578    -9.43976
  largest force 4.0 meV/Å
point 10
DAV:  14    -0.710873164949E+03   -0.96130E-07   -0.30537E-07 14820   0.750E-03
   1 F= -.71087316E+03 E0= -.71087316E+03  d E =0.000000E+00
  in kB      -0.01909    -0.33388     1.59565   -11.25202     0.90845    -9.46938
  largest force 4.4 meV/Å
point 11
DAV:  14    -0.710873165292E+03   -0.94005E-08   -0.98656E-08 14820   0.470E-03
   1 F= -.71087317E+03 E0= -.71087317E+03  d E =0.000000E+00
  in kB      -0.02142    -0.33678     1.59250   -11.25198     0.90824    -9.46954
  largest force 2.8 meV/Å
```

The last point's cell, positions and forces are:

```
  volume of cell :      991.99
      direct lattice vectors                 reciprocal lattice vectors
     0.138240400  9.216029600 -0.000000000    -0.050723628  0.109267450  0.048907205
   -10.412914400 -4.763171100 -0.157875200    -0.096723863  0.001450857  0.001688840
     0.112668200 -4.607630400 10.411123700    -0.001466729  0.000022001  0.096076721

 POSITION                                       TOTAL-FORCE (eV/Angst)
 -----------------------------------------------------------------------------------
     -6.88568     -0.16352      9.51703        -0.000026      0.000231      0.000190
     -4.85139     -4.68940      8.56710        -0.000699      0.000087      0.000016
      0.08540      2.31636      5.14526        -0.000092     -0.001096     -0.000285
      0.15575      6.90298      5.13679        -0.000285      0.001448     -0.000400
     -8.35421     -4.76287      7.08320         0.000484     -0.000070      0.000196
     -8.26615     -0.13033      7.00514        -0.001726     -0.000299     -0.002154
     -1.97289     -0.01940      3.03426        -0.000843     -0.000584     -0.000477
     -1.98007      4.59250      3.06092         0.001961      0.000137      0.001067
     -2.01200     -0.01121      7.19031        -0.000758     -0.000143      0.001131
     -1.92256      4.58482      7.23131        -0.000804     -0.000019      0.000402
     -8.24488     -0.13876      2.90976        -0.001067      0.000003      0.000177
     -5.19824     -2.79653      2.58018         0.001256      0.000588      0.000888
     -5.16484     -4.68202      5.29490        -0.000856     -0.000134     -0.000086
     -5.08480     -0.06753      4.79131         0.000172      0.000271     -0.000862
     -9.96895     -0.15442     10.17224        -0.000240      0.000049     -0.000488
     -0.08996     -0.00260     10.34559         0.000448      0.000228      0.000230
     -5.15132     -0.11035      0.99413        -0.000124     -0.000846      0.000093
     -4.13125      0.02071     10.25536        -0.000652      0.001283     -0.000047
     -2.37237      2.70222     10.29691        -0.000892     -0.000632     -0.000523
     -5.12075     -2.01524      7.66483        -0.001327     -0.001007     -0.000919
     -5.10750      2.65459      2.51484         0.001049     -0.000163      0.001055
     -7.61237     -6.72355     10.27753         0.001710      0.000224      0.000417
     -2.48505     -2.73463     10.30092        -0.000037      0.000255     -0.000468
     -5.11979      1.88289      7.63380         0.000259     -0.000690     -0.000649
     -8.30569     -4.73827      2.98985        -0.000037      0.000121      0.000702
     -7.56310     -2.81772     10.20166         0.001032      0.000555      0.001002
     -7.17001      2.21638      5.05503        -0.000294     -0.000246      0.000753
    -10.32437     -2.46786      1.87621         0.001791      0.000113     -0.000301
      0.13900      2.28670      8.24157        -0.000847     -0.000560      0.000204
     -3.04525     -2.35403      5.14017        -0.000320     -0.000561      0.000177
     -2.98017      2.24700      5.11969         0.000355      0.000553     -0.000351
      0.05983     -2.28337      8.24573        -0.000323      0.000139     -0.000382
    -10.24199      2.15227      1.86837         0.002155      0.000499      0.000264
     -7.24314     -2.41132      5.07415        -0.000424      0.000267     -0.000573
 -----------------------------------------------------------------------------------
    total drift:                                0.002721     -0.001319      0.000099
```

Strain 2 reversed is ε₅ = −3%, ε₆ = −3%.

```
point 1
DAV:  14    -0.710836359175E+03   -0.24509E-06   -0.15840E-06 19545   0.176E-02
   1 F= -.71083636E+03 E0= -.71083636E+03  d E =0.000000E+00
  in kB       0.20657     0.27330     0.37180    13.45304    -0.27266    11.11438
  largest force 165.2 meV/Å
point 2
DAV:  14    -0.710874482724E+03   -0.35651E-06   -0.28109E-06 20355   0.208E-02
   1 F= -.71087448E+03 E0= -.71087448E+03  d E =0.000000E+00
  in kB       0.92341     0.33504    -0.80771    10.62144     0.03823     9.32023
  largest force 89.6 meV/Å
point 3
DAV:  10    -0.710880902400E+03   -0.15459E-05   -0.10439E-05 25995   0.319E-02
   1 F= -.71088090E+03 E0= -.71088090E+03  d E =0.000000E+00
  in kB       0.88734     0.43257    -0.91320    10.27199     0.21935     9.23116
  largest force 37.0 meV/Å
point 4
DAV:  10    -0.710883307279E+03   -0.11289E-05   -0.82357E-06 24105   0.261E-02
   1 F= -.71088331E+03 E0= -.71088331E+03  d E =0.000000E+00
  in kB       1.04916     0.43792    -1.17248    10.04695     0.46216     9.17033
  largest force 16.0 meV/Å
point 5
DAV:  14    -0.710883658521E+03   -0.49244E-07   -0.43039E-07 17160   0.963E-03
   1 F= -.71088366E+03 E0= -.71088366E+03  d E =0.000000E+00
  in kB       0.91189     0.41449    -1.31307     9.84811     0.58446     9.10066
  largest force 9.2 meV/Å
point 6
DAV:  14    -0.710883701594E+03   -0.89400E-07   -0.61157E-07 17160   0.120E-02
   1 F= -.71088370E+03 E0= -.71088370E+03  d E =0.000000E+00
  in kB       0.92872     0.39823    -1.43212     9.60240     0.72410     8.99757
  largest force 7.6 meV/Å
point 7
DAV:  14    -0.710883815487E+03   -0.44609E-07   -0.37676E-07 15135   0.842E-03
   1 F= -.71088382E+03 E0= -.71088382E+03  d E =0.000000E+00
  in kB       0.92703     0.41551    -1.38495     9.71238     0.66135     9.04128
  largest force 4.2 meV/Å
point 8
DAV:  14    -0.710883817691E+03   -0.83463E-07   -0.29721E-07 14820   0.837E-03
   1 F= -.71088382E+03 E0= -.71088382E+03  d E =0.000000E+00
  in kB       0.93582     0.41583    -1.41701     9.71632     0.65607     9.03407
  largest force 4.6 meV/Å
point 9
DAV:  14    -0.710883822702E+03   -0.67972E-07   -0.32599E-07 14820   0.914E-03
   1 F= -.71088382E+03 E0= -.71088382E+03  d E =0.000000E+00
  in kB       0.93092     0.41105    -1.39725     9.72070     0.65294     9.04251
  largest force 5.5 meV/Å
point 10
DAV:  14    -0.710883823052E+03   -0.40942E-07   -0.10830E-07 14820   0.688E-03
   1 F= -.71088382E+03 E0= -.71088382E+03  d E =0.000000E+00
  in kB       0.93043     0.41041    -1.39770     9.72047     0.65322     9.04267
  largest force 1.9 meV/Å
```

The last point's cell, positions and forces are:

```
  volume of cell :      991.99
      direct lattice vectors                 reciprocal lattice vectors
    -0.138240400  9.216029600 -0.000000000    -0.046021924  0.107816267  0.047456022
   -10.274592400 -4.452858500  0.152437400    -0.096716721 -0.001450750 -0.001212769
    -0.061413600 -4.608399200 10.410354900     0.001416210  0.000021243  0.096075963

 POSITION                                       TOTAL-FORCE (eV/Angst)
 -----------------------------------------------------------------------------------
     -7.10279      0.21331      9.97240         0.000155     -0.000030      0.000663
     -4.85114     -4.55137      8.65933        -0.000086      0.000070      0.000115
     -0.13622      2.34813      5.14443        -0.000302      0.001555     -0.000185
     -0.20856      6.86483      5.14859         0.000299     -0.001440      0.000214
     -8.38345     -4.45182      7.34714        -0.000655      0.000078     -0.000550
     -8.41349      0.12805      7.33522         0.000620     -0.000306      0.000679
     -2.07965      0.02379      3.09830         0.000245     -0.000284      0.000296
     -2.23350      4.60855      3.09466        -0.000290     -0.000283      0.000125
     -2.20782      0.00737      7.20136         0.000365     -0.000543     -0.000990
     -2.23523      4.62357      7.26469         0.000148     -0.000122     -0.000600
     -8.34691      0.14948      3.14332         0.000484      0.000629      0.000053
     -5.24787     -2.66828      2.57473        -0.000761     -0.000083     -0.000438
     -5.16978     -4.53829      5.42527        -0.000201     -0.000214      0.000232
     -5.25428      0.05615      4.94579         0.000361      0.000146      0.000126
    -10.27438      0.15807     10.50262        -0.000013     -0.000114      0.000468
     -0.43796      0.01252     10.33793        -0.000085      0.000087     -0.000445
     -5.20855      0.18634      1.07910         0.000095     -0.000211     -0.000240
     -4.32425     -0.10180     10.39636         0.000240     -0.000243     -0.000324
     -2.81872      2.76212     10.37772        -0.000033      0.000398      0.000061
     -5.34322     -1.90803      7.80240         0.000525      0.000181     -0.000104
     -5.36278      2.82446      2.70886        -0.000462     -0.000406      0.000000
     -7.80942     -6.37494     10.42293        -0.000370      0.000535      0.000045
     -2.63817     -2.75967     10.35123         0.000405     -0.000223      0.000285
     -5.36767      1.99245      7.86090        -0.000402     -0.000124      0.000073
     -8.31107     -4.47834      3.32056        -0.000380     -0.000121      0.000292
     -7.87011     -2.45293     10.47030        -0.000285     -0.000136     -0.000537
     -7.39771      2.39872      5.31929        -0.000574     -0.000004     -0.001625
    -10.32719     -2.14564      2.18725         0.001770      0.000011      0.000649
     -0.16647      2.30067      8.24216        -0.000003      0.000442      0.000478
     -3.14548     -2.25279      5.16142        -0.000622     -0.000098      0.001015
     -3.21486      2.34326      5.19966         0.000480      0.000989      0.000734
     -0.08099     -2.28567      8.23725        -0.000637     -0.000104      0.000171
     -0.14363      6.91757      2.03864        -0.000534      0.000530     -0.000691
     -7.32581     -2.21382      5.29047         0.000504     -0.000559     -0.000044
 -----------------------------------------------------------------------------------
    total drift:                                0.004623     -0.000033     -0.002226
```

Strain 3 is ε₁ = 2%.

```
point 1
DAV:  12    -0.710939519619E+03    0.56992E-06   -0.97833E-06 21690   0.231E-02
   1 F= -.71093952E+03 E0= -.71093952E+03  d E =0.000000E+00
  in kB     -20.29973    -7.76067    -6.21586    -0.00000    -0.00000     0.15223
  largest force 97.2 meV/Å
point 2
DAV:  12    -0.710958844843E+03   -0.14737E-05   -0.21463E-06 18870   0.192E-02
   1 F= -.71095884E+03 E0= -.71095884E+03  d E =0.000000E+00
  in kB     -17.88243    -8.19707    -6.59905    -0.00000    -0.00000    -0.14717
  largest force 45.3 meV/Å
point 3
DAV:  12    -0.710961044413E+03   -0.11387E-05   -0.17862E-06 18630   0.153E-02
   1 F= -.71096104E+03 E0= -.71096104E+03  d E =0.000000E+00
  in kB     -16.10973    -8.33565    -6.94222    -0.00000    -0.00000    -0.63420
  largest force 80.8 meV/Å
point 4
DAV:  10    -0.710962998073E+03   -0.11441E-05   -0.18686E-06 18360   0.207E-02
   1 F= -.71096300E+03 E0= -.71096300E+03  d E =0.000000E+00
  in kB     -16.64062    -8.12880    -7.03003    -0.00000    -0.00000    -0.49466
  largest force 17.8 meV/Å
point 5
DAV:  14    -0.710963091832E+03   -0.50895E-07   -0.59239E-07 15705   0.101E-02
   1 F= -.71096309E+03 E0= -.71096309E+03  d E =0.000000E+00
  in kB     -16.67177    -8.19833    -6.95995    -0.00000    -0.00000    -0.51331
  largest force 9.8 meV/Å
point 6
DAV:  14    -0.710963202978E+03   -0.65455E-07   -0.66795E-07 14040   0.124E-02
   1 F= -.71096320E+03 E0= -.71096320E+03  d E =0.000000E+00
  in kB     -16.56336    -8.17459    -7.05872    -0.00000    -0.00000    -0.55637
  largest force 8.2 meV/Å
point 7
DAV:  14    -0.710963184622E+03   -0.44791E-07   -0.64121E-07 13725   0.978E-03
   1 F= -.71096318E+03 E0= -.71096318E+03  d E =0.000000E+00
  in kB     -16.57001    -8.18919    -7.01116    -0.00000    -0.00000    -0.53314
  largest force 8.4 meV/Å
point 8
DAV:  14    -0.710963211197E+03   -0.88556E-07   -0.59851E-07 13680   0.944E-03
   1 F= -.71096321E+03 E0= -.71096321E+03  d E =0.000000E+00
  in kB     -16.59691    -8.18057    -7.00054    -0.00000    -0.00000    -0.52587
  largest force 5.3 meV/Å
point 9
DAV:  14    -0.710963205487E+03   -0.65818E-07   -0.47649E-07 13680   0.113E-02
   1 F= -.71096321E+03 E0= -.71096321E+03  d E =0.000000E+00
  in kB     -16.56385    -8.19036    -7.05391    -0.00000    -0.00000    -0.54746
  largest force 5.3 meV/Å
point 10
DAV:  14    -0.710963205623E+03   -0.22876E-07   -0.12604E-07 13680   0.481E-03
   1 F= -.71096321E+03 E0= -.71096321E+03  d E =0.000000E+00
  in kB     -16.56124    -8.18830    -7.05194    -0.00000    -0.00000    -0.54764
  largest force 2.8 meV/Å
```

The last point's cell, positions and forces are:

```
  volume of cell :     1012.29
      direct lattice vectors                 reciprocal lattice vectors
     0.000000000  9.216029600  0.000000000    -0.047402949  0.108506596  0.048146351
   -10.550628500 -4.608014800 -0.002718900    -0.094781145 -0.000000000  0.000237981
     0.026139800 -4.608014800 10.410739300    -0.000024753 -0.000000000  0.096054720

 POSITION                                       TOTAL-FORCE (eV/Angst)
 -----------------------------------------------------------------------------------
     -7.12145     -0.00000      9.74188        -0.000177     -0.000000     -0.000267
     -4.72968     -4.60801      8.58350        -0.001050     -0.000000      0.000271
     -0.03220      2.33477      5.13827        -0.000129      0.002613     -0.000442
     -0.03220      6.88125      5.13827        -0.000129     -0.002613     -0.000442
     -8.57574     -4.60801      7.19882        -0.001565     -0.000000     -0.000159
     -8.50570     -0.00000      7.17741        -0.000599     -0.000000     -0.002233
     -2.07160     -0.00000      3.06901         0.001969      0.000000      0.000737
     -2.17717      4.60801      3.06443        -0.001392     -0.000000     -0.002203
     -2.16456     -0.00000      7.20657         0.000236     -0.000000     -0.000892
     -2.08271      4.60801      7.21192         0.000261      0.000000      0.000201
     -8.44995     -0.00000      3.02466         0.001585      0.000000     -0.001012
     -5.34426     -2.72516      2.59242        -0.001428     -0.000432      0.001110
     -5.26915     -4.60801      5.36929         0.000364      0.000000      0.000382
     -5.26832      0.00000      4.88784         0.000857      0.000000     -0.000298
    -10.33737      0.00000     10.33395         0.000458      0.000000      0.000345
     -0.26583     -0.00000     10.34294        -0.000186     -0.000000     -0.000253
     -5.29488     -0.00000      0.98655         0.000356      0.000000      0.000284
     -4.31029      0.00000     10.32672        -0.001190     -0.000000     -0.000105
     -2.61111      2.73094     10.33898         0.000401     -0.000336      0.001472
     -5.36252     -1.96467      7.76055         0.000579     -0.000378     -0.001067
     -5.34426      2.72516      2.59242        -0.001428      0.000432      0.001110
     -7.92373     -6.57936     10.35980         0.001403      0.000185     -0.000739
     -2.61111     -2.73094     10.33898         0.000401      0.000336      0.001472
     -5.36252      1.96467      7.76055         0.000579      0.000378     -0.001067
     -8.47562     -4.60801      3.15881        -0.001914      0.000000      0.002039
     -7.92373     -2.63667     10.35980         0.001403     -0.000185     -0.000739
     -7.43188      2.31206      5.19318        -0.000052     -0.000207     -0.000176
    -10.54145     -2.30930      2.03701        -0.001605     -0.000392     -0.000359
     -0.01932      2.28773      8.23770         0.001165     -0.001118      0.000087
     -3.16086     -2.29581      5.15760         0.000659     -0.000087      0.001697
     -3.16086      2.29581      5.15760         0.000659      0.000087      0.001697
     -0.01932     -2.28773      8.23770         0.001165      0.001118      0.000087
    -10.54145      2.30930      2.03701        -0.001605      0.000392     -0.000359
     -7.43188     -2.31206      5.19318        -0.000052      0.000207     -0.000176
 -----------------------------------------------------------------------------------
    total drift:                                0.001859     -0.000035     -0.002156
```

Strain 3 reversed is ε₁ = −2%.

```
point 1
DAV:  14    -0.710934960602E+03   -0.42508E-06   -0.16341E-06 18090   0.158E-02
   1 F= -.71093496E+03 E0= -.71093496E+03  d E =0.000000E+00
  in kB      21.21975     7.90243     6.19313     0.00000    -0.00000    -0.07690
  largest force 101.0 meV/Å
point 2
DAV:  12    -0.710952263915E+03   -0.13269E-05   -0.28218E-06 19170   0.163E-02
   1 F= -.71095226E+03 E0= -.71095226E+03  d E =0.000000E+00
  in kB      18.42542     8.53539     6.40774     0.00000    -0.00000     0.14662
  largest force 56.3 meV/Å
point 3
DAV:  10    -0.710953692570E+03   -0.83226E-06   -0.54730E-06 21450   0.219E-02
   1 F= -.71095369E+03 E0= -.71095369E+03  d E =0.000000E+00
  in kB      18.30864     8.58410     6.31794     0.00000    -0.00000     0.13993
  largest force 17.2 meV/Å
point 4
DAV:  10    -0.710953637592E+03   -0.27724E-06   -0.30337E-06 19020   0.200E-02
   1 F= -.71095364E+03 E0= -.71095364E+03  d E =0.000000E+00
  in kB      18.35518     8.71167     6.11171     0.00000    -0.00000     0.06126
  largest force 10.2 meV/Å
point 5
DAV:  14    -0.710953899059E+03   -0.49702E-07   -0.61489E-07 15705   0.116E-02
   1 F= -.71095390E+03 E0= -.71095390E+03  d E =0.000000E+00
  in kB      18.34860     8.60920     6.27112     0.00000    -0.00000     0.13895
  largest force 6.5 meV/Å
point 6
DAV:  14    -0.710953889050E+03   -0.60725E-07   -0.56914E-07 13725   0.973E-03
   1 F= -.71095389E+03 E0= -.71095389E+03  d E =0.000000E+00
  in kB      18.31948     8.62544     6.18500     0.00000    -0.00000     0.10937
  largest force 7.2 meV/Å
point 7
DAV:  14    -0.710953909539E+03   -0.64669E-07   -0.48596E-07 13680   0.829E-03
   1 F= -.71095391E+03 E0= -.71095391E+03  d E =0.000000E+00
  in kB      18.32939     8.62427     6.20528     0.00000    -0.00000     0.12221
  largest force 5.0 meV/Å
point 8
DAV:  14    -0.710953907587E+03    0.25779E-07   -0.26276E-07 13680   0.780E-03
   1 F= -.71095391E+03 E0= -.71095391E+03  d E =0.000000E+00
  in kB      18.32795     8.63072     6.21531     0.00000    -0.00000     0.11849
  largest force 4.2 meV/Å
point 9
DAV:  14    -0.710953910527E+03   -0.40171E-07   -0.28844E-07 13680   0.899E-03
   1 F= -.71095391E+03 E0= -.71095391E+03  d E =0.000000E+00
  in kB      18.31265     8.62293     6.18963     0.00000    -0.00000     0.11545
  largest force 1.8 meV/Å
point 10
DAV:  14    -0.710953910663E+03   -0.73705E-08   -0.69231E-08 13680   0.369E-03
   1 F= -.71095391E+03 E0= -.71095391E+03  d E =0.000000E+00
  in kB      18.31700     8.62691     6.19365     0.00000    -0.00000     0.11544
  largest force 1.4 meV/Å
```

The last point's cell, positions and forces are:

```
  volume of cell :      972.59
      direct lattice vectors                 reciprocal lattice vectors
     0.000000000  9.216029600 -0.000000000    -0.049337764  0.108506596  0.048146351
   -10.136878300 -4.608014800 -0.002718900    -0.098649764  0.000000000  0.000237982
     0.025114800 -4.608014800 10.410739300    -0.000025764  0.000000000  0.096054720

 POSITION                                       TOTAL-FORCE (eV/Angst)
 -----------------------------------------------------------------------------------
     -6.87631     -0.00000      9.68176        -0.000195      0.000000     -0.001101
     -4.93919     -4.60801      8.63583        -0.000133     -0.000000     -0.000107
     -0.02100      2.33246      5.15097        -0.000343      0.000481     -0.000065
     -0.02100      6.88357      5.15097        -0.000343     -0.000481     -0.000065
     -8.16455     -4.60801      7.23119        -0.000079     -0.000000     -0.000207
     -8.17955     -0.00000      7.15154        -0.000271     -0.000000     -0.001056
     -1.98421     -0.00000      3.06960        -0.000320     -0.000000     -0.000089
     -2.05092      4.60801      3.08624         0.000255     -0.000000      0.000834
     -2.05774     -0.00000      7.18547        -0.000209     -0.000000      0.000577
     -2.06520      4.60801      7.27979         0.001183      0.000000     -0.000650
     -8.13040     -0.00000      3.02451        -0.000525     -0.000000     -0.000106
     -5.11107     -2.72250      2.59377         0.000846      0.000392      0.000724
     -5.06383     -4.60801      5.33908        -0.000094     -0.000000      0.000182
     -5.06756      0.00000      4.86939        -0.000087      0.000000      0.000057
     -9.91644     -0.00000     10.34281        -0.000096     -0.000000     -0.000217
     -0.26354     -0.00000     10.34380        -0.000066     -0.000000     -0.000025
     -5.06143     -0.00000      1.07090         0.000209      0.000000     -0.000074
     -4.14543     -0.00000     10.32178        -0.000006      0.000000      0.000259
     -2.54198      2.73234     10.33544         0.000100     -0.000219     -0.000485
     -5.12018     -1.95067      7.73143        -0.000233     -0.000362      0.000017
     -5.11107      2.72250      2.59377         0.000846     -0.000392      0.000724
     -7.51326     -6.56401     10.33236         0.000138     -0.000815      0.001109
     -2.54198     -2.73234     10.33544         0.000100      0.000219     -0.000485
     -5.12018      1.95067      7.73143        -0.000233      0.000362      0.000017
     -8.14433     -4.60801      3.16395        -0.000066     -0.000000     -0.000459
     -7.51326     -2.65202     10.33236         0.000138      0.000815      0.001109
     -7.12845      2.30958      5.17628        -0.000072      0.000240     -0.000665
    -10.11479     -2.30752      2.02825        -0.001040      0.000296      0.000362
     -0.00124      2.28862      8.24823         0.000936      0.000226     -0.000090
     -3.03762     -2.30317      5.16212        -0.000081     -0.000017      0.000183
     -3.03762      2.30317      5.16212        -0.000081      0.000017      0.000183
     -0.00124     -2.28862      8.24823         0.000936     -0.000226     -0.000090
    -10.11479      2.30752      2.02825        -0.001040     -0.000296      0.000362
     -7.12845     -2.30958      5.17628        -0.000072     -0.000240     -0.000665
 -----------------------------------------------------------------------------------
    total drift:                                0.000680     -0.000060      0.002460
```

Strain 4 is ε₂ = 2%.

```
point 1
DAV:  12    -0.710946679878E+03    0.27652E-06   -0.99369E-06 23535   0.242E-02
   1 F= -.71094668E+03 E0= -.71094668E+03  d E =0.000000E+00
  in kB      -8.04489   -19.29265    -7.59083    -0.00000     0.00000     0.08052
  largest force 125.7 meV/Å
point 2
DAV:  11    -0.710956348131E+03   -0.87655E-06   -0.64287E-06 20595   0.222E-02
   1 F= -.71095635E+03 E0= -.71095635E+03  d E =0.000000E+00
  in kB      -8.54011   -17.41223    -8.34895    -0.00000     0.00000    -0.15488
  largest force 24.9 meV/Å
point 3
DAV:  10    -0.710957067977E+03   -0.10400E-05   -0.73544E-06 25665   0.199E-02
   1 F= -.71095707E+03 E0= -.71095707E+03  d E =0.000000E+00
  in kB      -8.52378   -17.61247    -8.25541    -0.00000     0.00000    -0.12584
  largest force 11.0 meV/Å
point 4
DAV:   8    -0.710957200107E+03   -0.84161E-06   -0.13796E-05 26685   0.246E-02
   1 F= -.71095720E+03 E0= -.71095720E+03  d E =0.000000E+00
  in kB      -8.55287   -17.68464    -8.38116    -0.00000     0.00000    -0.16197
  largest force 4.0 meV/Å
point 5
DAV:  14    -0.710957215449E+03   -0.15676E-06   -0.37467E-07 13680   0.815E-03
   1 F= -.71095722E+03 E0= -.71095722E+03  d E =0.000000E+00
  in kB      -8.52450   -17.63705    -8.34474    -0.00000     0.00000    -0.15247
  largest force 4.5 meV/Å
point 6
DAV:  14    -0.710957223805E+03    0.38563E-08   -0.40490E-07 13680   0.791E-03
   1 F= -.71095722E+03 E0= -.71095722E+03  d E =0.000000E+00
  in kB      -8.53410   -17.63372    -8.36571    -0.00000     0.00000    -0.16028
  largest force 3.7 meV/Å
point 7
DAV:  14    -0.710957200171E+03    0.16864E-06   -0.41271E-07 13680   0.803E-03
   1 F= -.71095720E+03 E0= -.71095720E+03  d E =0.000000E+00
  in kB      -8.53809   -17.63091    -8.36528    -0.00000     0.00000    -0.16827
  largest force 4.6 meV/Å
point 8
DAV:  14    -0.710957223519E+03   -0.16931E-07   -0.29774E-07 13680   0.112E-02
   1 F= -.71095722E+03 E0= -.71095722E+03  d E =0.000000E+00
  in kB      -8.52975   -17.63820    -8.35915    -0.00000     0.00000    -0.16217
  largest force 2.4 meV/Å
point 9
DAV:  14    -0.710957223675E+03   -0.12275E-07   -0.89070E-08 13680   0.383E-03
   1 F= -.71095722E+03 E0= -.71095722E+03  d E =0.000000E+00
  in kB      -8.53066   -17.63948    -8.35977    -0.00000     0.00000    -0.16213
  largest force 1.7 meV/Å
```

The last point's cell, positions and forces are:

```
  volume of cell :     1012.29
      direct lattice vectors                 reciprocal lattice vectors
    -0.000000000  9.400350200  0.000000000    -0.048351008  0.106379016  0.048146351
   -10.343753400 -4.700175100 -0.002718900    -0.096676768 -0.000000000  0.000237982
     0.025627300 -4.700175100 10.410739300    -0.000025248 -0.000000000  0.096054720

 POSITION                                       TOTAL-FORCE (eV/Angst)
 -----------------------------------------------------------------------------------
     -7.01076     -0.00000      9.72609        -0.000349     -0.000000      0.000778
     -4.87761     -4.70018      8.58844        -0.000316     -0.000000     -0.000204
     -0.02647      2.39845      5.14875        -0.000216     -0.000056     -0.000122
     -0.02647      7.00190      5.14875        -0.000216      0.000056     -0.000122
     -8.38538     -4.70018      7.20447         0.001695      0.000000     -0.000072
     -8.33503     -0.00000      7.16964         0.000211      0.000000     -0.000533
     -2.01079      0.00000      3.07974        -0.000566      0.000000      0.000896
     -2.10933      4.70018      3.08134        -0.000460     -0.000000      0.001087
     -2.09783     -0.00000      7.17980         0.000190      0.000000      0.000587
     -2.08658      4.70018      7.25561         0.000296      0.000000      0.000315
     -8.29561     -0.00000      3.02514        -0.000543     -0.000000     -0.000161
     -5.23225     -2.77456      2.58797         0.001381      0.000182      0.000254
     -5.16514     -4.70018      5.34733         0.000693      0.000000      0.000050
     -5.16751     -0.00000      4.87600         0.000298      0.000000      0.000259
    -10.12483     -0.00000     10.34257        -0.000323     -0.000000     -0.000241
     -0.25881      0.00000     10.34607        -0.000024     -0.000000      0.000045
     -5.17780     -0.00000      1.03349        -0.000150     -0.000000     -0.000159
     -4.22599     -0.00000     10.31625        -0.000355     -0.000000      0.000040
     -2.57697      2.78083     10.34290        -0.000318     -0.000239     -0.001460
     -5.22513     -2.00068      7.74082        -0.000946     -0.000365     -0.000114
     -5.23225      2.77456      2.58797         0.001381     -0.000182      0.000254
     -7.71107     -6.71355     10.33080        -0.000141     -0.000252      0.000648
     -2.57697     -2.78083     10.34290        -0.000318      0.000239     -0.001460
     -5.22513      2.00068      7.74082        -0.000946      0.000365     -0.000114
     -8.32505     -4.70018      3.18907        -0.000538     -0.000000     -0.000653
     -7.71107     -2.68680     10.33080        -0.000141      0.000252      0.000648
     -7.27503      2.35709      5.18883         0.000159     -0.000031      0.000397
    -10.32185     -2.35494      2.02862         0.001600     -0.000186     -0.000058
     -0.01060      2.33474      8.25179        -0.001095     -0.000031      0.000264
     -3.10470     -2.34647      5.15666        -0.000303     -0.000045     -0.000825
     -3.10470      2.34647      5.15666        -0.000303      0.000045     -0.000825
     -0.01060     -2.33474      8.25179        -0.001095      0.000031      0.000264
    -10.32185      2.35494      2.02862         0.001600      0.000186     -0.000058
     -7.27503     -2.35709      5.18883         0.000159      0.000031      0.000397
 -----------------------------------------------------------------------------------
    total drift:                                0.002465     -0.000159      0.002060
```

Strain 4 reversed is ε₂ = −2%.

```
point 1
DAV:  14    -0.710937195520E+03    0.12161E-05   -0.19646E-06 18180   0.202E-02
   1 F= -.71093720E+03 E0= -.71093720E+03  d E =0.000000E+00
  in kB       7.68127    20.67321     7.61935     0.00000     0.00000     0.03828
  largest force 143.1 meV/Å
point 2
DAV:  14    -0.710937195602E+03    0.10365E-05   -0.20172E-06 18165   0.205E-02
   1 F= -.71093720E+03 E0= -.71093720E+03  d E =0.000000E+00
  in kB       7.68673    20.67904     7.62458     0.00000     0.00000     0.03821
  largest force 143.1 meV/Å
point 3
DAV:  11    -0.710947333310E+03   -0.16882E-05   -0.10266E-05 21720   0.277E-02
   1 F= -.71094733E+03 E0= -.71094733E+03  d E =0.000000E+00
  in kB       8.17384    18.46243     8.50138     0.00000     0.00000     0.25789
  largest force 32.6 meV/Å
point 4
DAV:  11    -0.710947959216E+03   -0.13330E-05   -0.85083E-06 20925   0.245E-02
   1 F= -.71094796E+03 E0= -.71094796E+03  d E =0.000000E+00
  in kB       8.00430    18.65541     8.17944     0.00000     0.00000     0.29178
  largest force 26.1 meV/Å
point 5
DAV:  10    -0.710948964725E+03   -0.12044E-05   -0.49665E-06 21045   0.171E-02
   1 F= -.71094896E+03 E0= -.71094896E+03  d E =0.000000E+00
  in kB       8.11631    18.78673     8.37987     0.00000     0.00000     0.32536
  largest force 5.7 meV/Å
point 6
DAV:  14    -0.710948973716E+03   -0.10039E-06   -0.83257E-07 13680   0.103E-02
   1 F= -.71094897E+03 E0= -.71094897E+03  d E =0.000000E+00
  in kB       8.10296    18.72504     8.38504     0.00000     0.00000     0.31942
  largest force 6.9 meV/Å
point 7
DAV:  14    -0.710948988438E+03   -0.79977E-07   -0.74356E-07 13680   0.101E-02
   1 F= -.71094899E+03 E0= -.71094899E+03  d E =0.000000E+00
  in kB       8.10270    18.68266     8.41142     0.00000     0.00000     0.34244
  largest force 6.2 meV/Å
point 8
DAV:  14    -0.710948987753E+03   -0.29817E-07   -0.34861E-07 13680   0.710E-03
   1 F= -.71094899E+03 E0= -.71094899E+03  d E =0.000000E+00
  in kB       8.12707    18.72451     8.39274     0.00000     0.00000     0.32537
  largest force 5.3 meV/Å
point 9
DAV:  14    -0.710948990944E+03   -0.71217E-07   -0.34314E-07 13680   0.826E-03
   1 F= -.71094899E+03 E0= -.71094899E+03  d E =0.000000E+00
  in kB       8.08186    18.70598     8.42341     0.00000     0.00000     0.34437
  largest force 3.9 meV/Å
point 10
DAV:  14    -0.710948991927E+03   -0.25539E-08   -0.34904E-07 13680   0.820E-03
   1 F= -.71094899E+03 E0= -.71094899E+03  d E =0.000000E+00
  in kB       8.12138    18.70131     8.38774     0.00000     0.00000     0.32838
  largest force 2.9 meV/Å
point 11
DAV:  14    -0.710948992048E+03    0.11125E-07   -0.90011E-08 13680   0.438E-03
   1 F= -.71094899E+03 E0= -.71094899E+03  d E =0.000000E+00
  in kB       8.12769    18.70676     8.39270     0.00000     0.00000     0.32810
  largest force 2.3 meV/Å
```

The last point's cell, positions and forces are:

```
  volume of cell :      972.59
      direct lattice vectors                 reciprocal lattice vectors
    -0.000000000  9.031709000  0.000000000    -0.048351008  0.110721016  0.048146351
   -10.343753400 -4.515854500 -0.002718900    -0.096676768 -0.000000000  0.000237982
     0.025627300 -4.515854500 10.410739300    -0.000025248 -0.000000000  0.096054720

 POSITION                                       TOTAL-FORCE (eV/Angst)
 -----------------------------------------------------------------------------------
     -7.00139      0.00000      9.66158        -0.000490     -0.000000     -0.001139
     -4.83829     -4.51585      8.64838        -0.000680     -0.000000     -0.000044
     -0.02893      2.26789      5.14304        -0.000444     -0.000240     -0.000035
     -0.02893      6.76381      5.14304        -0.000444      0.000240     -0.000035
     -8.34514     -4.51585      7.23325        -0.000778     -0.000000      0.000020
     -8.35709     -0.00000      7.15226        -0.001067     -0.000000     -0.002051
     -2.04552      0.00000      3.05716         0.000517      0.000000      0.000065
     -2.12034      4.51585      3.06408        -0.000117      0.000000      0.000845
     -2.13007      0.00000      7.22220         0.000406     -0.000000     -0.000663
     -2.08787      4.51585      7.26019        -0.000228      0.000000      0.000569
     -8.28904      0.00000      3.02291        -0.000961     -0.000000      0.000135
     -5.21519     -2.67868      2.60806         0.000048      0.000341      0.001004
     -5.17082     -4.51585      5.36087         0.000863      0.000000     -0.000463
     -5.17223     -0.00000      4.86654        -0.000424     -0.000000      0.000121
    -10.12087     -0.00000     10.33075         0.000613      0.000000     -0.000006
     -0.25493      0.00000     10.34038         0.000827      0.000000      0.000378
     -5.16201     -0.00000      1.05315        -0.000126     -0.000000     -0.000989
     -4.24697     -0.00000     10.32401        -0.000621     -0.000000     -0.000160
     -2.57402      2.67531     10.33466        -0.000174     -0.000437      0.000372
     -5.25130     -1.90697      7.73230         0.000843      0.000254     -0.000350
     -5.21519      2.67868      2.60806         0.000048     -0.000341      0.001004
     -7.70061     -6.42955     10.36085         0.000953     -0.000218      0.000165
     -2.57402     -2.67531     10.33466        -0.000174      0.000437      0.000372
     -5.25130      1.90697      7.73230         0.000843     -0.000254     -0.000350
     -8.29272     -4.51585      3.13048        -0.000775      0.000000      0.000637
     -7.70061     -2.60215     10.36085         0.000953      0.000218      0.000165
     -7.29218      2.26588      5.17721         0.000132      0.000130     -0.000452
    -10.33153     -2.26235      2.03667        -0.000087     -0.000201     -0.000189
     -0.00954      2.23962      8.23469         0.000269     -0.000021      0.000344
     -3.09014     -2.25395      5.16611        -0.000019      0.000088      0.000514
     -3.09014      2.25395      5.16611        -0.000019     -0.000088      0.000514
     -0.00954     -2.23962      8.23469         0.000269      0.000021      0.000344
    -10.33153      2.26235      2.03667        -0.000087      0.000201     -0.000189
     -7.29218     -2.26588      5.17721         0.000132     -0.000130     -0.000452
 -----------------------------------------------------------------------------------
    total drift:                                0.002283     -0.000151     -0.000072
```

### From the stresses to their changes

With a finite basis, VASP's normal stresses carry an offset, which its energies don't, and which falls as one over the volume. It can be read from any strain that changes the volume, provided that both its cells settled and stayed in the same state. Between the two signs, Simpson's rule gives the work per volume as (σ₊ + 4σ₀ + σ₋)·ε/3, and the excess of that over the rise in energy per volume, divided by the change in relative volume, is the offset.

| strain | work (MPa) | rise in energy (MPa) | change in relative volume | offset (GPa) |
| --- | --- | --- | --- | --- |
| 1 | 1.44 | -1.44 | 0.040 | 0.072 |
| 3 | 0.53 | -1.50 | 0.040 | 0.051 |
| 4 | 0.41 | -1.33 | 0.040 | 0.044 |

Their median, 0.051 GPa, times the unstrained volume over the cell's own, is taken off every normal stress from here on. The values span 0.028 GPa. That leaves the unstrained cell with a stress of 0.013 -0.009 -0.012 0.000 -0.005 0.000 GPa.

Strain 1. Less the offset, the relaxed stress is 0.598 0.737 1.607 0.978 -0.077 -0.043 GPa, and the opposite strain's -0.727 -0.923 -1.605 -1.008 0.115 -0.069. Half their difference is 0.662 0.830 1.606 0.993 -0.096 0.013 GPa. From the first points, with the atoms clamped, it is 0.627 0.766 2.084 1.325 0.006 -0.045 GPa. The atoms relaxed away from where the strain put them. Taking half the difference between the two signs, the root mean square and the largest shift of each element are, in mÅ: Zn 216.2 and 279.6; Y 57.3 and 129.8; Sn 17.0 and 28.2.

Strain 2. Less the offset, the relaxed stress is -0.049 -0.017 -0.210 -0.091 0.947 1.125 GPa, and the opposite strain's -0.144 -0.092 0.089 -0.065 -0.904 -0.972. Half their difference is 0.048 0.037 -0.150 -0.013 0.926 1.049 GPa. From the first points, with the atoms clamped, it is -0.018 -0.002 0.009 -0.046 1.105 1.347 GPa. The atoms relaxed away from where the strain put them. Taking half the difference between the two signs, the root mean square and the largest shift of each element are, in mÅ: Zn 117.7 and 152.8; Y 53.9 and 137.9; Sn 20.9 and 36.8.

Strain 3. Less the offset, the relaxed stress is 1.606 0.769 0.655 0.000 0.055 0.000 GPa, and the opposite strain's -1.884 -0.915 -0.671 0.000 -0.012 0.000. Half their difference is 1.745 0.842 0.663 0.000 0.033 0.000 GPa. From the first points, with the atoms clamped, it is 2.077 0.784 0.621 0.000 -0.011 0.000 GPa. The atoms relaxed away from where the strain put them. Taking half the difference between the two signs, the root mean square and the largest shift of each element are, in mÅ: Zn 146.1 and 203.7; Y 25.1 and 53.5; Sn 8.7 and 10.5.

Strain 4. Less the offset, the relaxed stress is 0.803 1.714 0.786 0.000 0.016 0.000 GPa, and the opposite strain's -0.865 -1.923 -0.891 0.000 -0.033 0.000. Half their difference is 0.834 1.818 0.839 0.000 0.025 0.000 GPa. From the first points, with the atoms clamped, it is 0.787 1.999 0.762 0.000 -0.002 0.000 GPa. The atoms relaxed away from where the strain put them. Taking half the difference between the two signs, the root mean square and the largest shift of each element are, in mÅ: Zn 34.3 and 35.8; Y 15.8 and 33.5; Sn 8.7 and 10.4.

### Checks

The energies give a second estimate of each strain's stiffness, ε·Cε/|ε|², which owes nothing to the stresses. It can be much noisier, since the number of plane waves changes in steps with the cell, and so is only a check against gross errors. The sag is the work done on a cell, by the trapezoid rule, less its rise in energy, as a mean over the two signs. It is near zero if the response is linear, and large if the atoms or electrons fell into another state.

| strain | stiffness from the stresses (GPa) | from the energies (GPa) | mean sag (meV/atom) | largest shift of an atom (mÅ) | largest stress that the fit misses (GPa) |
| --- | --- | --- | --- | --- | --- |
| 1 | 47.6 | 49.1 | -0.178 | 418.5 | 0.013 |
| 2 | 32.9 | 33.6 | -0.111 | 210.5 | 0.013 |
| 3 | 87.2 | 86.5 | 0.027 | 231.6 | 0.004 |
| 4 | 90.9 | 90.9 | 0.001 | 37.4 | 0.004 |

To test the strain's size, strain 2 was repeated at half of it.

For ε₅ = 1.5%, ε₆ = 1.5%, the points were:

```
point 1
DAV:  14    -0.711009264939E+03    0.62337E-06   -0.17931E-06 19590   0.191E-02
   1 F= -.71100926E+03 E0= -.71100926E+03  d E =0.000000E+00
  in kB      -0.27761    -0.23298    -0.26225    -6.73058     0.26722    -5.48670
  largest force 78.0 meV/Å
point 2
DAV:  12    -0.711016956315E+03   -0.16383E-05   -0.50253E-06 23565   0.177E-02
   1 F= -.71101696E+03 E0= -.71101696E+03  d E =0.000000E+00
  in kB      -0.69812    -0.49256     0.60919    -5.57719     0.34792    -4.59842
  largest force 29.4 meV/Å
point 3
DAV:  10    -0.711017564750E+03   -0.45980E-06   -0.19085E-06 19560   0.209E-02
   1 F= -.71101756E+03 E0= -.71101756E+03  d E =0.000000E+00
  in kB      -0.64235    -0.43363     0.29523    -5.60186     0.34279    -4.73200
  largest force 12.3 meV/Å
point 4
DAV:  10    -0.711017625496E+03   -0.40745E-06   -0.20548E-06 19590   0.226E-02
   1 F= -.71101763E+03 E0= -.71101763E+03  d E =0.000000E+00
  in kB      -0.61722    -0.53521     0.49307    -5.67611     0.33563    -4.71280
  largest force 9.1 meV/Å
point 5
DAV:  14    -0.711017765816E+03   -0.53464E-07   -0.59108E-07 15855   0.114E-02
   1 F= -.71101777E+03 E0= -.71101777E+03  d E =0.000000E+00
  in kB      -0.66737    -0.48853     0.49790    -5.64275     0.33823    -4.70749
  largest force 5.2 meV/Å
point 6
DAV:  14    -0.711017766925E+03   -0.37675E-07   -0.15893E-06 19590   0.161E-02
   1 F= -.71101777E+03 E0= -.71101777E+03  d E =0.000000E+00
  in kB      -0.66177    -0.48121     0.50197    -5.64239     0.33811    -4.70714
  largest force 3.4 meV/Å
point 7
DAV:  14    -0.711017764591E+03   -0.68940E-07   -0.54569E-07 17160   0.962E-03
   1 F= -.71101776E+03 E0= -.71101776E+03  d E =0.000000E+00
  in kB      -0.63538    -0.45910     0.39011    -5.62118     0.32958    -4.74365
  largest force 9.6 meV/Å
point 8
DAV:  14    -0.711017773429E+03   -0.51696E-07   -0.52929E-07 14820   0.103E-02
   1 F= -.71101777E+03 E0= -.71101777E+03  d E =0.000000E+00
  in kB      -0.64609    -0.49211     0.46064    -5.62254     0.33131    -4.71247
  largest force 5.9 meV/Å
point 9
DAV:  14    -0.711017746613E+03   -0.43547E-07   -0.53257E-07 14910   0.102E-02
   1 F= -.71101775E+03 E0= -.71101775E+03  d E =0.000000E+00
  in kB      -0.66364    -0.47431     0.52144    -5.63313     0.33694    -4.70000
  largest force 8.1 meV/Å
point 10
DAV:  14    -0.711017789882E+03   -0.73524E-07   -0.58864E-07 14820   0.106E-02
   1 F= -.71101779E+03 E0= -.71101779E+03  d E =0.000000E+00
  in kB      -0.63196    -0.48155     0.43048    -5.61979     0.32868    -4.73031
  largest force 5.5 meV/Å
point 11
DAV:  14    -0.711017790425E+03   -0.17688E-07   -0.15841E-07 14820   0.517E-03
   1 F= -.71101779E+03 E0= -.71101779E+03  d E =0.000000E+00
  in kB      -0.63050    -0.48036     0.43212    -5.61957     0.32855    -4.73075
  largest force 3.7 meV/Å
```

For ε₅ = −1.5%, ε₆ = −1.5%, the points were:

```
point 1
DAV:  14    -0.711008036720E+03    0.28694E-06   -0.15761E-06 19500   0.175E-02
   1 F= -.71100804E+03 E0= -.71100804E+03  d E =0.000000E+00
  in kB      -0.45878    -0.25705    -0.16949     6.74886    -0.20915     5.59289
  largest force 80.3 meV/Å
point 2
DAV:  12    -0.711017235250E+03   -0.80066E-06   -0.33745E-06 20985   0.191E-02
   1 F= -.71101724E+03 E0= -.71101724E+03  d E =0.000000E+00
  in kB      -0.08986    -0.15460    -0.82013     5.37568    -0.15144     4.72722
  largest force 35.3 meV/Å
point 3
DAV:   9    -0.711018328081E+03   -0.13618E-05   -0.93826E-06 28395   0.241E-02
   1 F= -.71101833E+03 E0= -.71101833E+03  d E =0.000000E+00
  in kB      -0.01209    -0.12302    -0.78391     5.37335    -0.07512     4.75039
  largest force 12.3 meV/Å
point 4
DAV:   9    -0.711018445209E+03   -0.48676E-08   -0.15918E-05 34410   0.250E-02
   1 F= -.71101845E+03 E0= -.71101845E+03  d E =0.000000E+00
  in kB      -0.08071    -0.07120    -0.93907     5.35668    -0.01733     4.75174
  largest force 9.9 meV/Å
point 5
DAV:  14    -0.711018647792E+03   -0.63395E-07   -0.64064E-07 16170   0.120E-02
   1 F= -.71101865E+03 E0= -.71101865E+03  d E =0.000000E+00
  in kB      -0.00137    -0.10705    -0.96432     5.29758     0.01725     4.73688
  largest force 6.6 meV/Å
point 6
DAV:  14    -0.711018682087E+03   -0.70882E-07   -0.43051E-07 14820   0.988E-03
   1 F= -.71101868E+03 E0= -.71101868E+03  d E =0.000000E+00
  in kB      -0.04014    -0.09459    -0.97617     5.25951     0.03193     4.71737
  largest force 4.0 meV/Å
point 7
DAV:  14    -0.711018681843E+03   -0.83346E-07   -0.55512E-07 14820   0.846E-03
   1 F= -.71101868E+03 E0= -.71101868E+03  d E =0.000000E+00
  in kB      -0.03312    -0.10024    -0.97101     5.27109     0.02353     4.72230
  largest force 3.7 meV/Å
point 8
DAV:  14    -0.711018690463E+03   -0.71996E-07   -0.30183E-07 14820   0.840E-03
   1 F= -.71101869E+03 E0= -.71101869E+03  d E =0.000000E+00
  in kB      -0.00181    -0.09694    -1.00403     5.24959     0.04183     4.71242
  largest force 3.1 meV/Å
point 9
DAV:  14    -0.711018689615E+03   -0.38417E-07   -0.34152E-07 14820   0.897E-03
   1 F= -.71101869E+03 E0= -.71101869E+03  d E =0.000000E+00
  in kB      -0.04325    -0.10198    -0.99266     5.25068     0.03886     4.71911
  largest force 2.6 meV/Å
point 10
DAV:  14    -0.711018689952E+03   -0.93278E-08   -0.94216E-08 14820   0.414E-03
   1 F= -.71101869E+03 E0= -.71101869E+03  d E =0.000000E+00
  in kB      -0.04096    -0.09931    -0.99013     5.25065     0.03896     4.71934
  largest force 1.9 meV/Å
```

Less the offset, the relaxed stress is 0.012 -0.003 -0.094 -0.033 0.473 0.562 GPa, and the opposite strain's -0.047 -0.041 0.048 -0.004 -0.472 -0.525. Half their difference is 0.029 0.019 -0.071 -0.014 0.473 0.544 GPa. Doubled, that is 0.059 0.038 -0.142 -0.029 0.945 1.087 GPa, against the whole strain's 0.048 0.037 -0.150 -0.013 0.926 1.049. The difference has a part of 0.0065 GPa that is common to the three normal stresses, and at most 0.0384 GPa besides. The first is read as noise in the pressure, which any strain would have, and over a normal strain of 2% it is 0.32 GPa in a constant. The second holds noise as well as any curvature, and over the whole strain's smallest component, 3%, it is 1.28 GPa.

### The tensor

A least-squares fit of a tensor with the crystal's symmetry to all these stresses has 7 to spare. It leaves at most 0.64 GPa unexplained in a constant, and a standard deviation of 0.33 GPa. With the atoms relaxed it is, in GPa:

```
    87.2     41.9     33.1      0.0      1.6      0.0
    41.9     90.9     41.7      0.0      1.2      0.0
    33.1     41.7     80.3      0.0     -4.9      0.0
     0.0      0.0      0.0     33.1      0.0      0.0
     1.6      1.2     -4.9      0.0     30.9      0.0
     0.0      0.0      0.0      0.0      0.0     35.0
```

With the atoms clamped it is:

```
   103.8     39.3     31.2      0.0     -0.6      0.0
    39.3    100.0     38.2      0.0     -0.1      0.0
    31.2     38.2    104.2      0.0      0.3      0.0
     0.0      0.0      0.0     44.2      0.0     -1.5
    -0.6     -0.1      0.3      0.0     36.8      0.0
     0.0      0.0      0.0     -1.5      0.0     44.9
```

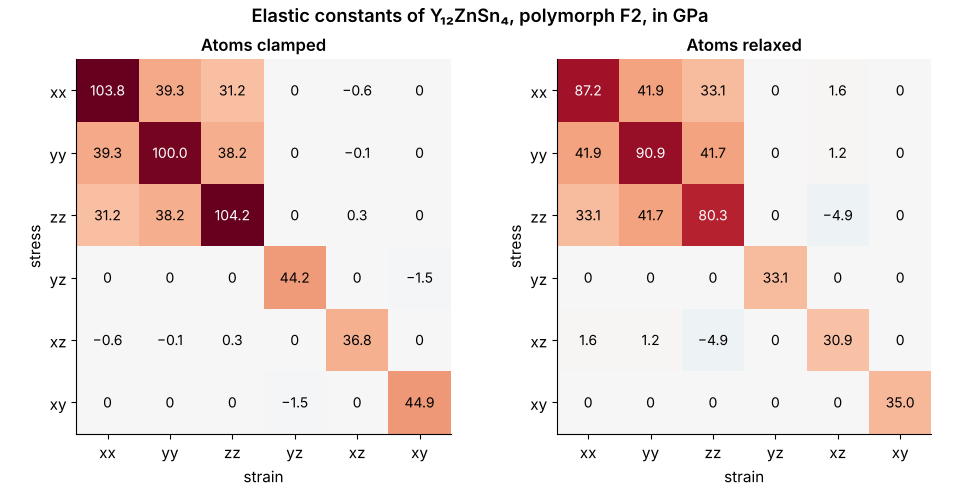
The elastic constants of polymorph F2 in GPa, with the atoms carried along by the strain (left) and after they relax (right). The atoms' own relaxation lowers the six diagonal constants by 9 to 25%.

The error bar of a constant is taken as the root of the summed squares of the fit's scatter and the change with the size of the strain, which is √(0.33² + 1.28²) = 1.32 GPa. A constant with an index of 1, 2 or 3 also has the noise in the pressure, which makes √(1.32² + 0.32²) = 1.36 GPa. It covers those alone, as far as the runs here test them. It leaves out the k-mesh, which wasn't tested, the cutoff, the Fourier grids, the limit on forces, the stress left in the unstrained cell, the functional's error and the effect of temperature.

A crystal is mechanically stable if every strain costs energy, which needs all six eigenvalues to be positive in Kelvin's form, where each shear's row and column is multiplied by √2. They are 41.4, 49.3, 65.0, 66.2, 69.9 and 164.5 GPa. It is mechanically stable, since the tensor's least eigenvalue is 41.4 GPa, for a strain in the proportions ε₁ = −0.17, ε₂ = 1, ε₃ = −1, ε₅ = −0.58. This tests uniform strains only. The atoms relax within each strained cell's own size and symmetry, so an unstable vibration need not show.

A strain moves atoms by up to 0.42 Å, so the softer constants may depend on the strain's size.

### A polycrystal's moduli

The compliance is the tensor's inverse. In 1/TPa it is:

```
   15.48    -5.45    -3.63     0.00    -1.17     0.00
   -5.45    16.46    -6.39     0.00    -1.40     0.00
   -3.63    -6.39    17.47     0.00     3.24     0.00
    0.00     0.00     0.00    30.22     0.00     0.00
   -1.17    -1.40     3.24     0.00    33.04     0.00
    0.00     0.00     0.00     0.00     0.00    28.61
```

Voigt's bound gives every grain the same strain. With A = C₁₁ + C₂₂ + C₃₃ = 258.5, B = C₁₂ + C₁₃ + C₂₃ = 116.8 and D = C₄₄ + C₅₅ + C₆₆ = 98.9 GPa, the bulk modulus is (A + 2B)/9 = 54.7 GPa and the shear modulus (A − B + 3D)/15 = 29.2 GPa. Reuss's bound gives every grain the same stress. The same sums of the compliance are A′ = 49.41, B′ = -15.47 and D′ = 91.87 per TPa, so the bulk modulus is 1/(A′ + 2B′) = 54.1 GPa and the shear modulus 15/(4A′ − 4B′ + 3D′) = 28.0 GPa.

Hill's means of the two bounds are K = 54.4 GPa and G = 28.6 GPa. Young's modulus is then 9KG/(3K + G) = 73.1 GPa, and Poisson's ratio (3K − 2G)/(6K + 2G) = 0.276. The universal index of anisotropy comes from the ratios of the bounds, as 5 × 29.228/28.031 + 54.665/54.135 − 6 = 0.22, where an isotropic solid has 0.

Pugh's ratio K/G is 1.90. The larger it is, the more easily the crystal shears for its resistance to compression.

### How it depends on direction

Written with four indices, C_ijkl is the entry of Voigt's matrix, and S_ijkl is that of the compliance above, halved for each of its two pairs of indices that is a shear. Along a unit vector n, Young's modulus is 1/(S_ijkl n_i n_j n_k n_l), and the linear compressibility, by which a pressure shortens that direction, is S_ijkk n_i n_j. The shear modulus and Poisson's ratio also depend on a second direction at right angles, so the table has their ranges. The squares of the three sound speeds are the eigenvalues of C_ijkl n_j n_l over the density. The directions are those of the conventional cell.

| direction | Young's modulus (GPa) | linear compressibility (1/TPa) | shear modulus (GPa) | Poisson's ratio | sound speeds (km/s) |
| --- | --- | --- | --- | --- | --- |
| [1 0 0] | 64.6 | 6.40 | 30.3 to 35.0 | 0.23 to 0.35 | 2.39, 2.55, 4.03 |
| [0 1 0] | 60.7 | 4.62 | 33.1 to 35.0 | 0.31 to 0.41 | 2.48, 2.55, 4.11 |
| [0 0 1] | 73.3 | 6.59 | 24.8 to 34.0 | 0.13 to 0.38 | 2.17, 2.51, 4.15 |
| [1 1 0] | 73.1 | 6.11 | 27.4 to 30.7 | 0.25 to 0.31 | 2.28, 2.41, 4.20 |
| [1 0 1] | 63.6 | 7.26 | 24.9 to 34.0 | 0.12 to 0.42 | 2.15, 2.52, 4.01 |
| [1 0 −1] | 64.7 | 6.30 | 31.8 to 34.8 | 0.26 to 0.33 | 2.44, 2.54, 4.03 |
| [0 1 1] | 82.1 | 6.04 | 25.9 to 27.0 | 0.21 to 0.29 | 2.22, 2.29, 4.29 |
| [1 1 1] | 78.8 | 6.52 | 22.9 to 27.9 | 0.21 to 0.28 | 2.09, 2.30, 4.25 |
| [1 1 −1] | 68.4 | 6.18 | 30.2 to 32.6 | 0.27 to 0.30 | 2.39, 2.47, 4.12 |

Over all directions, given as Cartesian unit vectors, Young's modulus runs from 54.5 GPa along (0.26, 0.00, 0.97) to 84.7 GPa along (0.66, 0.66, 0.36), and the linear compressibility runs from 4.62 per TPa along (0.00, 1.00, 0.00) to 7.55 per TPa along (0.28, 0.00, 0.96). The shear modulus runs from 20.7 to 35.0 GPa, and Poisson's ratio from 0.09 to 0.44.

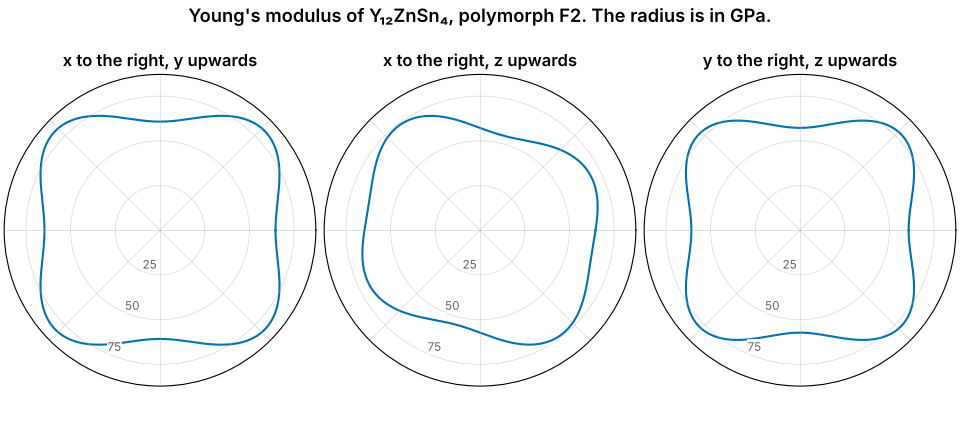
Young's modulus of polymorph F2 along each direction in the three Cartesian planes. An isotropic solid would give three equal circles. Over all directions, in these planes or not, it runs from 54.5 to 84.7 GPa.

### Sound and the Debye temperature

With the standard atomic masses, the cell's 3214.18 u in 992.44 Å³ make a density ρ of 5.378 g/cm³. In a polycrystal the longitudinal speed is √((K + 4G/3)/ρ) = 4.149 km/s and the transverse √(G/ρ) = 2.307 km/s. With these as v_l and v_t, Debye's mean speed is v = [(2/v_t³ + 1/v_l³)/3]^(−1/3) = 2.570 km/s. Averaging the single crystal's own 1/v³ over directions gives 2.562 km/s instead. With 34 atoms in the cell, Debye's wave number is k_D = (6π² N/V)^(1/3) = 1.2659 per Å, and the Debye temperature is ħ k_D v/k_B = 248 K. It governs the lattice's heat capacity at low temperatures, and ignores the optical branches.

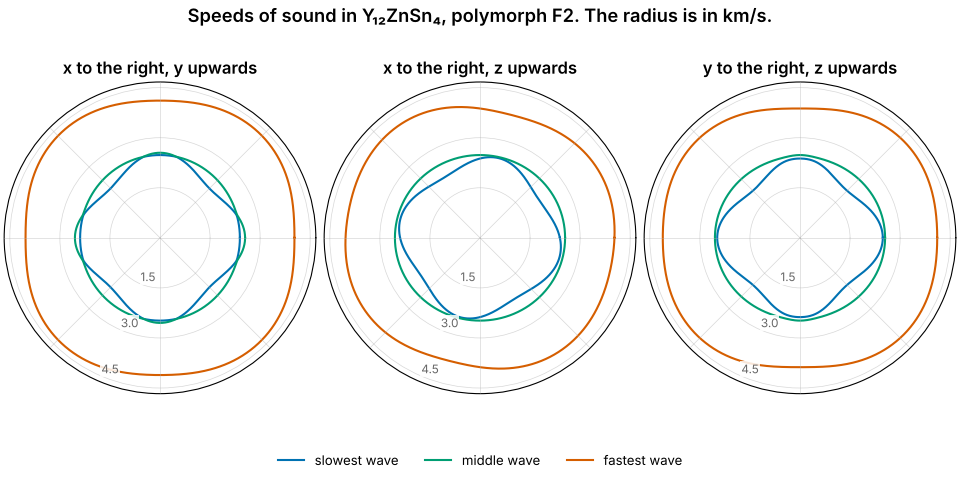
The phase speeds of the three sound waves of polymorph F2 along each direction in the three Cartesian planes. In these planes the slowest falls to 1.99 km/s, and the fastest reaches 4.32 km/s.

For error bars, the working above was repeated on 1,000 tensors. In each, every independent constant was shifted by a Gaussian draw with a standard deviation of 1.32 GPa. The noise in the pressure, 0.32 GPa, was drawn once for all the constants whose indices are both at most 3, and separately for each that has one such index. Half the range that holds the middle 68% of the results gives K = 54.4 ± 0.6 GPa, G = 28.6 ± 0.5 GPa, a Young's modulus of 73.1 ± 1.1 GPa, a Poisson's ratio of 0.276 ± 0.004, a longitudinal speed of 4.15 ± 0.02 km/s, a transverse speed of 2.31 ± 0.02 km/s and a Debye temperature of 248 ± 2 K. These leave out the uncertainty of Hill's mean itself, which the bounds put within ±0.3 GPa for K and ±0.6 GPa for G.

### Films

A film that is held to a substrate has an equal strain e in its plane and no stress on its faces. Its energy per volume is M e², where M is the plane's biaxial modulus, and its strain along the normal is proportional to e. The tensor gives these for the low-index planes:

| plane | biaxial modulus (GPa) | normal strain over e | energy at a misfit of 2% (meV/atom) |
| --- | --- | --- | --- |
| (1 0 0) | 102.8 | -0.83 | 7.5 |
| (0 1 0) | 78.5 | -0.92 | 5.7 |
| (0 0 1) | 95.2 | -0.95 | 6.9 |
| (1 1 0) | 96.7 | -0.74 | 7.0 |
| (1 0 1) | 92.4 | -0.99 | 6.7 |
| (1 0 −1) | 105.6 | -0.74 | 7.7 |
| (0 1 1) | 103.0 | -0.70 | 7.5 |
| (1 1 1) | 106.3 | -0.74 | 7.7 |
| (1 1 −1) | 94.9 | -0.75 | 6.9 |

### How far to trust it

These are the constants of a perfect crystal at 0 K without vibrations. Warming usually softens a crystal, and pores soften a polycrystal much more. No error bar here covers the functional's own error.

## Vibrations at the zone centre, in DFT: polymorph F2 of Y12ZnSn4

The state of this polymorph that was run is F2-3.

### The relaxed cell

Frequencies are curvatures of the energy at its minimum, and a low one moves a lot with a small error in the structure. So the cell and the atoms were relaxed again with the settings that give the forces: r²SCAN+rVV10 in our DFT code, with projector-augmented waves up to 500 eV and a mesh of 5×4×4 k-points through Γ. All the runs here are without spin polarisation or spin–orbit coupling, so what follows holds for the unpolarised crystal only. Our DFT code's steps follow, between which the energy can also shift slightly as the basis follows the cell. The aim was forces under 0.004 eV/Å and stresses under 0.01 GPa.

| Step | Energy above the lowest (meV/atom) | Largest force component (eV/Å) | Pressure (GPa) |
| --- | --- | --- | --- |
| 1 | 0.100 | 0.0270 | -0.136 |
| 2 | 0.038 | 0.0230 | 0.006 |
| 3 | 0.023 | 0.0205 | -0.001 |
| 4 | 0.009 | 0.0168 | 0.004 |
| 5 | 0.000 | 0.0028 | 0.000 |

The volume went from 29.181 to 29.114 Å³ per atom. The total energy at rest is -4339.9739 eV per atom, which compares only with runs of the same build and settings. The space group is Cm and the point group m. The primitive cell that it returned, averaged over that symmetry, has these vectors, as rows in Å. They fix the Cartesian axes x, y and z of every tensor below:

```
  0.0000   -9.2100    0.0000
-10.3366    4.6050   -0.0041
 -0.0244    4.6050  -10.3980
```

The conventional cell, to whose axes a, b and c the modes' labels refer, is:

```
 20.6732    0.0000    0.0082
  0.0000    9.2100    0.0000
-10.3122    0.0000   10.3939
```

| Atom | Fractional coordinates in the primitive cell |
| --- | --- |
| Zn1 | 0.19144 0.53698 0.84590 |
| Zn2 | 0.64128 0.33008 0.95248 |
| Y1 | 0.80419 0.59867 0.00971 |
| Y2 | 0.31379 0.50886 0.11872 |
| Y3 | 0.50583 0.00561 0.51267 |
| Y4 | 0.01246 0.00561 0.51267 |
| Y5 | 0.56299 0.81281 0.31317 |
| Y6 | 0.05915 0.80455 0.31376 |
| Y7 | 0.95551 0.19929 0.71172 |
| Y8 | 0.45428 0.20153 0.70704 |
| Y9 | 0.76353 0.20508 0.32197 |
| Y10 | 0.25806 0.20677 0.30936 |
| Y11 | 0.26076 0.80640 0.71512 |
| Y12 | 0.41981 0.50089 0.76196 |
| Y13 | 0.49744 0.50842 0.48646 |
| Y14 | 0.02052 0.50854 0.53249 |
| Y15 | 0.99697 0.98190 0.01205 |
| Y16 | 0.51978 0.02813 0.01144 |
| Y17 | 0.34887 0.26147 0.01198 |
| Y18 | 0.08908 0.50338 0.26732 |
| Y19 | 0.84304 0.50089 0.76196 |
| Y20 | 0.58731 0.75732 0.01109 |
| Y21 | 0.92459 0.26147 0.01198 |
| Y22 | 0.68161 0.50338 0.26732 |
| Y23 | 0.75674 0.80367 0.70982 |
| Y24 | 0.18110 0.75732 0.01109 |
| Sn1 | 0.86092 0.70867 0.51399 |
| Sn2 | 0.66014 0.00645 0.81020 |
| Sn3 | 0.36261 0.01041 0.21385 |
| Sn4 | 0.15936 0.30404 0.51618 |
| Sn5 | 0.66085 0.30404 0.51618 |
| Sn6 | 0.86165 0.01041 0.21385 |
| Sn7 | 0.15651 0.00645 0.81020 |
| Sn8 | 0.36174 0.70867 0.51399 |

On the 5×4×4 k-mesh, r²SCAN+rVV10 gives this structure no gap. The levels are filled as a metal's, with a Gaussian smearing of 0.1 eV, and the frequencies can depend on both that width and the mesh. The response to an electric field wasn't calculated, as that is done here only for gaps above 0.3 eV.

### Displaced cells and force constants

Each atom that symmetry doesn't relate to an earlier one was moved by 0.015 Å, in as many directions as its site's symmetry needs, and in both senses unless symmetry turns one into the other. That takes 118 cells, where there would be 204 without symmetry. Our DFT code returned these energies in eV (at zero smearing) and forces along x, y and z in eV/Å, with the shifts in Å:

```
at rest; energy -147559.111045
Zn1 -0.00022 -0.00015 0.00053
Zn2 -0.00014 0.00011 -0.00215
Y1 0.00023 -0.00025 -0.00059
Y2 0.00064 -0.00057 0.00105
Y3 0.00020 0.00093 -0.00012
Y4 0.00026 -0.00118 -0.00042
Y5 -0.00105 0.00023 -0.00008
Y6 0.00040 -0.00026 -0.00142
Y7 0.00082 0.00017 0.00028
Y8 0.00223 0.00061 0.00158
Y9 -0.00111 0.00010 -0.00013
Y10 0.00047 0.00053 -0.00062
Y11 -0.00013 -0.00027 0.00027
Y12 -0.00007 0.00034 -0.00026
Y13 -0.00037 -0.00015 0.00018
Y14 0.00029 0.00009 0.00278
Y15 -0.00044 0.00051 0.00030
Y16 -0.00069 -0.00015 0.00090
Y17 0.00029 -0.00062 0.00100
Y18 -0.00021 0.00151 -0.00134
Y19 -0.00075 -0.00036 0.00017
Y20 -0.00014 -0.00066 0.00034
Y21 -0.00017 -0.00010 0.00005
Y22 -0.00022 -0.00109 -0.00182
Y23 0.00030 -0.00011 0.00037
Y24 -0.00054 0.00032 0.00044
Sn1 0.00049 -0.00045 -0.00056
Sn2 -0.00042 -0.00034 -0.00038
Sn3 -0.00043 -0.00024 -0.00047
Sn4 0.00015 0.00091 0.00034
Sn5 0.00057 -0.00083 0.00034
Sn6 -0.00026 0.00014 -0.00008
Sn7 -0.00056 0.00024 0.00004
Sn8 0.00058 0.00102 -0.00053

Zn1 moved by -0.01370 0.00610 -0.00001; energy -147559.110828
Zn1 0.01213 -0.03559 -0.00017
Zn2 -0.00100 0.00020 -0.00234
Y1 0.00061 0.00104 -0.00091
Y2 -0.00073 -0.00110 0.00581
Y3 0.00057 0.00099 0.00003
Y4 0.00171 -0.00125 -0.00037
Y5 -0.00136 0.00021 -0.00084
Y6 0.00072 0.00019 -0.00158
Y7 0.00514 0.00105 0.00108
Y8 0.00142 0.00084 0.00161
Y9 -0.00086 0.00043 -0.00024
Y10 -0.00003 0.00037 -0.00040
Y11 -0.00862 0.00095 0.00650
Y12 -0.00209 0.02043 -0.00741
Y13 -0.00221 -0.00080 -0.00172
Y14 -0.00174 0.00072 0.00043
Y15 -0.00149 0.00031 0.00118
Y16 -0.00206 -0.00041 0.00008
Y17 0.00342 -0.00119 -0.00084
Y18 -0.00014 0.00205 -0.00206
Y19 0.00277 0.01113 0.00551
Y20 -0.00265 -0.00129 -0.00131
Y21 0.00121 0.00045 -0.00040
Y22 -0.00013 -0.00112 -0.00155
Y23 -0.00104 0.00021 0.00094
Y24 -0.00143 -0.00040 -0.00026
Sn1 -0.00026 0.00106 0.00096
Sn2 -0.00079 -0.00129 -0.00071
Sn3 -0.00072 -0.00041 -0.00046
Sn4 -0.00047 0.00177 -0.00050
Sn5 0.00066 -0.00136 0.00034
Sn6 -0.00040 0.00050 0.00005
Sn7 -0.00082 0.00110 -0.00026
Sn8 0.00068 0.00020 -0.00021

Zn1 moved by 0.01370 -0.00610 0.00001; energy -147559.110883
Zn1 -0.01180 0.03573 0.00085
Zn2 0.00071 0.00001 -0.00197
Y1 -0.00017 -0.00154 -0.00028
Y2 0.00201 -0.00005 -0.00348
Y3 -0.00015 0.00087 -0.00027
Y4 -0.00117 -0.00112 -0.00046
Y5 -0.00074 0.00026 0.00067
Y6 0.00006 -0.00071 -0.00127
Y7 -0.00346 -0.00073 -0.00052
Y8 0.00307 0.00039 0.00156
Y9 -0.00136 -0.00024 -0.00002
Y10 0.00096 0.00068 -0.00084
Y11 0.00774 -0.00149 -0.00559
Y12 0.00178 -0.02008 0.00700
Y13 0.00143 0.00050 0.00205
Y14 0.00231 -0.00055 0.00508
Y15 0.00062 0.00071 -0.00061
Y16 0.00069 0.00010 0.00172
Y17 -0.00281 -0.00004 0.00285
Y18 -0.00028 0.00098 -0.00062
Y19 -0.00416 -0.01192 -0.00519
Y20 0.00232 -0.00014 0.00195
Y21 -0.00150 -0.00063 0.00048
Y22 -0.00031 -0.00105 -0.00210
Y23 0.00168 -0.00043 -0.00018
Y24 0.00020 0.00117 0.00104
Sn1 0.00124 -0.00196 -0.00207
Sn2 -0.00006 0.00060 -0.00005
Sn3 -0.00014 -0.00006 -0.00048
Sn4 0.00077 0.00003 0.00118
Sn5 0.00047 -0.00030 0.00033
Sn6 -0.00012 -0.00022 -0.00021
Sn7 -0.00030 -0.00062 0.00033
Sn8 0.00048 0.00185 -0.00086

Zn1 moved by -0.00003 0.00607 -0.01372; energy -147559.110569
Zn1 -0.00080 -0.03509 0.06639
Zn2 -0.00055 0.00020 -0.00102
Y1 0.00104 0.00103 0.00087
Y2 0.00396 -0.00117 -0.04083
Y3 -0.00064 0.00085 0.00006
Y4 0.00050 -0.00111 -0.00032
Y5 -0.00194 0.00020 -0.00085
Y6 0.00091 0.00019 -0.00151
Y7 0.00287 0.00106 0.00015
Y8 0.00252 0.00083 0.00075
Y9 -0.00192 0.00044 -0.00004
Y10 0.00132 0.00037 -0.00103
Y11 0.00205 0.00094 -0.00224
Y12 -0.00463 0.02826 -0.01089
Y13 -0.00031 -0.00078 0.00058
Y14 -0.00028 0.00075 -0.00146
Y15 -0.00034 0.00030 0.00036
Y16 -0.00130 -0.00040 0.00116
Y17 -0.00041 0.00041 0.00079
Y18 -0.00002 0.00320 -0.00325
Y19 -0.00003 0.00284 0.00200
Y20 -0.00112 -0.00139 -0.00161
Y21 -0.00266 -0.00115 0.00126
Y22 -0.00001 -0.00228 -0.00272
Y23 0.00112 0.00020 -0.00054
Y24 0.00009 -0.00026 -0.00059
Sn1 0.00080 -0.00075 -0.00123
Sn2 -0.00045 -0.00019 -0.00021
Sn3 -0.00041 -0.00021 -0.00079
Sn4 -0.00082 0.00126 -0.00082
Sn5 0.00030 -0.00086 0.00002
Sn6 -0.00008 0.00029 -0.00030
Sn7 -0.00048 0.00001 0.00025
Sn8 0.00174 0.00199 -0.00238

Zn1 moved by 0.00003 -0.00607 0.01372; energy -147559.110411
Zn1 0.00022 0.03587 -0.06416
Zn2 0.00028 0.00001 -0.00328
Y1 -0.00058 -0.00152 -0.00205
Y2 -0.00245 -0.00015 0.04120
Y3 0.00105 0.00102 -0.00030
Y4 0.00002 -0.00125 -0.00051
Y5 -0.00018 0.00026 0.00071
Y6 -0.00012 -0.00071 -0.00133
Y7 -0.00120 -0.00074 0.00044
Y8 0.00192 0.00039 0.00241
Y9 -0.00030 -0.00025 -0.00023
Y10 -0.00040 0.00068 -0.00021
Y11 -0.00248 -0.00147 0.00280
Y12 0.00461 -0.02847 0.01043
Y13 -0.00044 0.00050 -0.00022
Y14 0.00091 -0.00053 0.00755
Y15 -0.00054 0.00072 0.00023
Y16 -0.00008 0.00009 0.00064
Y17 0.00102 -0.00165 0.00120
Y18 -0.00039 -0.00020 0.00056
Y19 -0.00149 -0.00367 -0.00167
Y20 0.00083 0.00004 0.00233
Y21 0.00234 0.00098 -0.00118
Y22 -0.00043 0.00012 -0.00092
Y23 -0.00051 -0.00043 0.00127
Y24 -0.00128 0.00100 0.00142
Sn1 0.00018 -0.00015 0.00011
Sn2 -0.00039 -0.00049 -0.00055
Sn3 -0.00046 -0.00027 -0.00015
Sn4 0.00114 0.00054 0.00151
Sn5 0.00084 -0.00079 0.00066
Sn6 -0.00043 -0.00001 0.00013
Sn7 -0.00063 0.00047 -0.00016
Sn8 -0.00058 0.00005 0.00133

Zn2 moved by -0.01370 0.00610 -0.00001; energy -147559.110478
Zn1 -0.00107 -0.00005 0.00013
Zn2 0.06930 -0.03578 0.00525
Y1 -0.03933 -0.00102 -0.00754
Y2 0.00111 0.00099 0.00120
Y3 0.00055 0.00084 0.00102
Y4 0.00059 -0.00131 -0.00027
Y5 -0.00077 0.00053 0.00039
Y6 0.00067 -0.00038 -0.00189
Y7 0.00083 0.00047 0.00034
Y8 -0.00244 0.00151 -0.00708
Y9 -0.00119 0.00076 -0.00147
Y10 -0.00013 0.00062 -0.00052
Y11 0.00008 0.00014 -0.00061
Y12 -0.00225 0.00171 -0.00170
Y13 -0.00035 -0.00037 0.00023
Y14 -0.00034 -0.00008 0.00297
Y15 -0.00032 0.00006 -0.00074
Y16 -0.00767 0.00040 0.00266
Y17 0.00323 0.00455 -0.00016
Y18 0.00002 0.00107 -0.00080
Y19 -0.00355 -0.00238 0.00060
Y20 -0.00186 0.00144 0.00044
Y21 -0.00792 0.02727 0.00719
Y22 0.00081 -0.00123 0.00065
Y23 -0.00172 -0.00004 0.00139
Y24 -0.00109 -0.00106 0.00010
Sn1 0.00024 -0.00033 -0.00062
Sn2 -0.00256 0.00098 -0.00168
Sn3 -0.00067 -0.00049 -0.00010
Sn4 0.00034 0.00035 0.00033
Sn5 0.00064 -0.00035 0.00026
Sn6 -0.00151 0.00065 0.00102
Sn7 -0.00189 -0.00055 -0.00059
Sn8 0.00023 0.00108 -0.00040

Zn2 moved by 0.01370 -0.00610 0.00001; energy -147559.110446
Zn1 0.00064 -0.00024 0.00096
Zn2 -0.06851 0.03685 -0.00924
Y1 0.03816 0.00031 0.00589
Y2 0.00022 -0.00208 0.00091
Y3 -0.00015 0.00104 -0.00126
Y4 -0.00007 -0.00105 -0.00055
Y5 -0.00134 -0.00006 -0.00056
Y6 0.00012 -0.00014 -0.00094
Y7 0.00080 -0.00014 0.00019
Y8 0.00695 -0.00023 0.01061
Y9 -0.00101 -0.00057 0.00119
Y10 0.00104 0.00044 -0.00072
Y11 -0.00035 -0.00068 0.00115
Y12 0.00199 -0.00088 0.00133
Y13 -0.00038 0.00007 0.00012
Y14 0.00094 0.00025 0.00259
Y15 -0.00056 0.00097 0.00134
Y16 0.00695 -0.00064 -0.00102
Y17 -0.00262 -0.00589 0.00216
Y18 -0.00043 0.00195 -0.00189
Y19 0.00204 0.00163 -0.00020
Y20 0.00156 -0.00279 0.00027
Y21 0.00753 -0.02826 -0.00732
Y22 -0.00126 -0.00095 -0.00431
Y23 0.00234 -0.00019 -0.00064
Y24 0.00000 0.00173 0.00078
Sn1 0.00073 -0.00056 -0.00051
Sn2 0.00173 -0.00166 0.00091
Sn3 -0.00020 0.00003 -0.00084
Sn4 -0.00003 0.00147 0.00034
Sn5 0.00050 -0.00131 0.00041
Sn6 0.00100 -0.00040 -0.00119
Sn7 0.00079 0.00103 0.00067
Sn8 0.00093 0.00097 -0.00066

Zn2 moved by -0.00003 0.00607 -0.01372; energy -147559.110571
Zn1 -0.00040 -0.00006 0.00167
Zn2 0.00690 -0.03638 0.02530
Y1 -0.01055 -0.00091 -0.00280
Y2 0.00132 0.00096 0.00244
Y3 0.00059 0.00068 0.00173
Y4 0.00063 -0.00116 0.00044
Y5 -0.00072 0.00054 -0.00050
Y6 0.00045 -0.00038 -0.00145
Y7 -0.00019 0.00048 0.00076
Y8 -0.01192 0.00150 -0.01847
Y9 -0.00204 0.00076 0.00478
Y10 0.00126 0.00062 -0.00023
Y11 0.00001 0.00013 0.00043
Y12 0.00195 -0.00143 -0.00366
Y13 0.00059 -0.00037 -0.00128
Y14 -0.00051 -0.00007 0.00213
Y15 0.00070 0.00006 -0.00199
Y16 0.00341 0.00037 -0.00201
Y17 0.00881 0.02616 -0.00500
Y18 0.00007 0.00194 -0.00025
Y19 0.00054 0.00063 -0.00124
Y20 -0.00050 -0.00072 0.00033
Y21 -0.00239 0.00632 0.00238
Y22 0.00085 -0.00209 0.00119
Y23 0.00130 -0.00002 0.00060
Y24 0.00026 0.00109 -0.00001
Sn1 0.00057 -0.00059 -0.00067
Sn2 -0.00186 0.00136 -0.00120
Sn3 0.00056 0.00066 -0.00142
Sn4 0.00047 -0.00004 -0.00052
Sn5 0.00078 0.00004 -0.00059
Sn6 -0.00029 -0.00048 -0.00030
Sn7 -0.00121 -0.00093 -0.00012
Sn8 0.00057 0.00132 -0.00047

Zn2 moved by 0.00003 -0.00607 0.01372; energy -147559.110914
Zn1 -0.00003 -0.00026 -0.00059
Zn2 -0.00789 0.03591 -0.03113
Y1 0.01104 0.00041 0.00163
Y2 0.00002 -0.00208 -0.00026
Y3 -0.00019 0.00119 -0.00195
Y4 -0.00010 -0.00121 -0.00126
Y5 -0.00138 -0.00007 0.00035
Y6 0.00033 -0.00014 -0.00138
Y7 0.00180 -0.00013 -0.00023
Y8 0.01708 -0.00021 0.02277
Y9 -0.00019 -0.00055 -0.00501
Y10 -0.00034 0.00043 -0.00102
Y11 -0.00028 -0.00066 0.00009
Y12 -0.00214 0.00216 0.00322
Y13 -0.00132 0.00007 0.00159
Y14 0.00110 0.00025 0.00342
Y15 -0.00156 0.00096 0.00254
Y16 -0.00479 -0.00066 0.00381
Y17 -0.00800 -0.02683 0.00710
Y18 -0.00049 0.00112 -0.00244
Y19 -0.00225 -0.00154 0.00182
Y20 0.00023 -0.00062 0.00037
Y21 0.00203 -0.00634 -0.00229
Y22 -0.00128 -0.00013 -0.00483
Y23 -0.00071 -0.00020 0.00012
Y24 -0.00132 -0.00043 0.00090
Sn1 0.00039 -0.00032 -0.00044
Sn2 0.00102 -0.00203 0.00043
Sn3 -0.00142 -0.00113 0.00048
Sn4 -0.00017 0.00186 0.00120
Sn5 0.00036 -0.00170 0.00129
Sn6 -0.00023 0.00076 0.00014
Sn7 0.00008 0.00140 0.00018
Sn8 0.00059 0.00072 -0.00059

Y1 moved by -0.01370 0.00610 -0.00001; energy -147559.110409
Zn1 0.00019 0.00115 0.00134
Zn2 -0.03809 -0.00048 -0.01260
Y1 0.07519 -0.02421 0.00270
Y2 0.00084 -0.00544 0.00108
Y3 0.00048 0.00077 -0.00015
Y4 0.00060 -0.00127 0.00006
Y5 -0.00218 0.00002 -0.00027
Y6 -0.00408 0.00110 -0.00303
Y7 -0.00024 0.00022 0.00047
Y8 0.00170 0.00031 0.00401
Y9 -0.00054 0.00015 -0.00142
Y10 0.00019 0.00091 0.00023
Y11 0.00006 -0.00109 0.00004
Y12 -0.00066 -0.00227 -0.00070
Y13 -0.00115 -0.00034 -0.00100
Y14 0.00013 0.00004 0.00298
Y15 -0.00269 0.00069 -0.00071
Y16 -0.00175 -0.00128 -0.00015
Y17 0.00118 -0.00019 0.00090
Y18 -0.00423 0.00877 0.01133
Y19 -0.00467 0.00699 -0.01138
Y20 -0.01300 0.01686 -0.00047
Y21 0.00047 -0.00016 0.00074
Y22 -0.00169 -0.00294 0.00044
Y23 -0.00455 0.00191 0.00382
Y24 -0.00056 0.00019 0.00110
Sn1 0.00135 -0.00039 -0.00013
Sn2 -0.00135 0.00069 0.00039
Sn3 -0.00093 -0.00136 -0.00079
Sn4 0.00015 0.00109 0.00099
Sn5 0.00071 -0.00070 0.00045
Sn6 -0.00103 0.00072 -0.00071
Sn7 -0.00116 -0.00165 0.00025
Sn8 0.00130 0.00120 0.00023

Y1 moved by 0.01370 -0.00610 0.00001; energy -147559.110508
Zn1 -0.00059 -0.00143 -0.00028
Zn2 0.03940 0.00085 0.00879
Y1 -0.07557 0.02332 -0.00421
Y2 0.00040 0.00436 0.00097
Y3 -0.00006 0.00109 -0.00008
Y4 -0.00006 -0.00109 -0.00088
Y5 0.00010 0.00044 0.00013
Y6 0.00476 -0.00160 0.00001
Y7 0.00189 0.00009 0.00009
Y8 0.00277 0.00092 -0.00079
Y9 -0.00168 0.00004 0.00118
Y10 0.00074 0.00013 -0.00151
Y11 -0.00032 0.00055 0.00048
Y12 0.00050 0.00288 0.00008
Y13 0.00040 0.00005 0.00137
Y14 0.00044 0.00011 0.00260
Y15 0.00147 0.00033 0.00128
Y16 0.00044 0.00095 0.00192
Y17 -0.00059 -0.00104 0.00112
Y18 0.00380 -0.00582 -0.01419
Y19 0.00313 -0.00769 0.01188
Y20 0.01240 -0.01776 0.00112
Y21 -0.00077 -0.00010 -0.00064
Y22 0.00123 0.00076 -0.00397
Y23 0.00504 -0.00213 -0.00289
Y24 -0.00056 0.00046 -0.00021
Sn1 -0.00039 -0.00051 -0.00101
Sn2 0.00054 -0.00137 -0.00117
Sn3 0.00010 0.00090 -0.00015
Sn4 0.00015 0.00073 -0.00032
Sn5 0.00043 -0.00095 0.00023
Sn6 0.00054 -0.00047 0.00055
Sn7 0.00006 0.00213 -0.00019
Sn8 -0.00014 0.00087 -0.00129

Y1 moved by -0.00003 0.00607 -0.01372; energy -147559.110489
Zn1 -0.00052 0.00114 0.00202
Zn2 -0.00704 -0.00053 -0.00439
Y1 0.00384 -0.02390 0.06121
Y2 0.00098 -0.00546 0.00068
Y3 0.00010 0.00106 0.00056
Y4 0.00025 -0.00156 0.00076
Y5 -0.00274 0.00002 -0.00037
Y6 -0.00354 0.00109 -0.00186
Y7 0.00052 0.00024 0.00005
Y8 0.00188 0.00031 0.00194
Y9 -0.00133 0.00017 0.00118
Y10 0.00163 0.00090 -0.00072
Y11 0.00071 -0.00107 0.00120
Y12 -0.00338 -0.00977 -0.00725
Y13 0.00056 -0.00037 0.00218
Y14 0.00077 0.00006 0.00396
Y15 -0.00040 0.00070 -0.00097
Y16 0.00074 -0.00127 -0.00166
Y17 0.00102 0.00002 0.00029
Y18 0.00325 -0.00641 -0.01094
Y19 -0.00720 0.01436 -0.01779
Y20 -0.00585 0.00802 -0.00051
Y21 0.00033 -0.00036 0.00014
Y22 0.00589 0.01238 -0.02212
Y23 0.00218 0.00188 -0.00136
Y24 0.00640 0.00874 0.00098
Sn1 0.00071 0.00169 -0.00311
Sn2 0.00057 -0.00186 -0.00021
Sn3 -0.00104 -0.00174 -0.00052
Sn4 -0.00009 0.00139 0.00035
Sn5 0.00048 -0.00099 -0.00018
Sn6 -0.00113 0.00110 -0.00044
Sn7 0.00079 0.00092 -0.00034
Sn8 0.00066 -0.00089 -0.00274

Y1 moved by 0.00003 -0.00607 0.01372; energy -147559.110623
Zn1 0.00011 -0.00141 -0.00091
Zn2 0.00658 0.00078 0.00005
Y1 -0.00337 0.02342 -0.06222
Y2 0.00032 0.00429 0.00143
Y3 0.00031 0.00080 -0.00080
Y4 0.00032 -0.00080 -0.00158
Y5 0.00065 0.00044 0.00026
Y6 0.00413 -0.00158 -0.00125
Y7 0.00109 0.00010 0.00046
Y8 0.00259 0.00092 0.00121
Y9 -0.00094 0.00003 -0.00142
Y10 -0.00070 0.00016 -0.00052
Y11 -0.00093 0.00057 -0.00070
Y12 0.00324 0.01053 0.00673
Y13 -0.00134 0.00004 -0.00193
Y14 -0.00022 0.00016 0.00168
Y15 -0.00038 0.00033 0.00156
Y16 -0.00209 0.00096 0.00345
Y17 -0.00045 -0.00125 0.00173
Y18 -0.00362 0.00933 0.00816
Y19 0.00598 -0.01541 0.01859
Y20 0.00549 -0.00934 0.00122
Y21 -0.00066 0.00010 -0.00002
Y22 -0.00607 -0.01421 0.01795
Y23 -0.00176 -0.00213 0.00244
Y24 -0.00756 -0.00812 -0.00015
Sn1 0.00025 -0.00259 0.00198
Sn2 -0.00141 0.00118 -0.00054
Sn3 0.00019 0.00126 -0.00041
Sn4 0.00038 0.00043 0.00033
Sn5 0.00064 -0.00066 0.00086
Sn6 0.00062 -0.00083 0.00029
Sn7 -0.00189 -0.00044 0.00041
Sn8 0.00050 0.00294 0.00168

Y2 moved by -0.01370 0.00610 -0.00001; energy -147559.110596
Zn1 -0.00156 -0.00066 0.00361
Zn2 0.00030 0.00165 -0.00154
Y1 0.00043 -0.00519 -0.00027
Y2 0.06685 -0.02677 -0.00354
Y3 0.00144 0.00060 -0.00070
Y4 0.00083 -0.00110 -0.00070
Y5 -0.00418 0.00199 -0.00425
Y6 0.00068 -0.00042 -0.00254
Y7 0.00148 -0.00012 -0.00054
Y8 0.00178 0.00066 -0.00017
Y9 -0.00047 -0.00057 -0.00001
Y10 -0.00281 0.00250 0.00314
Y11 0.00040 -0.00085 0.00004
Y12 0.00060 -0.00033 -0.00062
Y13 -0.00120 -0.00002 0.00030
Y14 -0.00229 -0.00146 0.00235
Y15 0.00057 0.00065 0.00090
Y16 0.00024 -0.00011 0.00119
Y17 -0.01615 0.01262 -0.00440
Y18 -0.00115 0.01194 -0.00684
Y19 -0.00079 -0.00056 -0.00091
Y20 -0.00952 -0.00900 0.00435
Y21 -0.00852 -0.00816 -0.00254
Y22 -0.00201 0.00793 0.00436
Y23 -0.00008 0.00036 0.00081
Y24 -0.01940 0.01497 0.00809
Sn1 0.00070 -0.00160 -0.00074
Sn2 -0.00021 0.00001 -0.00023
Sn3 -0.00356 0.00184 -0.00038
Sn4 0.00044 -0.00049 0.00121
Sn5 0.00034 -0.00021 0.00154
Sn6 -0.00264 -0.00166 -0.00004
Sn7 -0.00074 0.00038 0.00017
Sn8 0.00019 0.00116 -0.00113

Y2 moved by 0.01370 -0.00610 0.00001; energy -147559.110428
Zn1 0.00115 0.00034 -0.00277
Zn2 -0.00059 -0.00141 -0.00284
Y1 0.00000 0.00464 -0.00093
Y2 -0.06550 0.02569 0.00564
Y3 -0.00103 0.00126 0.00049
Y4 -0.00031 -0.00126 -0.00014
Y5 0.00175 -0.00151 0.00390
Y6 0.00013 -0.00011 -0.00025
Y7 0.00015 0.00046 0.00107
Y8 0.00269 0.00056 0.00339
Y9 -0.00177 0.00080 -0.00023
Y10 0.00410 -0.00150 -0.00464
Y11 -0.00064 0.00031 0.00045
Y12 -0.00075 0.00095 0.00016
Y13 0.00047 -0.00028 0.00013
Y14 0.00289 0.00164 0.00321
Y15 -0.00153 0.00035 -0.00033
Y16 -0.00156 -0.00015 0.00057
Y17 0.01720 -0.01417 0.00669
Y18 0.00075 -0.00887 0.00409
Y19 -0.00072 -0.00009 0.00131
Y20 0.00915 0.00759 -0.00359
Y21 0.00821 0.00803 0.00267
Y22 0.00155 -0.01018 -0.00812
Y23 0.00067 -0.00058 -0.00008
Y24 0.01786 -0.01400 -0.00687
Sn1 0.00028 0.00069 -0.00037
Sn2 -0.00064 -0.00069 -0.00054
Sn3 0.00268 -0.00231 -0.00057
Sn4 -0.00013 0.00231 -0.00053
Sn5 0.00078 -0.00145 -0.00086
Sn6 0.00210 0.00193 -0.00012
Sn7 -0.00037 0.00012 -0.00009
Sn8 0.00097 0.00088 0.00009

Y2 moved by -0.00003 0.00607 -0.01372; energy -147559.110520
Zn1 0.00433 -0.00058 -0.03961
Zn2 0.00000 0.00162 -0.00083
Y1 0.00027 -0.00509 -0.00100
Y2 -0.00373 -0.02691 0.08810
Y3 0.00039 0.00079 -0.00009
Y4 -0.00022 -0.00129 -0.00009
Y5 -0.00454 0.00198 -0.00528
Y6 0.00075 -0.00042 -0.00200
Y7 0.00226 -0.00013 0.00088
Y8 0.00196 0.00065 0.00055
Y9 -0.00124 -0.00058 -0.00074
Y10 0.00461 0.00251 -0.00686
Y11 -0.00286 -0.00085 -0.00023
Y12 0.00059 -0.00069 0.00076
Y13 -0.00021 -0.00004 -0.00611
Y14 0.00052 -0.00145 0.00184
Y15 -0.00124 0.00065 -0.00035
Y16 -0.00090 -0.00014 0.00072
Y17 -0.01139 0.00746 -0.00382
Y18 0.00066 0.02143 -0.01481
Y19 -0.00080 -0.00020 0.00048
Y20 0.01215 0.00791 -0.00425
Y21 -0.00375 -0.00291 -0.00186
Y22 -0.00017 -0.00144 -0.00354
Y23 0.00040 0.00035 -0.00019
Y24 0.00264 -0.00208 -0.00067
Sn1 0.00045 -0.00196 -0.00068
Sn2 -0.00050 -0.00047 -0.00027
Sn3 -0.00083 -0.00002 0.00021
Sn4 0.00073 0.00125 -0.00009
Sn5 0.00063 -0.00194 0.00027
Sn6 0.00010 0.00020 0.00053
Sn7 -0.00104 0.00085 0.00011
Sn8 -0.00004 0.00154 -0.00106

Y2 moved by 0.00003 -0.00607 0.01372; energy -147559.110206
Zn1 -0.00501 0.00044 0.04243
Zn2 -0.00029 -0.00143 -0.00353
Y1 0.00016 0.00467 -0.00024
Y2 0.00523 0.02532 -0.08700
Y3 0.00003 0.00106 -0.00014
Y4 0.00075 -0.00107 -0.00074
Y5 0.00229 -0.00152 0.00504
Y6 0.00005 -0.00011 -0.00081
Y7 -0.00066 0.00046 -0.00033
Y8 0.00253 0.00056 0.00267
Y9 -0.00099 0.00078 0.00049
Y10 -0.00352 -0.00146 0.00550
Y11 0.00263 0.00032 0.00076
Y12 -0.00072 0.00136 -0.00123
Y13 -0.00055 -0.00028 0.00600
Y14 0.00007 0.00161 0.00382
Y15 0.00037 0.00036 0.00093
Y16 -0.00048 -0.00017 0.00107
Y17 0.01223 -0.00869 0.00585
Y18 -0.00108 -0.01789 0.01180
Y19 -0.00072 -0.00050 -0.00008
Y20 -0.01261 -0.00925 0.00495
Y21 0.00331 0.00266 0.00197
Y22 -0.00028 -0.00082 -0.00021
Y23 0.00017 -0.00060 0.00096
Y24 -0.00362 0.00271 0.00157
Sn1 0.00052 0.00107 -0.00040
Sn2 -0.00034 -0.00020 -0.00049
Sn3 -0.00007 -0.00045 -0.00115
Sn4 -0.00043 0.00056 0.00081
Sn5 0.00051 0.00029 0.00044
Sn6 -0.00063 0.00008 -0.00069
Sn7 -0.00006 -0.00036 -0.00004
Sn8 0.00121 0.00050 0.00004

Y3 moved by 0.00000 -0.01500 0.00000; energy -147559.110686
Zn1 -0.00015 -0.00014 0.00044
Zn2 -0.00012 0.00039 -0.00230
Y1 0.00020 0.00007 -0.00030
Y2 0.00042 -0.00027 0.00104
Y3 0.00081 0.04807 -0.00144
Y4 0.00009 0.00770 -0.00020
Y5 0.00437 -0.00552 0.00512
Y6 -0.00438 -0.00567 -0.00682
Y7 -0.00427 -0.00508 -0.00468
Y8 0.00807 -0.00548 0.00688
Y9 -0.00633 -0.00576 0.00492
Y10 0.00559 -0.00450 -0.00496
Y11 -0.00474 -0.00539 0.00532
Y12 -0.00002 0.00021 -0.00029
Y13 0.00062 -0.00167 0.00034
Y14 -0.00110 -0.00167 0.00272
Y15 -0.00058 -0.00100 -0.00094
Y16 -0.00055 -0.00193 0.00249
Y17 0.00019 -0.00073 0.00084
Y18 -0.00029 0.00150 -0.00152
Y19 -0.00048 -0.00049 0.00033
Y20 -0.00044 -0.00067 0.00044
Y21 -0.00055 -0.00038 -0.00012
Y22 -0.00020 -0.00131 -0.00184
Y23 0.00519 -0.00546 -0.00479
Y24 -0.00062 0.00024 0.00042
Sn1 0.00033 -0.00268 -0.00046
Sn2 -0.00068 0.00058 -0.00099
Sn3 -0.00051 0.00049 -0.00016
Sn4 -0.00004 -0.00129 0.00021
Sn5 0.00006 -0.00026 0.00047
Sn6 -0.00026 -0.00210 0.00005
Sn7 -0.00051 -0.00228 0.00003
Sn8 0.00088 0.00249 -0.00024

Y3 moved by 0.00000 0.01500 0.00000; energy -147559.110692
Zn1 -0.00030 -0.00016 0.00061
Zn2 -0.00016 -0.00018 -0.00198
Y1 0.00027 -0.00057 -0.00088
Y2 0.00087 -0.00087 0.00107
Y3 -0.00033 -0.04623 0.00121
Y4 0.00043 -0.01001 -0.00063
Y5 -0.00637 0.00594 -0.00516
Y6 0.00528 0.00519 0.00408
Y7 0.00580 0.00539 0.00512
Y8 -0.00373 0.00673 -0.00383
Y9 0.00399 0.00592 -0.00508
Y10 -0.00475 0.00559 0.00383
Y11 0.00458 0.00488 -0.00490
Y12 -0.00011 0.00044 -0.00021
Y13 -0.00137 0.00137 0.00001
Y14 0.00168 0.00185 0.00285
Y15 -0.00030 0.00201 0.00154
Y16 -0.00084 0.00163 -0.00070
Y17 0.00041 -0.00049 0.00117
Y18 -0.00010 0.00154 -0.00118
Y19 -0.00102 -0.00020 0.00002
Y20 0.00014 -0.00063 0.00023
Y21 0.00021 0.00016 0.00022
Y22 -0.00026 -0.00090 -0.00182
Y23 -0.00448 0.00520 0.00543
Y24 -0.00048 0.00039 0.00048
Sn1 0.00064 0.00178 -0.00066
Sn2 -0.00016 -0.00124 0.00044
Sn3 -0.00036 -0.00096 -0.00098
Sn4 0.00035 0.00311 0.00047
Sn5 0.00129 -0.00139 0.00021
Sn6 -0.00026 0.00237 -0.00022
Sn7 -0.00060 0.00275 0.00005
Sn8 0.00004 -0.00043 -0.00082

Y3 moved by -0.01370 0.00610 -0.00001; energy -147559.110269
Zn1 0.00065 0.00105 0.00026
Zn2 0.00019 -0.00003 -0.00170
Y1 0.00055 -0.00032 -0.00078
Y2 0.00164 -0.00143 0.00090
Y3 0.10646 -0.01774 0.00144
Y4 -0.00215 -0.00462 -0.00048
Y5 -0.00600 0.00765 -0.00653
Y6 -0.00012 -0.00345 -0.00379
Y7 0.00042 -0.00346 -0.00212
Y8 -0.00425 0.00938 -0.00567
Y9 -0.00173 -0.00376 0.00224
Y10 -0.00468 0.00757 0.00546
Y11 -0.00101 -0.00375 0.00267
Y12 0.00006 -0.00037 0.00082
Y13 -0.00439 0.00196 0.00021
Y14 -0.00438 -0.00185 0.00280
Y15 -0.00110 0.00100 0.00060
Y16 -0.00061 0.00050 0.00041
Y17 -0.00021 -0.00028 0.00201
Y18 0.00011 0.00315 -0.00253
Y19 -0.00141 -0.00108 -0.00125
Y20 -0.00001 -0.00066 0.00075
Y21 -0.00023 0.00000 -0.00059
Y22 -0.00027 0.00000 -0.00059
Y23 -0.00390 0.00721 0.00689
Y24 -0.00104 0.00082 0.00011
Sn1 -0.00091 0.00026 -0.00065
Sn2 -0.00022 -0.00076 -0.00027
Sn3 -0.00063 -0.00050 -0.00027
Sn4 -0.00121 0.00170 0.00032
Sn5 -0.03474 -0.00121 0.00048
Sn6 0.00001 0.00103 -0.00018
Sn7 -0.00028 0.00100 0.00000
Sn8 -0.03462 0.00101 -0.00094

Y3 moved by 0.01370 -0.00610 0.00001; energy -147559.110247
Zn1 -0.00109 -0.00135 0.00081
Zn2 -0.00048 0.00025 -0.00259
Y1 -0.00007 -0.00019 -0.00039
Y2 -0.00035 0.00030 0.00119
Y3 -0.10623 0.01959 -0.00165
Y4 0.00267 0.00226 -0.00035
Y5 0.00397 -0.00730 0.00652
Y6 0.00083 0.00289 0.00092
Y7 0.00130 0.00385 0.00271
Y8 0.00863 -0.00801 0.00867
Y9 -0.00040 0.00402 -0.00256
Y10 0.00552 -0.00640 -0.00654
Y11 0.00067 0.00316 -0.00209
Y12 -0.00017 0.00102 -0.00132
Y13 0.00365 -0.00227 0.00014
Y14 0.00497 0.00203 0.00276
Y15 0.00020 0.00003 0.00000
Y16 -0.00076 -0.00081 0.00138
Y17 0.00082 -0.00094 -0.00004
Y18 -0.00051 -0.00011 -0.00017
Y19 -0.00012 0.00040 0.00161
Y20 -0.00028 -0.00066 -0.00004
Y21 -0.00010 -0.00021 0.00073
Y22 -0.00018 -0.00220 -0.00308
Y23 0.00457 -0.00758 -0.00628
Y24 -0.00004 -0.00016 0.00075
Sn1 0.00185 -0.00118 -0.00046
Sn2 -0.00061 0.00008 -0.00037
Sn3 -0.00024 0.00003 -0.00077
Sn4 0.00155 0.00015 0.00035
Sn5 0.03401 -0.00062 0.00018
Sn6 -0.00054 -0.00075 0.00000
Sn7 -0.00083 -0.00052 0.00010
Sn8 0.03780 0.00119 -0.00012

Y3 moved by -0.00003 0.00607 -0.01372; energy -147559.110344
Zn1 -0.00015 -0.00026 0.00069
Zn2 0.00051 -0.00112 -0.00074
Y1 0.00045 0.00017 0.00021
Y2 0.00030 -0.00034 0.00124
Y3 0.00121 -0.01935 0.10001
Y4 0.00034 -0.00495 -0.00289
Y5 -0.00786 0.00832 -0.00456
Y6 -0.00238 -0.00354 -0.00242
Y7 -0.00165 -0.00359 -0.00071
Y8 -0.00510 0.00900 -0.00413
Y9 0.00555 0.00873 -0.00500
Y10 0.00321 -0.00271 -0.00164
Y11 0.00616 0.00726 -0.00452
Y12 0.00066 0.00025 -0.00066
Y13 -0.00098 0.00062 -0.00029
Y14 0.00094 0.00080 0.00285
Y15 0.00004 -0.00053 -0.00318
Y16 -0.00129 0.00276 -0.00449
Y17 0.00110 0.00051 0.00051
Y18 -0.00054 0.00122 -0.00155
Y19 -0.00162 -0.00036 -0.00022
Y20 0.00117 -0.00165 0.00025
Y21 -0.00062 0.00002 0.00009
Y22 0.00034 -0.00096 -0.00190
Y23 0.00230 -0.00265 0.00012
Y24 -0.00205 -0.00102 0.00032
Sn1 0.00061 0.00036 -0.00044
Sn2 -0.00042 -0.00078 -0.03405
Sn3 -0.00044 -0.00021 -0.03093
Sn4 0.00018 0.00203 0.00074
Sn5 0.00001 -0.00097 0.00082
Sn6 -0.00019 0.00104 -0.00164
Sn7 -0.00045 0.00152 -0.00134
Sn8 0.00069 0.00037 -0.00056

Y3 moved by 0.00003 -0.00607 0.01372; energy -147559.110249
Zn1 -0.00030 -0.00003 0.00036
Zn2 -0.00077 0.00134 -0.00356
Y1 0.00001 -0.00067 -0.00140
Y2 0.00099 -0.00079 0.00087
Y3 -0.00076 0.02125 -0.10017
Y4 0.00019 0.00260 0.00206
Y5 0.00591 -0.00800 0.00446
Y6 0.00315 0.00296 -0.00050
Y7 0.00332 0.00397 0.00134
Y8 0.00940 -0.00766 0.00721
Y9 -0.00794 -0.00867 0.00478
Y10 -0.00226 0.00373 0.00032
Y11 -0.00626 -0.00766 0.00496
Y12 -0.00082 0.00040 0.00016
Y13 0.00022 -0.00091 0.00061
Y14 -0.00036 -0.00063 0.00273
Y15 -0.00091 0.00154 0.00377
Y16 -0.00010 -0.00307 0.00631
Y17 -0.00049 -0.00172 0.00151
Y18 0.00011 0.00181 -0.00114
Y19 0.00015 -0.00035 0.00058
Y20 -0.00146 0.00033 0.00042
Y21 0.00030 -0.00024 0.00000
Y22 -0.00074 -0.00122 -0.00174
Y23 -0.00174 0.00249 0.00070
Y24 0.00096 0.00165 0.00060
Sn1 0.00034 -0.00126 -0.00068
Sn2 -0.00044 -0.00006 0.03148
Sn3 -0.00046 -0.00013 0.03177
Sn4 0.00014 -0.00021 -0.00007
Sn5 0.00125 -0.00069 -0.00014
Sn6 -0.00033 -0.00079 0.00144
Sn7 -0.00065 -0.00101 0.00145
Sn8 0.00035 0.00169 -0.00050

Y5 moved by -0.01370 0.00610 -0.00001; energy -147559.110546
Zn1 -0.00053 -0.00018 -0.00035
Zn2 0.00014 0.00041 -0.00182
Y1 -0.00091 -0.00047 -0.00229
Y2 -0.00216 0.00119 -0.00228
Y3 -0.00492 0.00824 -0.00752
Y4 -0.00025 -0.00376 -0.00253
Y5 0.05748 -0.02482 -0.01188
Y6 0.00082 -0.00143 -0.00154
Y7 0.00089 0.00071 0.00045
Y8 0.00168 0.00043 0.00167
Y9 -0.00555 -0.00054 -0.00111
Y10 -0.00428 0.00101 0.00018
Y11 -0.00052 -0.00004 0.00021
Y12 -0.00044 -0.00016 0.00012
Y13 -0.00982 -0.00163 0.00585
Y14 -0.00033 0.00129 0.00484
Y15 -0.00097 0.00193 0.00036
Y16 -0.00393 -0.00156 0.00618
Y17 -0.00010 -0.00006 0.00088
Y18 0.00092 0.00418 -0.00115
Y19 -0.00104 0.00052 0.00049
Y20 -0.00180 0.00054 -0.00290
Y21 -0.00072 -0.00068 0.00000
Y22 0.00058 -0.00433 -0.00248
Y23 0.00163 -0.00074 0.00060
Y24 0.00030 0.00094 0.00301
Sn1 -0.00468 0.00807 0.00637
Sn2 -0.00048 -0.00064 -0.00079
Sn3 -0.01275 0.01155 0.00549
Sn4 -0.00103 0.00039 0.00002
Sn5 0.00038 -0.00029 0.00043
Sn6 -0.00496 -0.00227 0.00209
Sn7 -0.00092 0.00061 -0.00120
Sn8 -0.00173 0.00161 0.00058

Y5 moved by 0.01370 -0.00610 0.00001; energy -147559.110592
Zn1 0.00009 -0.00012 0.00141
Zn2 -0.00043 -0.00019 -0.00247
Y1 0.00138 -0.00003 0.00110
Y2 0.00376 -0.00234 0.00454
Y3 0.00525 -0.00623 0.00708
Y4 0.00077 0.00138 0.00169
Y5 -0.05928 0.02485 0.01174
Y6 -0.00004 0.00089 -0.00132
Y7 0.00077 -0.00037 0.00014
Y8 0.00280 0.00078 0.00152
Y9 0.00315 0.00073 0.00085
Y10 0.00515 0.00007 -0.00142
Y11 0.00025 -0.00048 0.00033
Y12 0.00032 0.00081 -0.00063
Y13 0.00927 0.00138 -0.00571
Y14 0.00096 -0.00114 0.00070
Y15 0.00009 -0.00088 0.00023
Y16 0.00246 0.00122 -0.00429
Y17 0.00066 -0.00112 0.00113
Y18 -0.00132 -0.00115 -0.00152
Y19 -0.00047 -0.00121 -0.00013
Y20 0.00152 -0.00189 0.00360
Y21 0.00036 0.00046 0.00012
Y22 -0.00091 0.00212 -0.00114
Y23 -0.00103 0.00053 0.00009
Y24 -0.00135 -0.00032 -0.00218
Sn1 0.00574 -0.00922 -0.00776
Sn2 -0.00036 -0.00004 0.00004
Sn3 0.01126 -0.01132 -0.00604
Sn4 0.00135 0.00144 0.00064
Sn5 0.00075 -0.00136 0.00022
Sn6 0.00443 0.00253 -0.00224
Sn7 -0.00019 -0.00012 0.00127
Sn8 0.00286 0.00036 -0.00159

Y5 moved by -0.00003 0.00607 -0.01372; energy -147559.110567
Zn1 -0.00096 -0.00017 -0.00025
Zn2 0.00033 0.00040 -0.00258
Y1 0.00002 -0.00045 -0.00091
Y2 -0.00333 0.00119 -0.00407
Y3 -0.00663 0.00805 -0.00519
Y4 -0.00189 -0.00356 -0.00027
Y5 -0.01275 -0.02464 0.06234
Y6 -0.00150 -0.00142 -0.00091
Y7 0.00117 0.00071 0.00016
Y8 0.00229 0.00044 0.00120
Y9 -0.00068 -0.00054 0.00052
Y10 -0.00073 0.00100 -0.00077
Y11 -0.00028 -0.00004 -0.00163
Y12 0.00059 0.00094 -0.00056
Y13 0.00893 -0.00168 -0.00330
Y14 0.00063 0.00132 0.00204
Y15 0.00043 0.00189 -0.00026
Y16 0.00295 -0.00151 -0.00358
Y17 0.00093 -0.00127 0.00047
Y18 0.00111 0.00211 -0.00062
Y19 0.00000 -0.00058 -0.00019
Y20 -0.00308 0.00184 -0.00838
Y21 0.00029 0.00050 -0.00042
Y22 0.00072 -0.00224 -0.00196
Y23 -0.00060 -0.00075 -0.00369
Y24 -0.00104 -0.00041 -0.00261
Sn1 0.00173 -0.00219 -0.00383
Sn2 0.00022 -0.00012 -0.00064
Sn3 0.00024 0.00034 -0.00246
Sn4 -0.00134 0.00110 -0.00069
Sn5 0.00008 -0.00099 -0.00029
Sn6 0.00751 0.00838 -0.00561
Sn7 -0.00023 0.00009 -0.00103
Sn8 0.00489 0.01228 -0.01001

Y5 moved by 0.00003 -0.00607 0.01372; energy -147559.110521
Zn1 0.00055 -0.00011 0.00131
Zn2 -0.00063 -0.00019 -0.00171
Y1 0.00042 -0.00002 -0.00027
Y2 0.00483 -0.00232 0.00624
Y3 0.00682 -0.00601 0.00483
Y4 0.00242 0.00120 -0.00059
Y5 0.01066 0.02477 -0.06239
Y6 0.00229 0.00092 -0.00191
Y7 0.00049 -0.00037 0.00039
Y8 0.00219 0.00078 0.00197
Y9 -0.00159 0.00075 -0.00075
Y10 0.00162 0.00004 -0.00048
Y11 0.00004 -0.00048 0.00212
Y12 -0.00073 -0.00027 0.00001
Y13 -0.00957 0.00132 0.00366
Y14 -0.00003 -0.00110 0.00353
Y15 -0.00130 -0.00089 0.00085
Y16 -0.00452 0.00124 0.00550
Y17 -0.00036 0.00004 0.00154
Y18 -0.00154 0.00092 -0.00206
Y19 -0.00151 -0.00012 0.00054
Y20 0.00291 -0.00337 0.00947
Y21 -0.00066 -0.00073 0.00054
Y22 -0.00118 0.00006 -0.00165
Y23 0.00117 0.00051 0.00423
Y24 -0.00001 0.00114 0.00359
Sn1 -0.00074 0.00126 0.00270
Sn2 -0.00108 -0.00055 -0.00011
Sn3 -0.00105 -0.00091 0.00149
Sn4 0.00163 0.00072 0.00138
Sn5 0.00106 -0.00067 0.00096
Sn6 -0.00832 -0.00836 0.00553
Sn7 -0.00090 0.00040 0.00112
Sn8 -0.00342 -0.00962 0.00842

Y6 moved by -0.01370 0.00610 -0.00001; energy -147559.110536
Zn1 0.00010 0.00029 0.00103
Zn2 0.00013 -0.00002 -0.00208
Y1 -0.00415 0.00109 -0.00432
Y2 0.00091 -0.00072 0.00139
Y3 0.00015 -0.00126 -0.00241
Y4 -0.00463 0.00552 -0.00765
Y5 -0.00062 -0.00094 -0.00198
Y6 0.05778 -0.02326 -0.01416
Y7 0.00029 -0.00004 0.00021
Y8 0.00220 0.00123 0.00167
Y9 -0.00319 0.00063 -0.00030
Y10 -0.00265 -0.00028 -0.00133
Y11 0.00039 -0.00091 0.00086
Y12 -0.00038 0.00074 -0.00008
Y13 -0.00104 0.00131 0.00100
Y14 -0.00516 -0.00142 0.00722
Y15 -0.00321 -0.00085 0.00949
Y16 -0.00132 0.00101 0.00145
Y17 -0.00021 -0.00076 0.00151
Y18 -0.00931 0.00432 -0.00450
Y19 -0.00132 -0.00066 0.00047
Y20 0.00064 0.00009 0.00206
Y21 -0.00052 0.00059 0.00049
Y22 -0.00308 -0.00211 -0.00229
Y23 -0.00003 0.00044 -0.00048
Y24 -0.00045 -0.00078 0.00130
Sn1 -0.00158 0.00022 0.00005
Sn2 -0.00128 -0.00023 -0.00158
Sn3 -0.00354 -0.00198 0.00070
Sn4 -0.00010 0.00112 0.00096
Sn5 -0.00060 -0.00109 0.00063
Sn6 -0.00905 0.01036 0.00422
Sn7 -0.00101 0.00014 -0.00016
Sn8 -0.00415 0.00821 0.00663

Y6 moved by 0.01370 -0.00610 0.00001; energy -147559.110636
Zn1 -0.00055 -0.00059 0.00001
Zn2 -0.00041 0.00024 -0.00220
Y1 0.00470 -0.00157 0.00333
Y2 0.00036 -0.00041 0.00069
Y3 0.00023 0.00314 0.00218
Y4 0.00504 -0.00774 0.00661
Y5 -0.00147 0.00143 0.00181
Y6 -0.05692 0.02244 0.01140
Y7 0.00134 0.00037 0.00036
Y8 0.00226 0.00000 0.00151
Y9 0.00093 -0.00042 0.00005
Y10 0.00341 0.00132 0.00005
Y11 -0.00064 0.00039 -0.00041
Y12 0.00026 -0.00009 -0.00045
Y13 0.00029 -0.00162 -0.00064
Y14 0.00586 0.00163 -0.00185
Y15 0.00236 0.00181 -0.00880
Y16 -0.00009 -0.00128 0.00037
Y17 0.00079 -0.00047 0.00050
Y18 0.00930 -0.00154 0.00194
Y19 -0.00016 -0.00006 -0.00014
Y20 -0.00092 -0.00141 -0.00139
Y21 0.00014 -0.00077 -0.00039
Y22 0.00273 0.00003 -0.00131
Y23 0.00062 -0.00067 0.00120
Y24 -0.00061 0.00142 -0.00043
Sn1 0.00253 -0.00120 -0.00112
Sn2 0.00046 -0.00045 0.00083
Sn3 0.00267 0.00149 -0.00163
Sn4 0.00041 0.00072 -0.00031
Sn5 0.00176 -0.00057 0.00003
Sn6 0.00801 -0.00950 -0.00409
Sn7 -0.00011 0.00035 0.00025
Sn8 0.00539 -0.00640 -0.00795

Y6 moved by -0.00003 0.00607 -0.01372; energy -147559.110590
Zn1 -0.00037 0.00031 0.00044
Zn2 -0.00062 -0.00002 -0.00217
Y1 -0.00123 0.00108 -0.00078
Y2 -0.00051 -0.00073 0.00045
Y3 -0.00201 -0.00187 -0.00088
Y4 -0.00681 0.00606 -0.00604
Y5 -0.00117 -0.00093 0.00041
Y6 -0.01225 -0.02322 0.05253
Y7 0.00074 -0.00005 -0.00024
Y8 0.00210 0.00122 0.00124
Y9 -0.00139 0.00063 -0.00013
Y10 0.00102 -0.00027 0.00026
Y11 -0.00141 -0.00089 -0.00221
Y12 -0.00004 -0.00019 -0.00109
Y13 -0.00027 0.00134 -0.00052
Y14 0.00636 -0.00145 -0.00109
Y15 0.00643 -0.00079 -0.00897
Y16 0.00143 0.00098 0.00031
Y17 0.00036 -0.00037 0.00063
Y18 -0.00418 0.00290 -0.00286
Y19 -0.00097 0.00030 -0.00058
Y20 0.00003 0.00225 0.00098
Y21 0.00006 0.00018 -0.00038
Y22 0.00214 -0.00064 -0.00064
Y23 0.00087 0.00045 -0.00423
Y24 -0.00102 -0.00298 0.00027
Sn1 0.00540 0.00990 -0.01192
Sn2 -0.00060 -0.00093 -0.00137
Sn3 0.00575 0.00719 -0.00515
Sn4 -0.00016 0.00053 0.00040
Sn5 -0.00067 -0.00051 0.00008
Sn6 0.00067 0.00072 -0.00185
Sn7 -0.00032 0.00084 0.00004
Sn8 0.00264 -0.00103 -0.00494

Y6 moved by 0.00003 -0.00607 0.01372; energy -147559.110627
Zn1 -0.00007 -0.00059 0.00062
Zn2 0.00035 0.00024 -0.00210
Y1 0.00183 -0.00160 -0.00016
Y2 0.00179 -0.00040 0.00165
Y3 0.00239 0.00372 0.00064
Y4 0.00713 -0.00829 0.00512
Y5 -0.00096 0.00137 -0.00059
Y6 0.01311 0.02229 -0.05503
Y7 0.00091 0.00037 0.00080
Y8 0.00242 0.00002 0.00193
Y9 -0.00081 -0.00043 -0.00015
Y10 -0.00013 0.00133 -0.00150
Y11 0.00114 0.00035 0.00264
Y12 -0.00008 0.00084 0.00056
Y13 -0.00047 -0.00161 0.00087
Y14 -0.00569 0.00159 0.00656
Y15 -0.00752 0.00186 0.00974
Y16 -0.00284 -0.00130 0.00152
Y17 0.00024 -0.00083 0.00137
Y18 0.00378 0.00011 0.00019
Y19 -0.00053 -0.00097 0.00090
Y20 -0.00031 -0.00357 -0.00026
Y21 -0.00039 -0.00041 0.00050
Y22 -0.00265 -0.00160 -0.00297
Y23 -0.00028 -0.00064 0.00491
Y24 -0.00003 0.00359 0.00073
Sn1 -0.00407 -0.01013 0.01019
Sn2 -0.00025 0.00026 0.00064
Sn3 -0.00687 -0.00790 0.00428
Sn4 0.00047 0.00129 0.00027
Sn5 0.00180 -0.00115 0.00060
Sn6 -0.00115 -0.00050 0.00166
Sn7 -0.00081 -0.00035 0.00004
Sn8 -0.00145 0.00306 0.00385

Y7 moved by -0.01370 0.00610 -0.00001; energy -147559.110489
Zn1 0.00409 0.00076 0.00253
Zn2 -0.00011 0.00042 -0.00313
Y1 -0.00083 -0.00018 -0.00087
Y2 0.00131 -0.00086 0.00254
Y3 0.00027 -0.00154 -0.00202
Y4 -0.00477 0.00548 -0.00746
Y5 -0.00099 0.00078 0.00025
Y6 -0.00014 -0.00047 -0.00151
Y7 0.04883 -0.02461 -0.01851
Y8 0.00244 -0.00245 -0.00023
Y9 0.00008 -0.00050 0.00103
Y10 0.00027 0.00082 -0.00037
Y11 -0.00428 0.00035 0.00039
Y12 -0.00017 0.00079 0.00000
Y13 -0.00098 0.00062 0.00196
Y14 -0.00779 -0.00148 0.01170
Y15 -0.00361 -0.00070 0.00514
Y16 -0.00119 0.00122 0.00059
Y17 0.00236 -0.00227 0.00133
Y18 -0.00115 0.00248 -0.00165
Y19 0.00010 -0.00013 -0.00112
Y20 -0.00075 -0.00138 0.00116
Y21 -0.00105 0.00314 -0.00362
Y22 -0.00114 -0.00088 -0.00239
Y23 -0.00367 -0.00071 -0.00021
Y24 -0.00191 0.00117 0.00035
Sn1 0.00076 -0.00010 -0.00002
Sn2 -0.00492 -0.00372 0.00224
Sn3 -0.00094 -0.00014 -0.00193
Sn4 -0.00131 0.00280 0.00081
Sn5 -0.00495 0.00700 0.00796
Sn6 -0.00033 0.00003 -0.00083
Sn7 -0.01336 0.01341 0.00667
Sn8 -0.00017 0.00083 -0.00077

Y7 moved by 0.01370 -0.00610 0.00001; energy -147559.110787
Zn1 -0.00451 -0.00103 -0.00150
Zn2 -0.00015 -0.00020 -0.00115
Y1 0.00130 -0.00032 -0.00031
Y2 -0.00001 -0.00028 -0.00038
Y3 0.00009 0.00340 0.00176
Y4 0.00535 -0.00799 0.00682
Y5 -0.00111 -0.00032 -0.00044
Y6 0.00092 -0.00004 -0.00133
Y7 -0.04792 0.02552 0.01892
Y8 0.00202 0.00364 0.00343
Y9 -0.00232 0.00068 -0.00122
Y10 0.00064 0.00024 -0.00086
Y11 0.00403 -0.00093 0.00014
Y12 0.00002 -0.00014 -0.00053
Y13 0.00023 -0.00091 -0.00158
Y14 0.00827 0.00160 -0.00594
Y15 0.00281 0.00177 -0.00463
Y16 -0.00019 -0.00156 0.00119
Y17 -0.00179 0.00108 0.00076
Y18 0.00073 0.00060 -0.00104
Y19 -0.00169 -0.00050 0.00139
Y20 0.00046 0.00006 -0.00049
Y21 0.00070 -0.00334 0.00375
Y22 0.00070 -0.00132 -0.00126
Y23 0.00443 0.00049 0.00092
Y24 0.00085 -0.00055 0.00051
Sn1 0.00020 -0.00081 -0.00109
Sn2 0.00411 0.00307 -0.00302
Sn3 0.00006 -0.00035 0.00100
Sn4 0.00168 -0.00091 -0.00019
Sn5 0.00603 -0.00839 -0.00699
Sn6 -0.00018 0.00026 0.00065
Sn7 0.01294 -0.01374 -0.00702
Sn8 0.00131 0.00122 -0.00029

Y7 moved by -0.00003 0.00607 -0.01372; energy -147559.110590
Zn1 0.00059 0.00076 0.00037
Zn2 -0.00006 0.00042 -0.00166
Y1 0.00041 -0.00018 -0.00080
Y2 -0.00018 -0.00087 0.00168
Y3 -0.00167 -0.00145 -0.00052
Y4 -0.00663 0.00536 -0.00598
Y5 -0.00091 0.00076 -0.00021
Y6 0.00032 -0.00046 -0.00193
Y7 -0.01790 -0.02460 0.05423
Y8 0.00161 -0.00245 0.00118
Y9 -0.00164 -0.00048 -0.00404
Y10 0.00129 0.00080 -0.00350
Y11 0.00006 0.00037 -0.00043
Y12 -0.00019 0.00014 0.00134
Y13 -0.00082 0.00058 -0.00102
Y14 0.00790 -0.00140 0.00024
Y15 0.00230 -0.00073 -0.00281
Y16 -0.00033 0.00123 0.00002
Y17 0.00055 -0.00220 -0.00257
Y18 0.00019 0.00273 -0.00209
Y19 0.00012 0.00050 0.00027
Y20 -0.00009 0.00036 0.00022
Y21 -0.00291 0.00308 -0.00758
Y22 0.00020 -0.00115 -0.00287
Y23 0.00075 -0.00071 0.00190
Y24 -0.00127 -0.00054 -0.00058
Sn1 0.00007 -0.00057 -0.00073
Sn2 0.00984 0.00973 -0.00592
Sn3 -0.00015 -0.00067 -0.00127
Sn4 0.00571 0.01273 -0.00936
Sn5 0.00231 -0.00348 -0.00269
Sn6 0.00046 0.00056 -0.00015
Sn7 0.00091 0.00052 -0.00125
Sn8 -0.00084 0.00131 -0.00149

Y7 moved by 0.00003 -0.00607 0.01372; energy -147559.110616
Zn1 -0.00104 -0.00103 0.00066
Zn2 -0.00022 -0.00019 -0.00264
Y1 0.00004 -0.00032 -0.00039
Y2 0.00144 -0.00027 0.00046
Y3 0.00204 0.00329 0.00028
Y4 0.00735 -0.00788 0.00526
Y5 -0.00121 -0.00030 0.00003
Y6 0.00046 -0.00006 -0.00091
Y7 0.01939 0.02528 -0.05397
Y8 0.00284 0.00361 0.00199
Y9 -0.00056 0.00070 0.00400
Y10 -0.00039 0.00023 0.00228
Y11 -0.00030 -0.00089 0.00096
Y12 0.00008 0.00054 -0.00186
Y13 0.00007 -0.00092 0.00139
Y14 -0.00739 0.00165 0.00526
Y15 -0.00303 0.00173 0.00330
Y16 -0.00106 -0.00153 0.00176
Y17 0.00003 0.00089 0.00451
Y18 -0.00060 0.00030 -0.00054
Y19 -0.00158 -0.00119 0.00007
Y20 -0.00018 -0.00168 0.00046
Y21 0.00243 -0.00311 0.00741
Y22 -0.00062 -0.00104 -0.00077
Y23 -0.00010 0.00047 -0.00120
Y24 0.00020 0.00122 0.00144
Sn1 0.00090 -0.00033 -0.00038
Sn2 -0.01032 -0.01010 0.00510
Sn3 -0.00072 0.00019 0.00032
Sn4 -0.00575 -0.01162 0.01058
Sn5 -0.00117 0.00187 0.00336
Sn6 -0.00096 -0.00029 -0.00001
Sn7 -0.00210 0.00007 0.00138
Sn8 0.00202 0.00074 0.00042

Y8 moved by -0.01370 0.00610 -0.00001; energy -147559.110489
Zn1 -0.00103 0.00009 0.00083
Zn2 -0.00486 0.00095 -0.01678
Y1 -0.00030 -0.00057 -0.00096
Y2 0.00020 -0.00051 0.00078
Y3 -0.00654 0.00872 -0.00745
Y4 -0.00101 -0.00410 -0.00269
Y5 -0.00161 0.00007 -0.00003
Y6 0.00036 0.00034 -0.00158
Y7 0.00103 -0.00290 -0.00033
Y8 0.06563 -0.02608 -0.00431
Y9 -0.00206 0.00057 -0.00057
Y10 0.00223 0.00006 -0.00033
Y11 -0.00304 -0.00043 -0.00089
Y12 -0.00740 0.00575 -0.00229
Y13 -0.00298 -0.00107 0.00282
Y14 -0.00113 0.00159 0.00366
Y15 -0.00052 0.00148 -0.00037
Y16 -0.00289 -0.00144 0.00970
Y17 -0.00061 -0.00189 0.00351
Y18 -0.00013 0.00219 -0.00128
Y19 -0.00439 -0.00355 0.00081
Y20 -0.00136 0.00003 0.00088
Y21 -0.00030 0.00177 0.00041
Y22 -0.00074 -0.00184 -0.00168
Y23 -0.00244 -0.00006 0.00061
Y24 -0.00130 0.00060 0.00118
Sn1 -0.00034 -0.00085 -0.00030
Sn2 -0.01055 0.01212 0.00479
Sn3 -0.00085 -0.00047 -0.00081
Sn4 -0.00542 0.01124 0.01028
Sn5 -0.00087 -0.00107 0.00186
Sn6 -0.00125 0.00041 -0.00129
Sn7 -0.00386 -0.00259 0.00157
Sn8 0.00034 0.00148 0.00025

Y8 moved by 0.01370 -0.00610 0.00001; energy -147559.110568
Zn1 0.00061 -0.00038 0.00022
Zn2 0.00454 -0.00076 0.01219
Y1 0.00077 0.00005 -0.00024
Y2 0.00111 -0.00063 0.00133
Y3 0.00708 -0.00703 0.00745
Y4 0.00155 0.00173 0.00185
Y5 -0.00050 0.00040 -0.00014
Y6 0.00044 -0.00086 -0.00126
Y7 0.00060 0.00318 0.00089
Y8 -0.06152 0.02770 0.00760
Y9 -0.00016 -0.00036 0.00031
Y10 -0.00135 0.00099 -0.00083
Y11 0.00296 -0.00008 0.00147
Y12 0.00699 -0.00491 0.00168
Y13 0.00220 0.00075 -0.00237
Y14 0.00171 -0.00140 0.00191
Y15 -0.00034 -0.00049 0.00095
Y16 0.00144 0.00121 -0.00799
Y17 0.00119 0.00069 -0.00148
Y18 -0.00028 0.00084 -0.00139
Y19 0.00282 0.00278 -0.00049
Y20 0.00109 -0.00134 -0.00019
Y21 -0.00006 -0.00199 -0.00032
Y22 0.00028 -0.00033 -0.00196
Y23 0.00307 -0.00018 0.00010
Y24 0.00021 0.00005 -0.00028
Sn1 0.00130 -0.00005 -0.00081
Sn2 0.01029 -0.01351 -0.00590
Sn3 -0.00002 -0.00001 -0.00013
Sn4 0.00566 -0.00911 -0.00924
Sn5 0.00206 -0.00049 -0.00125
Sn6 0.00071 -0.00013 0.00112
Sn7 0.00272 0.00310 -0.00151
Sn8 0.00081 0.00057 -0.00129

Y8 moved by -0.00003 0.00607 -0.01372; energy -147559.110595
Zn1 -0.00019 0.00009 -0.00029
Zn2 -0.00931 0.00092 -0.02335
Y1 0.00263 -0.00054 -0.00024
Y2 -0.00113 -0.00051 0.00001
Y3 -0.00744 0.00823 -0.00615
Y4 -0.00199 -0.00360 -0.00130
Y5 -0.00098 0.00005 -0.00047
Y6 0.00047 0.00035 -0.00176
Y7 -0.00099 -0.00283 -0.00010
Y8 -0.00337 -0.02592 0.07439
Y9 -0.00085 0.00053 -0.00419
Y10 -0.00054 0.00006 -0.00432
Y11 0.00086 -0.00047 0.00084
Y12 -0.00212 0.00323 -0.00110
Y13 0.00385 -0.00104 -0.00226
Y14 -0.00001 0.00156 0.00190
Y15 0.00175 0.00150 -0.00004
Y16 0.00480 -0.00148 -0.00652
Y17 -0.00071 -0.00080 0.00335
Y18 0.00044 0.00073 -0.00196
Y19 0.00079 -0.00103 0.00194
Y20 -0.00080 0.00036 -0.00060
Y21 -0.00037 0.00068 0.00032
Y22 -0.00014 -0.00040 -0.00234
Y23 0.00021 -0.00005 -0.00001
Y24 -0.00076 0.00027 -0.00031
Sn1 -0.00074 -0.00038 -0.00088
Sn2 0.00067 0.00063 -0.00182
Sn3 -0.00008 0.00021 -0.00045
Sn4 0.00226 -0.00195 -0.00397
Sn5 0.00655 0.01151 -0.01181
Sn6 -0.00047 -0.00029 -0.00094
Sn7 0.00781 0.00937 -0.00525
Sn8 -0.00008 0.00102 -0.00032

Y8 moved by 0.00003 -0.00607 0.01372; energy -147559.110341
Zn1 -0.00024 -0.00037 0.00136
Zn2 0.00840 -0.00081 0.01791
Y1 -0.00218 0.00005 -0.00096
Y2 0.00244 -0.00061 0.00211
Y3 0.00808 -0.00653 0.00603
Y4 0.00252 0.00126 0.00051
Y5 -0.00112 0.00042 0.00031
Y6 0.00031 -0.00087 -0.00108
Y7 0.00265 0.00318 0.00068
Y8 0.00831 0.02763 -0.07050
Y9 -0.00137 -0.00038 0.00396
Y10 0.00144 0.00100 0.00322
Y11 -0.00107 -0.00009 -0.00032
Y12 0.00199 -0.00255 0.00060
Y13 -0.00465 0.00078 0.00267
Y14 0.00058 -0.00142 0.00369
Y15 -0.00258 -0.00046 0.00057
Y16 -0.00603 0.00114 0.00816
Y17 0.00124 -0.00036 -0.00146
Y18 -0.00088 0.00230 -0.00073
Y19 -0.00221 0.00042 -0.00164
Y20 0.00052 -0.00166 0.00128
Y21 0.00003 -0.00089 -0.00027
Y22 -0.00032 -0.00180 -0.00131
Y23 0.00040 -0.00017 0.00073
Y24 -0.00032 0.00037 0.00119
Sn1 0.00171 -0.00053 -0.00025
Sn2 -0.00159 -0.00122 0.00108
Sn3 -0.00078 -0.00068 -0.00050
Sn4 -0.00198 0.00378 0.00464
Sn5 -0.00581 -0.01389 0.01311
Sn6 -0.00005 0.00055 0.00075
Sn7 -0.00865 -0.00861 0.00523
Sn8 0.00123 0.00104 -0.00073

Y9 moved by -0.01370 0.00610 -0.00001; energy -147559.110582
Zn1 0.00004 0.00019 -0.00030
Zn2 -0.00023 0.00078 -0.00305
Y1 0.00082 -0.00020 -0.00079
Y2 0.00129 -0.00126 0.00090
Y3 0.00024 -0.00141 0.00172
Y4 -0.00523 0.00582 0.00698
Y5 -0.00528 -0.00038 0.00039
Y6 -0.00165 0.00025 -0.00170
Y7 0.00200 -0.00043 -0.00028
Y8 0.00128 0.00108 0.00183
Y9 0.05777 -0.02403 0.01641
Y10 0.00093 -0.00170 0.00130
Y11 -0.00098 -0.00051 -0.00002
Y12 -0.00104 0.00001 -0.00025
Y13 -0.00136 0.00119 -0.00031
Y14 -0.00416 -0.00131 0.00013
Y15 -0.00171 0.00124 0.00041
Y16 -0.00375 -0.00161 -0.00642
Y17 0.00088 0.00002 0.00054
Y18 -0.00435 -0.00017 -0.00128
Y19 -0.00140 0.00040 0.00001
Y20 -0.00077 0.00065 -0.00027
Y21 0.00104 -0.00039 -0.00047
Y22 -0.01130 0.00258 0.00070
Y23 0.00041 0.00031 0.00055
Y24 -0.00123 -0.00016 0.00004
Sn1 0.00032 0.00010 -0.00095
Sn2 -0.00162 -0.00004 0.00123
Sn3 -0.00343 -0.00227 -0.00210
Sn4 -0.00181 0.00165 -0.00066
Sn5 -0.00464 0.00767 -0.00868
Sn6 -0.00966 0.01132 -0.00559
Sn7 -0.00091 0.00003 0.00067
Sn8 -0.00051 0.00058 -0.00071

Y9 moved by 0.01370 -0.00610 0.00001; energy -147559.110554
Zn1 -0.00047 -0.00048 0.00133
Zn2 -0.00006 -0.00055 -0.00122
Y1 -0.00031 -0.00029 -0.00037
Y2 -0.00001 0.00011 0.00117
Y3 0.00018 0.00326 -0.00194
Y4 0.00588 -0.00835 -0.00801
Y5 0.00341 0.00086 -0.00057
Y6 0.00247 -0.00079 -0.00112
Y7 -0.00040 0.00075 0.00080
Y8 0.00317 0.00015 0.00131
Y9 -0.06013 0.02462 -0.01656
Y10 -0.00001 0.00270 -0.00254
Y11 0.00071 -0.00002 0.00055
Y12 0.00089 0.00067 -0.00026
Y13 0.00061 -0.00148 0.00068
Y14 0.00459 0.00145 0.00524
Y15 0.00085 -0.00027 0.00020
Y16 0.00229 0.00137 0.00830
Y17 -0.00032 -0.00126 0.00143
Y18 0.00386 0.00305 -0.00136
Y19 -0.00011 -0.00110 0.00033
Y20 0.00051 -0.00196 0.00095
Y21 -0.00141 0.00023 0.00055
Y22 0.01048 -0.00452 -0.00419
Y23 0.00018 -0.00054 0.00020
Y24 0.00014 0.00078 0.00084
Sn1 0.00066 -0.00101 -0.00019
Sn2 0.00077 -0.00065 -0.00200
Sn3 0.00256 0.00184 0.00116
Sn4 0.00215 0.00028 0.00141
Sn5 0.00569 -0.00907 0.00906
Sn6 0.00968 -0.01172 0.00577
Sn7 -0.00020 0.00046 -0.00058
Sn8 0.00167 0.00147 -0.00037

Y9 moved by -0.00003 0.00607 -0.01372; energy -147559.110732
Zn1 -0.00033 0.00019 0.00062
Zn2 -0.00148 0.00075 0.00271
Y1 -0.00104 -0.00017 0.00071
Y2 0.00076 -0.00125 0.00043
Y3 0.00752 0.00794 -0.00582
Y4 0.00191 -0.00339 -0.00046
Y5 -0.00200 -0.00038 0.00058
Y6 0.00022 0.00026 -0.00141
Y7 0.00194 -0.00043 -0.00384
Y8 0.00179 0.00110 -0.00249
Y9 0.01540 -0.02436 0.04699
Y10 0.00177 -0.00165 -0.00081
Y11 -0.00042 -0.00052 -0.00060
Y12 -0.00043 0.00003 -0.00149
Y13 0.00011 0.00120 0.00000
Y14 -0.00523 -0.00131 -0.00082
Y15 -0.00237 0.00126 -0.00035
Y16 -0.00872 -0.00162 -0.00620
Y17 0.00000 -0.00098 0.00144
Y18 0.00583 0.00376 -0.00113
Y19 -0.00082 0.00039 -0.00123
Y20 0.00065 -0.00068 -0.00019
Y21 0.00014 0.00056 0.00045
Y22 -0.00089 -0.00144 0.00081
Y23 -0.00029 0.00031 0.00019
Y24 0.00021 0.00115 0.00013
Sn1 0.00215 -0.00034 -0.00101
Sn2 -0.00075 0.00025 -0.00017
Sn3 -0.00128 0.00151 -0.00247
Sn4 -0.00254 -0.00210 -0.00444
Sn5 -0.00549 0.01155 -0.01257
Sn6 -0.00755 0.00762 -0.00604
Sn7 -0.00006 -0.00026 -0.00073
Sn8 0.00133 0.00102 -0.00078

Y9 moved by 0.00003 -0.00607 0.01372; energy -147559.110571
Zn1 -0.00012 -0.00048 0.00045
Zn2 0.00119 -0.00056 -0.00708
Y1 0.00155 -0.00033 -0.00189
Y2 0.00054 0.00013 0.00167
Y3 -0.00691 -0.00592 0.00553
Y4 -0.00140 0.00101 -0.00035
Y5 -0.00003 0.00087 -0.00072
Y6 0.00058 -0.00079 -0.00142
Y7 -0.00033 0.00075 0.00421
Y8 0.00266 0.00016 0.00564
Y9 -0.01784 0.02406 -0.04651
Y10 -0.00082 0.00272 -0.00043
Y11 0.00015 -0.00002 0.00113
Y12 0.00030 0.00063 0.00098
Y13 -0.00086 -0.00147 0.00035
Y14 0.00573 0.00145 0.00630
Y15 0.00152 -0.00025 0.00094
Y16 0.00751 0.00138 0.00810
Y17 0.00058 -0.00023 0.00059
Y18 -0.00624 -0.00077 -0.00156
Y19 -0.00069 -0.00107 0.00155
Y20 -0.00094 -0.00062 0.00087
Y21 -0.00052 -0.00081 -0.00025
Y22 0.00053 -0.00076 -0.00443
Y23 0.00085 -0.00053 0.00054
Y24 -0.00130 -0.00056 0.00077
Sn1 -0.00117 -0.00056 -0.00011
Sn2 -0.00007 -0.00092 -0.00057
Sn3 0.00036 -0.00205 0.00148
Sn4 0.00283 0.00389 0.00511
Sn5 0.00623 -0.01246 0.01261
Sn6 0.00734 -0.00764 0.00595
Sn7 -0.00104 0.00074 0.00083
Sn8 -0.00017 0.00103 -0.00029

Y10 moved by -0.01370 0.00610 -0.00001; energy -147559.110452
Zn1 -0.00072 -0.00030 0.00139
Zn2 -0.00072 0.00021 -0.00135
Y1 -0.00004 0.00015 0.00060
Y2 -0.00297 0.00144 0.00522
Y3 -0.00494 0.00764 0.00696
Y4 -0.00053 -0.00384 0.00206
Y5 -0.00574 0.00071 -0.00124
Y6 -0.00258 -0.00106 -0.00083
Y7 0.00063 0.00044 0.00112
Y8 0.00401 0.00013 0.00056
Y9 -0.00063 -0.00208 0.00114
Y10 0.05995 -0.02391 0.01098
Y11 -0.00058 0.00017 0.00120
Y12 -0.00095 0.00080 -0.00037
Y13 -0.01052 -0.00150 -0.00693
Y14 -0.00052 0.00146 0.00022
Y15 -0.00370 -0.00056 -0.00484
Y16 -0.00212 0.00124 0.00078
Y17 0.00161 -0.00012 -0.00140
Y18 0.00079 -0.00087 -0.00008
Y19 -0.00151 -0.00043 0.00001
Y20 -0.00058 -0.00109 -0.00003
Y21 -0.00156 0.00173 0.00169
Y22 0.00071 0.00194 -0.00193
Y23 -0.00022 -0.00017 0.00057
Y24 -0.00099 0.00074 0.00029
Sn1 -0.00065 -0.00088 -0.00070
Sn2 -0.00052 -0.00058 0.00008
Sn3 -0.01273 0.01130 -0.00606
Sn4 -0.00447 0.00846 -0.00606
Sn5 -0.00133 -0.00044 -0.00065
Sn6 -0.00505 -0.00275 -0.00229
Sn7 -0.00120 0.00060 0.00092
Sn8 0.00038 0.00142 -0.00097

Y10 moved by 0.01370 -0.00610 0.00001; energy -147559.110670
Zn1 0.00027 0.00001 -0.00033
Zn2 0.00044 0.00000 -0.00295
Y1 0.00050 -0.00063 -0.00175
Y2 0.00394 -0.00254 -0.00292
Y3 0.00545 -0.00591 -0.00740
Y4 0.00107 0.00149 -0.00291
Y5 0.00367 -0.00027 0.00108
Y6 0.00349 0.00055 -0.00199
Y7 0.00101 -0.00012 -0.00055
Y8 0.00045 0.00109 0.00255
Y9 -0.00157 0.00230 -0.00145
Y10 -0.05935 0.02542 -0.01227
Y11 0.00031 -0.00071 -0.00064
Y12 0.00083 -0.00014 -0.00015
Y13 0.00960 0.00115 0.00705
Y14 0.00108 -0.00125 0.00534
Y15 0.00290 0.00161 0.00554
Y16 0.00075 -0.00158 0.00104
Y17 -0.00102 -0.00104 0.00336
Y18 -0.00133 0.00397 -0.00255
Y19 0.00000 -0.00025 0.00033
Y20 0.00031 -0.00023 0.00072
Y21 0.00124 -0.00191 -0.00156
Y22 -0.00117 -0.00415 -0.00173
Y23 0.00081 -0.00004 0.00017
Y24 -0.00006 -0.00013 0.00061
Sn1 0.00161 -0.00002 -0.00042
Sn2 -0.00031 -0.00010 -0.00083
Sn3 0.01252 -0.01253 0.00551
Sn4 0.00471 -0.00643 0.00651
Sn5 0.00250 -0.00116 0.00139
Sn6 0.00454 0.00305 0.00215
Sn7 0.00008 -0.00012 -0.00084
Sn8 0.00077 0.00063 -0.00010

Y10 moved by -0.00003 0.00607 -0.01372; energy -147559.110506
Zn1 0.00000 -0.00029 0.00012
Zn2 -0.00005 0.00021 -0.00176
Y1 0.00110 0.00014 -0.00069
Y2 0.00442 0.00142 -0.00508
Y3 0.00222 -0.00103 -0.00056
Y4 0.00677 0.00495 -0.00557
Y5 -0.00025 0.00071 -0.00023
Y6 -0.00027 -0.00105 -0.00052
Y7 0.00105 0.00047 -0.00264
Y8 0.00250 0.00013 -0.00228
Y9 0.00083 -0.00207 -0.00032
Y10 0.01219 -0.02413 0.05725
Y11 -0.00008 0.00017 -0.00002
Y12 -0.00065 0.00070 -0.00088
Y13 -0.00951 -0.00150 -0.00171
Y14 -0.00026 0.00144 0.00256
Y15 -0.00407 -0.00057 -0.00354
Y16 -0.00167 0.00125 -0.00012
Y17 0.00341 0.00295 -0.00551
Y18 -0.00163 0.00264 -0.00107
Y19 -0.00122 -0.00032 -0.00049
Y20 -0.00006 -0.00139 0.00005
Y21 0.00027 -0.00148 -0.00260
Y22 -0.00172 -0.00160 -0.00287
Y23 0.00049 -0.00018 -0.00028
Y24 -0.00046 0.00104 0.00035
Sn1 0.00088 -0.00080 -0.00096
Sn2 -0.00069 -0.00041 -0.00120
Sn3 -0.00889 0.00806 -0.00583
Sn4 -0.00366 0.01109 -0.00779
Sn5 -0.00044 -0.00294 -0.00231
Sn6 -0.00111 0.00063 -0.00196
Sn7 -0.00136 0.00043 -0.00034
Sn8 0.00192 0.00134 -0.00121

Y10 moved by 0.00003 -0.00607 0.01372; energy -147559.110648
Zn1 -0.00045 0.00001 0.00093
Zn2 -0.00025 0.00001 -0.00255
Y1 -0.00065 -0.00064 -0.00050
Y2 -0.00335 -0.00255 0.00728
Y3 -0.00182 0.00290 0.00028
Y4 -0.00603 -0.00716 0.00461
Y5 -0.00184 -0.00025 0.00007
Y6 0.00113 0.00054 -0.00229
Y7 0.00055 -0.00012 0.00313
Y8 0.00201 0.00108 0.00527
Y9 -0.00303 0.00230 0.00006
Y10 -0.01131 0.02496 -0.05841
Y11 -0.00020 -0.00070 0.00055
Y12 0.00054 -0.00002 0.00033
Y13 0.00866 0.00114 0.00208
Y14 0.00083 -0.00124 0.00299
Y15 0.00334 0.00160 0.00422
Y16 0.00028 -0.00156 0.00193
Y17 -0.00290 -0.00442 0.00791
Y18 0.00121 0.00040 -0.00159
Y19 -0.00028 -0.00038 0.00082
Y20 -0.00020 0.00005 0.00065
Y21 -0.00063 0.00137 0.00283
Y22 0.00131 -0.00060 -0.00075
Y23 0.00010 -0.00005 0.00102
Y24 -0.00058 -0.00040 0.00053
Sn1 0.00009 -0.00010 -0.00016
Sn2 -0.00014 -0.00027 0.00047
Sn3 0.00832 -0.00880 0.00497
Sn4 0.00368 -0.00869 0.00796
Sn5 0.00157 0.00126 0.00299
Sn6 0.00052 -0.00045 0.00176
Sn7 0.00027 0.00006 0.00043
Sn8 -0.00075 0.00072 0.00017

Y11 moved by -0.01370 0.00610 -0.00001; energy -147559.110547
Zn1 -0.00809 0.00106 0.00266
Zn2 0.00008 0.00052 -0.00201
Y1 0.00040 -0.00108 0.00021
Y2 0.00118 -0.00114 -0.00165
Y3 -0.00006 -0.00124 0.00180
Y4 -0.00499 0.00524 0.00642
Y5 -0.00143 0.00044 -0.00024
Y6 0.00092 -0.00088 -0.00268
Y7 -0.00337 0.00083 0.00047
Y8 -0.00084 0.00043 0.00257
Y9 -0.00196 -0.00015 -0.00042
Y10 0.00002 0.00097 -0.00058
Y11 0.05613 -0.02311 0.01277
Y12 -0.00049 0.00097 -0.00100
Y13 -0.00089 0.00057 -0.00147
Y14 -0.00639 -0.00128 -0.00425
Y15 -0.00133 0.00199 0.00072
Y16 -0.00421 -0.00143 -0.00419
Y17 -0.00072 -0.00049 0.00161
Y18 -0.00070 0.00180 -0.00047
Y19 -0.00129 -0.00042 -0.00060
Y20 -0.00024 0.00236 0.00527
Y21 -0.00107 0.00000 -0.00022
Y22 -0.00064 -0.00022 -0.00107
Y23 0.00057 -0.00234 0.00133
Y24 0.00175 -0.00094 -0.00104
Sn1 -0.00097 0.00162 -0.00108
Sn2 -0.00452 -0.00287 -0.00256
Sn3 -0.00057 0.00012 0.00075
Sn4 0.00034 0.00136 0.00012
Sn5 -0.00045 -0.00131 0.00070
Sn6 -0.00015 -0.00024 0.00023
Sn7 -0.01188 0.01074 -0.00498
Sn8 -0.00416 0.00811 -0.00713

Y11 moved by 0.01370 -0.00610 0.00001; energy -147559.110636
Zn1 0.00828 -0.00133 -0.00190
Zn2 -0.00035 -0.00029 -0.00230
Y1 0.00004 0.00059 -0.00141
Y2 0.00013 0.00000 0.00381
Y3 0.00048 0.00309 -0.00204
Y4 0.00544 -0.00747 -0.00703
Y5 -0.00066 0.00002 0.00009
Y6 -0.00013 0.00037 -0.00013
Y7 0.00495 -0.00045 0.00009
Y8 0.00516 0.00077 0.00061
Y9 -0.00027 0.00034 0.00014
Y10 0.00091 0.00009 -0.00070
Y11 -0.05660 0.02219 -0.01214
Y12 0.00048 -0.00034 0.00043
Y13 0.00017 -0.00089 0.00185
Y14 0.00709 0.00150 0.00995
Y15 0.00043 -0.00093 -0.00013
Y16 0.00272 0.00108 0.00592
Y17 0.00131 -0.00071 0.00037
Y18 0.00028 0.00124 -0.00221
Y19 -0.00016 -0.00031 0.00091
Y20 -0.00002 -0.00370 -0.00453
Y21 0.00074 -0.00021 0.00029
Y22 0.00021 -0.00199 -0.00258
Y23 0.00003 0.00212 -0.00056
Y24 -0.00275 0.00152 0.00204
Sn1 0.00192 -0.00259 -0.00009
Sn2 0.00367 0.00217 0.00177
Sn3 -0.00029 -0.00059 -0.00168
Sn4 -0.00001 0.00047 0.00056
Sn5 0.00162 -0.00034 -0.00002
Sn6 -0.00039 0.00051 -0.00041
Sn7 0.01017 -0.00962 0.00470
Sn8 0.00539 -0.00631 0.00634

Y11 moved by -0.00003 0.00607 -0.01372; energy -147559.110579
Zn1 0.00586 0.00105 -0.00203
Zn2 -0.00102 0.00051 -0.00196
Y1 -0.00002 -0.00109 0.00036
Y2 0.00045 -0.00116 0.00056
Y3 0.00702 0.00759 -0.00512
Y4 0.00229 -0.00376 -0.00069
Y5 -0.00110 0.00044 -0.00194
Y6 0.00103 -0.00088 -0.00377
Y7 0.00093 0.00080 -0.00041
Y8 0.00102 0.00044 0.00216
Y9 -0.00140 -0.00015 -0.00100
Y10 0.00138 0.00095 -0.00091
Y11 0.01243 -0.02260 0.05930
Y12 -0.00059 0.00100 0.00037
Y13 -0.00031 0.00057 -0.00064
Y14 -0.00880 -0.00127 -0.00150
Y15 -0.00088 0.00197 -0.00113
Y16 -0.00243 -0.00140 -0.00337
Y17 0.00009 -0.00023 0.00105
Y18 -0.00095 0.00271 -0.00191
Y19 -0.00138 -0.00040 0.00074
Y20 -0.00070 -0.00334 -0.00342
Y21 -0.00024 -0.00027 -0.00076
Y22 -0.00090 -0.00112 -0.00253
Y23 0.00170 -0.00235 0.00079
Y24 0.00130 0.00483 -0.00985
Sn1 -0.00118 -0.00261 -0.00397
Sn2 -0.00144 0.00017 -0.00186
Sn3 -0.00092 0.00021 -0.00044
Sn4 0.00147 0.00129 -0.00085
Sn5 0.00070 -0.00125 -0.00027
Sn6 -0.00049 -0.00033 -0.00095
Sn7 -0.00865 0.00751 -0.00417
Sn8 -0.00426 0.01215 -0.00988

Y11 moved by 0.00003 -0.00607 0.01372; energy -147559.110565
Zn1 -0.00619 -0.00135 0.00304
Zn2 0.00074 -0.00029 -0.00231
Y1 0.00045 0.00058 -0.00153
Y2 0.00086 0.00002 0.00156
Y3 -0.00682 -0.00589 0.00501
Y4 -0.00174 0.00139 -0.00012
Y5 -0.00098 0.00001 0.00181
Y6 -0.00026 0.00038 0.00109
Y7 0.00070 -0.00046 0.00097
Y8 0.00339 0.00078 0.00097
Y9 -0.00083 0.00035 0.00073
Y10 -0.00045 0.00010 -0.00033
Y11 -0.01274 0.02245 -0.05890
Y12 0.00045 -0.00031 -0.00093
Y13 -0.00041 -0.00090 0.00101
Y14 0.00949 0.00151 0.00700
Y15 0.00001 -0.00094 0.00172
Y16 0.00086 0.00107 0.00506
Y17 0.00050 -0.00098 0.00093
Y18 0.00052 0.00031 -0.00074
Y19 -0.00016 -0.00032 -0.00043
Y20 0.00047 0.00190 0.00403
Y21 -0.00009 0.00007 0.00084
Y22 0.00045 -0.00107 -0.00111
Y23 -0.00108 0.00210 -0.00006
Y24 -0.00222 -0.00396 0.01039
Sn1 0.00216 0.00175 0.00285
Sn2 0.00068 -0.00077 0.00114
Sn3 0.00003 -0.00070 -0.00050
Sn4 -0.00117 0.00054 0.00151
Sn5 0.00044 -0.00041 0.00094
Sn6 -0.00005 0.00060 0.00077
Sn7 0.00726 -0.00680 0.00419
Sn8 0.00572 -0.01077 0.00938

Y12 moved by 0.00000 -0.01500 0.00000; energy -147559.110366
Zn1 0.00443 -0.03824 0.01389
Zn2 0.00169 0.00096 -0.00379
Y1 -0.00524 -0.00606 -0.01437
Y2 0.00045 0.00052 0.00041
Y3 -0.00064 0.00082 -0.00026
Y4 0.00116 -0.00132 -0.00034
Y5 -0.00178 -0.00025 0.00037
Y6 0.00078 -0.00040 -0.00205
Y7 0.00099 -0.00061 -0.00026
Y8 0.00692 -0.00203 0.00362
Y9 -0.00170 -0.00042 -0.00069
Y10 0.00076 0.00005 -0.00045
Y11 0.00021 -0.00101 0.00069
Y12 0.00008 0.08078 -0.00242
Y13 -0.00042 -0.00477 0.00635
Y14 0.00101 -0.00708 -0.00779
Y15 -0.00155 0.00069 0.00100
Y16 -0.00066 -0.00064 0.00137
Y17 -0.00147 -0.00047 0.00370
Y18 -0.00047 0.00256 -0.00105
Y19 -0.00267 -0.00669 0.00268
Y20 -0.00100 -0.00088 0.00249
Y21 0.00054 -0.00155 -0.00093
Y22 -0.00017 -0.00262 -0.00273
Y23 -0.00144 -0.00291 0.00137
Y24 0.00072 -0.00044 0.00045
Sn1 -0.00036 -0.00223 0.00077
Sn2 -0.00075 -0.00055 -0.00027
Sn3 -0.00055 -0.00040 -0.00053
Sn4 -0.00096 -0.00115 -0.00104
Sn5 0.00120 -0.00270 0.00145
Sn6 0.00028 -0.00007 -0.00027
Sn7 -0.00022 0.00073 -0.00003
Sn8 0.00080 -0.00160 -0.00134

Y12 moved by 0.00000 0.01500 0.00000; energy -147559.110497
Zn1 -0.00512 0.03988 -0.01356
Zn2 -0.00192 -0.00079 -0.00063
Y1 0.00562 0.00567 0.01300
Y2 0.00089 -0.00166 0.00168
Y3 0.00100 0.00105 0.00001
Y4 -0.00060 -0.00104 -0.00049
Y5 -0.00030 0.00069 -0.00055
Y6 0.00000 -0.00011 -0.00079
Y7 0.00068 0.00097 0.00088
Y8 -0.00236 0.00330 -0.00032
Y9 -0.00051 0.00063 0.00044
Y10 0.00014 0.00097 -0.00082
Y11 -0.00056 0.00049 -0.00008
Y12 0.00017 -0.08204 0.00239
Y13 -0.00029 0.00452 -0.00594
Y14 -0.00041 0.00738 0.01354
Y15 0.00066 0.00033 -0.00040
Y16 -0.00072 0.00034 0.00044
Y17 0.00203 -0.00068 -0.00166
Y18 0.00005 0.00046 -0.00166
Y19 0.00114 0.00553 -0.00221
Y20 0.00074 -0.00041 -0.00176
Y21 -0.00088 0.00135 0.00103
Y22 -0.00026 0.00040 -0.00097
Y23 0.00195 0.00268 -0.00063
Y24 -0.00185 0.00108 0.00043
Sn1 0.00129 0.00133 -0.00186
Sn2 -0.00013 -0.00012 -0.00050
Sn3 -0.00033 -0.00008 -0.00040
Sn4 0.00123 0.00299 0.00166
Sn5 -0.00004 0.00105 -0.00075
Sn6 -0.00080 0.00034 0.00011
Sn7 -0.00089 -0.00023 0.00010
Sn8 0.00038 0.00371 0.00024

Y12 moved by -0.01370 0.00610 -0.00001; energy -147559.110647
Zn1 -0.00131 0.02197 -0.00704
Zn2 -0.00326 -0.00109 0.00007
Y1 0.00022 -0.00155 0.00008
Y2 0.00109 -0.00179 0.00161
Y3 0.00068 0.00102 0.00070
Y4 -0.00061 -0.00137 -0.00121
Y5 -0.00109 0.00053 0.00043
Y6 -0.00022 -0.00050 -0.00127
Y7 0.00118 0.00163 0.00088
Y8 -0.00486 0.00556 0.00058
Y9 -0.00167 0.00066 -0.00010
Y10 -0.00049 0.00086 -0.00122
Y11 -0.00087 0.00001 -0.00042
Y12 0.04608 -0.03299 0.00736
Y13 0.00061 0.00146 -0.00079
Y14 0.00178 0.00373 0.00671
Y15 -0.00097 0.00024 -0.00011
Y16 -0.00196 0.00019 0.00106
Y17 -0.00545 -0.00185 0.00566
Y18 -0.00006 0.00136 -0.00113
Y19 -0.00081 0.00386 -0.00115
Y20 -0.00443 -0.00096 -0.00380
Y21 -0.00096 0.00059 0.00077
Y22 -0.00078 0.00009 -0.00165
Y23 -0.00385 -0.00410 0.00005
Y24 -0.00098 0.00081 -0.00077
Sn1 0.00071 -0.00042 -0.00038
Sn2 -0.00208 0.00011 -0.00049
Sn3 -0.00098 -0.00010 0.00013
Sn4 -0.00613 -0.00123 -0.00800
Sn5 -0.00031 0.00026 -0.00099
Sn6 -0.00088 0.00010 -0.00030
Sn7 -0.00225 -0.00032 -0.00023
Sn8 -0.00508 0.00322 0.00494

Y12 moved by 0.01370 -0.00610 0.00001; energy -147559.110608
Zn1 0.00105 -0.02192 0.00801
Zn2 0.00313 0.00113 -0.00464
Y1 0.00028 0.00113 -0.00116
Y2 0.00026 0.00067 0.00048
Y3 -0.00026 0.00084 -0.00092
Y4 0.00116 -0.00098 0.00039
Y5 -0.00101 -0.00004 -0.00060
Y6 0.00100 -0.00004 -0.00158
Y7 0.00050 -0.00124 -0.00030
Y8 0.00974 -0.00462 0.00272
Y9 -0.00054 -0.00049 -0.00015
Y10 0.00141 0.00019 -0.00001
Y11 0.00048 -0.00043 0.00101
Y12 -0.04671 0.03335 -0.00799
Y13 -0.00138 -0.00171 0.00103
Y14 -0.00112 -0.00363 -0.00122
Y15 0.00010 0.00077 0.00070
Y16 0.00058 -0.00049 0.00072
Y17 0.00609 0.00068 -0.00377
Y18 -0.00036 0.00164 -0.00158
Y19 -0.00069 -0.00457 0.00150
Y20 0.00393 -0.00032 0.00426
Y21 0.00060 -0.00080 -0.00067
Y22 0.00036 -0.00228 -0.00202
Y23 0.00440 0.00379 0.00069
Y24 -0.00009 -0.00018 0.00166
Sn1 0.00023 -0.00046 -0.00072
Sn2 0.00123 -0.00078 -0.00026
Sn3 0.00010 -0.00037 -0.00105
Sn4 0.00661 0.00316 0.00897
Sn5 0.00145 -0.00192 0.00166
Sn6 0.00036 0.00017 0.00013
Sn7 0.00112 0.00082 0.00032
Sn8 0.00601 -0.00109 -0.00566

Y12 moved by -0.00003 0.00607 -0.01372; energy -147559.110569
Zn1 -0.00311 0.03024 -0.00947
Zn2 -0.00142 0.00189 -0.00402
Y1 -0.00358 -0.01055 -0.00762
Y2 0.00002 -0.00181 0.00195
Y3 0.00158 0.00095 -0.00049
Y4 -0.00146 -0.00125 -0.00079
Y5 -0.00041 0.00033 -0.00059
Y6 0.00046 -0.00008 -0.00193
Y7 0.00023 -0.00122 0.00136
Y8 -0.00030 0.00465 0.00126
Y9 -0.00094 0.00014 -0.00120
Y10 0.00019 0.00064 -0.00134
Y11 -0.00103 -0.00003 0.00074
Y12 0.00672 -0.03512 0.06309
Y13 0.00018 0.01242 -0.01459
Y14 0.00075 -0.00849 0.00042
Y15 -0.00014 0.00007 0.00002
Y16 -0.00174 -0.00023 0.00059
Y17 0.00703 -0.00037 -0.00775
Y18 -0.00025 0.00071 -0.00120
Y19 -0.00031 -0.00010 -0.00071
Y20 -0.00174 -0.00046 -0.00401
Y21 0.00047 0.00041 0.00085
Y22 0.00027 0.00079 0.00243
Y23 0.00294 0.00366 -0.00060
Y24 -0.00165 0.00223 -0.00050
Sn1 0.00141 0.00042 -0.00201
Sn2 -0.00067 -0.00067 -0.00015
Sn3 0.00002 -0.00001 -0.00066
Sn4 -0.00754 -0.00027 -0.00682
Sn5 -0.00058 0.00011 -0.00081
Sn6 -0.00106 0.00000 -0.00041
Sn7 -0.00029 0.00022 0.00064
Sn8 0.00595 0.00078 -0.00565

Y12 moved by 0.00003 -0.00607 0.01372; energy -147559.110430
Zn1 0.00261 -0.02963 0.01046
Zn2 0.00115 -0.00174 -0.00035
Y1 0.00408 0.01001 0.00648
Y2 0.00132 0.00066 0.00014
Y3 -0.00119 0.00093 0.00026
Y4 0.00201 -0.00110 -0.00003
Y5 -0.00168 0.00013 0.00044
Y6 0.00030 -0.00044 -0.00090
Y7 0.00134 0.00153 -0.00081
Y8 0.00481 -0.00346 0.00192
Y9 -0.00127 0.00005 0.00096
Y10 0.00072 0.00040 0.00008
Y11 0.00076 -0.00052 -0.00019
Y12 -0.00689 0.03521 -0.06418
Y13 -0.00094 -0.01299 0.01543
Y14 -0.00014 0.00866 0.00500
Y15 -0.00076 0.00096 0.00058
Y16 0.00036 -0.00006 0.00122
Y17 -0.00623 -0.00076 0.00957
Y18 -0.00018 0.00234 -0.00149
Y19 -0.00116 -0.00063 0.00110
Y20 0.00130 -0.00080 0.00455
Y21 -0.00080 -0.00063 -0.00073
Y22 -0.00069 -0.00298 -0.00606
Y23 -0.00239 -0.00391 0.00131
Y24 0.00054 -0.00164 0.00141
Sn1 -0.00045 -0.00134 0.00089
Sn2 -0.00018 -0.00002 -0.00061
Sn3 -0.00090 -0.00047 -0.00028
Sn4 0.00819 0.00219 0.00781
Sn5 0.00172 -0.00178 0.00146
Sn6 0.00055 0.00026 0.00024
Sn7 -0.00082 0.00025 -0.00055
Sn8 -0.00506 0.00133 0.00486

Y13 moved by -0.01370 0.00610 -0.00001; energy -147559.110388
Zn1 -0.00205 -0.00078 0.00061
Zn2 -0.00012 -0.00010 -0.00118
Y1 -0.00055 -0.00046 0.00035
Y2 -0.00020 -0.00045 0.00122
Y3 -0.00409 0.00246 -0.00037
Y4 -0.00269 -0.00146 -0.00053
Y5 -0.01071 -0.00130 0.00928
Y6 -0.00027 0.00121 -0.00133
Y7 0.00022 0.00091 -0.00016
Y8 -0.00032 -0.00028 0.00576
Y9 -0.00209 0.00143 0.00034
Y10 -0.00950 -0.00078 -0.00958
Y11 -0.00065 0.00050 0.00032
Y12 0.00108 0.00212 -0.00446
Y13 0.07997 -0.04073 0.00033
Y14 0.00387 -0.00016 0.00256
Y15 0.00004 0.00060 0.00068
Y16 -0.00054 -0.00012 0.00077
Y17 0.00036 -0.00066 0.00061
Y18 0.00219 0.00367 0.00303
Y19 0.00003 0.00165 0.00559
Y20 -0.00009 0.00034 0.00006
Y21 -0.00005 -0.00016 -0.00032
Y22 0.00154 0.00369 -0.00704
Y23 -0.00438 -0.00145 -0.00528
Y24 -0.00051 -0.00031 0.00026
Sn1 -0.00667 -0.00936 -0.00236
Sn2 0.00099 0.00000 -0.00007
Sn3 0.00184 -0.00017 -0.00025
Sn4 -0.00696 -0.00650 0.00193
Sn5 -0.01842 0.01980 0.00392
Sn6 0.00037 -0.00011 0.00007
Sn7 -0.00020 0.00019 0.00029
Sn8 -0.02145 0.02678 -0.00508

Y13 moved by 0.01370 -0.00610 0.00001; energy -147559.110358
Zn1 0.00158 0.00049 0.00047
Zn2 -0.00016 0.00032 -0.00309
Y1 0.00101 -0.00004 -0.00155
Y2 0.00148 -0.00069 0.00089
Y3 0.00448 -0.00059 0.00013
Y4 0.00322 -0.00090 -0.00030
Y5 0.00838 0.00171 -0.00925
Y6 0.00106 -0.00171 -0.00152
Y7 0.00142 -0.00062 0.00072
Y8 0.00487 0.00155 -0.00274
Y9 -0.00012 -0.00124 -0.00062
Y10 0.01061 0.00188 0.00853
Y11 0.00040 -0.00099 0.00022
Y12 -0.00114 -0.00155 0.00412
Y13 -0.08040 0.04027 0.00031
Y14 -0.00329 0.00034 0.00297
Y15 -0.00093 0.00041 -0.00011
Y16 -0.00085 -0.00018 0.00102
Y17 0.00023 -0.00053 0.00136
Y18 -0.00256 -0.00074 -0.00583
Y19 -0.00160 -0.00223 -0.00510
Y20 -0.00020 -0.00163 0.00061
Y21 -0.00030 -0.00007 0.00041
Y22 -0.00208 -0.00579 0.00328
Y23 0.00481 0.00117 0.00584
Y24 -0.00056 0.00094 0.00061
Sn1 0.00766 0.00835 0.00124
Sn2 -0.00183 -0.00068 -0.00065
Sn3 -0.00272 -0.00031 -0.00069
Sn4 0.00723 0.00842 -0.00127
Sn5 0.02052 -0.02268 -0.00340
Sn6 -0.00090 0.00038 -0.00022
Sn7 -0.00091 0.00030 -0.00022
Sn8 0.02155 -0.02334 0.00385

Y13 moved by -0.00003 0.00607 -0.01372; energy -147559.110404
Zn1 -0.00213 -0.00080 0.00095
Zn2 -0.00008 -0.00013 -0.00358
Y1 -0.00094 -0.00045 0.00151
Y2 0.00072 -0.00041 -0.00476
Y3 -0.00037 0.00170 -0.00056
Y4 0.00102 -0.00071 -0.00075
Y5 0.00470 -0.00125 -0.00357
Y6 0.00121 0.00121 -0.00214
Y7 0.00258 0.00093 -0.00093
Y8 0.00487 -0.00031 -0.00089
Y9 -0.00159 0.00143 -0.00031
Y10 -0.00654 -0.00077 -0.00253
Y11 -0.00177 0.00050 -0.00055
Y12 0.00169 0.00796 -0.01775
Y13 -0.00019 -0.04053 0.05917
Y14 0.00036 -0.00016 0.00290
Y15 -0.00056 0.00060 0.00059
Y16 -0.00109 -0.00011 0.00105
Y17 0.00032 -0.00009 0.00046
Y18 0.00095 -0.00283 -0.00192
Y19 0.00074 -0.00411 -0.00757
Y20 0.00029 0.00035 0.00005
Y21 -0.00010 -0.00072 -0.00050
Y22 0.00035 0.00997 -0.01183
Y23 -0.00408 -0.00143 -0.00330
Y24 -0.00016 -0.00033 0.00023
Sn1 0.00623 0.00604 0.00045
Sn2 0.00031 -0.00016 0.00023
Sn3 0.00071 -0.00014 -0.00112
Sn4 0.00708 0.00874 -0.00138
Sn5 -0.00488 0.00511 0.00064
Sn6 -0.00074 -0.00015 -0.00082
Sn7 -0.00089 0.00034 0.00062
Sn8 -0.00801 0.01073 -0.00210

Y13 moved by 0.00003 -0.00607 0.01372; energy -147559.110627
Zn1 0.00164 0.00048 0.00014
Zn2 -0.00018 0.00032 -0.00071
Y1 0.00144 -0.00005 -0.00261
Y2 0.00054 -0.00067 0.00735
Y3 0.00077 0.00016 0.00034
Y4 -0.00048 -0.00164 -0.00007
Y5 -0.00682 0.00175 0.00338
Y6 -0.00043 -0.00172 -0.00073
Y7 -0.00095 -0.00057 0.00149
Y8 -0.00032 0.00151 0.00403
Y9 -0.00059 -0.00123 0.00004
Y10 0.00749 0.00186 0.00126
Y11 0.00154 -0.00099 0.00108
Y12 -0.00179 -0.00703 0.01688
Y13 -0.00055 0.04002 -0.05879
Y14 0.00022 0.00033 0.00261
Y15 -0.00035 0.00043 0.00001
Y16 -0.00029 -0.00018 0.00074
Y17 0.00025 -0.00109 0.00151
Y18 -0.00135 0.00586 -0.00091
Y19 -0.00221 0.00337 0.00789
Y20 -0.00058 -0.00162 0.00058
Y21 -0.00024 0.00048 0.00056
Y22 -0.00080 -0.01258 0.00829
Y23 0.00456 0.00117 0.00398
Y24 -0.00094 0.00092 0.00061
Sn1 -0.00523 -0.00687 -0.00158
Sn2 -0.00113 -0.00053 -0.00098
Sn3 -0.00157 -0.00034 0.00020
Sn4 -0.00668 -0.00683 0.00213
Sn5 0.00600 -0.00672 0.00002
Sn6 0.00022 0.00042 0.00067
Sn7 -0.00024 0.00014 -0.00054
Sn8 0.00905 -0.00857 0.00113

Y14 moved by -0.01370 0.00610 -0.00001; energy -147559.110404
Zn1 -0.00225 0.00050 -0.00005
Zn2 -0.00077 -0.00006 -0.00297
Y1 0.00008 -0.00028 -0.00009
Y2 -0.00193 -0.00210 0.00127
Y3 -0.00384 0.00038 -0.00003
Y4 -0.00615 0.00080 -0.00031
Y5 -0.00170 0.00146 0.00024
Y6 -0.00520 -0.00182 0.00470
Y7 -0.00716 -0.00135 0.00785
Y8 0.00081 0.00209 0.00130
Y9 -0.00541 -0.00126 -0.00551
Y10 -0.00034 0.00186 -0.00117
Y11 -0.00694 -0.00168 -0.00894
Y12 0.00129 0.00396 0.00565
Y13 0.00321 -0.00039 0.00026
Y14 0.08186 -0.03994 0.00360
Y15 0.00014 0.00051 -0.00047
Y16 -0.00010 -0.00001 0.00160
Y17 0.00017 -0.00055 0.00134
Y18 0.00229 0.00259 -0.00749
Y19 0.00134 0.00192 -0.00415
Y20 0.00010 0.00033 -0.00017
Y21 -0.00004 -0.00004 0.00076
Y22 0.00238 0.00150 0.00263
Y23 -0.00052 0.00155 0.00013
Y24 -0.00051 -0.00046 -0.00027
Sn1 -0.02116 0.02461 0.00260
Sn2 0.00001 -0.00049 -0.00039
Sn3 -0.00011 -0.00043 -0.00046
Sn4 -0.01924 0.02119 -0.00183
Sn5 -0.00629 -0.00729 -0.00020
Sn6 0.00100 0.00022 -0.00003
Sn7 0.00138 -0.00013 0.00002
Sn8 -0.00638 -0.00720 0.00057

Y14 moved by 0.01370 -0.00610 0.00001; energy -147559.110330
Zn1 0.00180 -0.00080 0.00113
Zn2 0.00051 0.00028 -0.00134
Y1 0.00038 -0.00022 -0.00110
Y2 0.00323 0.00097 0.00081
Y3 0.00426 0.00149 -0.00022
Y4 0.00670 -0.00317 -0.00053
Y5 -0.00041 -0.00095 -0.00042
Y6 0.00582 0.00125 -0.00735
Y7 0.00891 0.00174 -0.00745
Y8 0.00365 -0.00089 0.00189
Y9 0.00334 0.00151 0.00542
Y10 0.00126 -0.00085 -0.00009
Y11 0.00654 0.00111 0.00931
Y12 -0.00152 -0.00321 -0.00605
Y13 -0.00395 0.00010 0.00013
Y14 -0.08102 0.03996 0.00171
Y15 -0.00100 0.00051 0.00108
Y16 -0.00128 -0.00029 0.00021
Y17 0.00041 -0.00067 0.00068
Y18 -0.00279 0.00055 0.00459
Y19 -0.00280 -0.00271 0.00464
Y20 -0.00038 -0.00165 0.00088
Y21 -0.00029 -0.00016 -0.00064
Y22 -0.00283 -0.00376 -0.00649
Y23 0.00111 -0.00175 0.00063
Y24 -0.00057 0.00110 0.00118
Sn1 0.02102 -0.02408 -0.00359
Sn2 -0.00085 -0.00020 -0.00038
Sn3 -0.00076 -0.00005 -0.00047
Sn4 0.02059 -0.02070 0.00265
Sn5 0.00741 0.00577 0.00090
Sn6 -0.00153 0.00006 -0.00018
Sn7 -0.00251 0.00061 0.00008
Sn8 0.00755 0.00912 -0.00163

Y14 moved by -0.00003 0.00607 -0.01372; energy -147559.110387
Zn1 -0.00260 0.00050 -0.00420
Zn2 0.00006 -0.00003 -0.00279
Y1 0.00045 -0.00029 0.00051
Y2 0.00019 -0.00209 0.00001
Y3 0.00136 0.00158 -0.00010
Y4 -0.00094 -0.00041 -0.00038
Y5 0.00102 0.00143 -0.00084
Y6 0.00485 -0.00176 -0.00521
Y7 0.00963 -0.00139 -0.00221
Y8 0.00312 0.00211 0.00068
Y9 -0.00362 -0.00126 -0.00368
Y10 -0.00210 0.00186 -0.00082
Y11 -0.00726 -0.00167 -0.00394
Y12 -0.00077 -0.00654 -0.00170
Y13 -0.00058 -0.00039 0.00032
Y14 0.00143 -0.03957 0.06918
Y15 -0.00087 0.00051 0.00104
Y16 -0.00009 -0.00002 0.00148
Y17 -0.00011 -0.00155 0.00015
Y18 -0.00161 0.01082 -0.02041
Y19 -0.00081 0.01255 -0.01160
Y20 0.00088 -0.00068 -0.00057
Y21 -0.00035 0.00096 -0.00044
Y22 -0.00158 -0.00687 -0.01049
Y23 -0.00032 0.00154 -0.00062
Y24 0.00026 0.00055 -0.00066
Sn1 -0.00566 0.00562 0.00015
Sn2 -0.00135 -0.00062 -0.00048
Sn3 -0.00091 -0.00039 -0.00015
Sn4 -0.00689 0.00986 -0.00117
Sn5 0.00648 0.00448 0.00057
Sn6 0.00019 0.00018 0.00031
Sn7 0.00002 0.00002 -0.00010
Sn8 0.00844 0.01097 -0.00186

Y14 moved by 0.00003 -0.00607 0.01372; energy -147559.110552
Zn1 0.00205 -0.00078 0.00481
Zn2 -0.00033 0.00026 -0.00150
Y1 0.00007 -0.00022 -0.00178
Y2 0.00106 0.00098 0.00199
Y3 -0.00096 0.00028 -0.00015
Y4 0.00149 -0.00197 -0.00046
Y5 -0.00313 -0.00100 0.00066
Y6 -0.00421 0.00128 0.00243
Y7 -0.00798 0.00169 0.00283
Y8 0.00135 -0.00090 0.00246
Y9 0.00152 0.00149 0.00346
Y10 0.00302 -0.00085 -0.00042
Y11 0.00698 0.00110 0.00456
Y12 0.00062 0.00711 0.00132
Y13 -0.00018 0.00010 0.00004
Y14 -0.00079 0.03990 -0.06371
Y15 -0.00001 0.00051 -0.00045
Y16 -0.00128 -0.00029 0.00032
Y17 0.00070 0.00033 0.00190
Y18 0.00124 -0.00813 0.01806
Y19 -0.00070 -0.01283 0.01179
Y20 -0.00116 -0.00062 0.00130
Y21 -0.00004 -0.00116 0.00059
Y22 0.00118 0.00483 0.00687
Y23 0.00092 -0.00177 0.00139
Y24 -0.00133 0.00008 0.00158
Sn1 0.00662 -0.00657 -0.00122
Sn2 0.00052 -0.00006 -0.00029
Sn3 0.00005 -0.00009 -0.00077
Sn4 0.00725 -0.00812 0.00180
Sn5 -0.00534 -0.00616 0.00017
Sn6 -0.00072 0.00010 -0.00047
Sn7 -0.00112 0.00046 0.00016
Sn8 -0.00735 -0.00901 0.00073

Y15 moved by -0.01370 0.00610 -0.00001; energy -147559.110447
Zn1 -0.00127 -0.00036 0.00064
Zn2 -0.00001 -0.00036 -0.00103
Y1 -0.00167 -0.00004 -0.00058
Y2 0.00174 -0.00041 0.00027
Y3 -0.00044 0.00142 0.00104
Y4 -0.00049 -0.00045 -0.00072
Y5 -0.00160 0.00163 0.00078
Y6 -0.00242 -0.00158 0.00553
Y7 -0.00240 -0.00108 0.00299
Y8 0.00213 0.00160 0.00375
Y9 -0.00239 0.00088 -0.00205
Y10 -0.00287 -0.00058 -0.00437
Y11 -0.00102 0.00119 -0.00017
Y12 -0.00100 -0.00076 -0.00022
Y13 0.00011 -0.00006 0.00007
Y14 0.00086 0.00009 0.00237
Y15 0.05399 -0.03974 0.00073
Y16 -0.00093 -0.00043 0.00105
Y17 -0.00638 -0.00319 0.00075
Y18 -0.00002 0.00267 -0.00114
Y19 -0.00183 0.00057 -0.00012
Y20 -0.00096 -0.00421 0.00108
Y21 -0.01593 0.00600 -0.00069
Y22 0.00007 -0.00201 -0.00180
Y23 -0.00261 -0.00142 -0.00599
Y24 -0.01073 0.01007 0.00064
Sn1 -0.00004 -0.00055 0.00020
Sn2 -0.00171 0.00884 0.00735
Sn3 -0.00007 0.00525 0.00454
Sn4 0.00066 0.00081 0.00073
Sn5 0.00120 -0.00048 -0.00031
Sn6 -0.00202 0.00909 -0.00796
Sn7 0.00017 0.00678 -0.00593
Sn8 -0.00014 0.00081 -0.00142

Y15 moved by 0.01370 -0.00610 0.00001; energy -147559.110651
Zn1 0.00085 0.00006 0.00043
Zn2 -0.00025 0.00055 -0.00328
Y1 0.00248 -0.00043 -0.00057
Y2 -0.00036 -0.00073 0.00188
Y3 0.00086 0.00045 -0.00126
Y4 0.00102 -0.00191 -0.00011
Y5 -0.00053 -0.00116 -0.00095
Y6 0.00316 0.00109 -0.00841
Y7 0.00401 0.00138 -0.00235
Y8 0.00234 -0.00034 -0.00057
Y9 0.00016 -0.00065 0.00182
Y10 0.00374 0.00160 0.00302
Y11 0.00075 -0.00171 0.00073
Y12 0.00080 0.00140 -0.00029
Y13 -0.00086 -0.00024 0.00028
Y14 -0.00028 0.00009 0.00322
Y15 -0.05466 0.04057 -0.00011
Y16 -0.00050 0.00013 0.00073
Y17 0.00695 0.00195 0.00125
Y18 -0.00043 0.00039 -0.00155
Y19 0.00026 -0.00125 0.00044
Y20 0.00053 0.00293 -0.00041
Y21 0.01523 -0.00596 0.00078
Y22 -0.00055 -0.00020 -0.00188
Y23 0.00319 0.00123 0.00675
Y24 0.00978 -0.00986 0.00025
Sn1 0.00103 -0.00036 -0.00132
Sn2 0.00095 -0.00944 -0.00801
Sn3 -0.00082 -0.00567 -0.00545
Sn4 -0.00036 0.00100 -0.00004
Sn5 -0.00006 -0.00119 0.00096
Sn6 0.00158 -0.00871 0.00767
Sn7 -0.00132 -0.00624 0.00598
Sn8 0.00130 0.00124 0.00037

Y15 moved by -0.00003 0.00607 -0.01372; energy -147559.110314
Zn1 0.00068 -0.00035 0.00060
Zn2 -0.00117 -0.00036 -0.00440
Y1 -0.00075 -0.00005 -0.00183
Y2 0.00127 -0.00041 0.00041
Y3 0.00005 0.00041 -0.00337
Y4 0.00000 0.00054 -0.00512
Y5 -0.00099 0.00164 -0.00063
Y6 0.00964 -0.00162 -0.01089
Y7 0.00562 -0.00105 -0.00272
Y8 0.00158 0.00158 0.00128
Y9 -0.00099 0.00088 -0.00079
Y10 -0.00482 -0.00058 -0.00457
Y11 0.00029 0.00118 -0.00116
Y12 -0.00011 0.00089 -0.00010
Y13 0.00001 -0.00005 0.00048
Y14 -0.00049 0.00009 0.00354
Y15 0.00021 -0.03941 0.08164
Y16 0.00041 -0.00042 0.00426
Y17 0.00414 -0.00090 0.00232
Y18 -0.00030 0.00177 -0.00112
Y19 -0.00094 -0.00106 0.00000
Y20 0.00520 0.00138 0.00241
Y21 -0.00522 0.00357 0.00094
Y22 -0.00019 -0.00112 -0.00177
Y23 -0.00798 -0.00143 -0.00855
Y24 -0.00464 0.00465 0.00189
Sn1 0.00064 -0.00060 0.00149
Sn2 0.00076 -0.00840 -0.00815
Sn3 -0.00197 -0.00814 -0.00747
Sn4 0.00022 0.00110 0.00181
Sn5 0.00073 -0.00076 0.00081
Sn6 -0.00405 0.02291 -0.02035
Sn7 0.00261 0.02326 -0.02076
Sn8 0.00056 0.00086 -0.00014

Y15 moved by 0.00003 -0.00607 0.01372; energy -147559.110422
Zn1 -0.00110 0.00006 0.00046
Zn2 0.00093 0.00057 0.00013
Y1 0.00124 -0.00045 0.00069
Y2 0.00003 -0.00072 0.00169
Y3 0.00035 0.00146 0.00314
Y4 0.00053 -0.00292 0.00430
Y5 -0.00112 -0.00115 0.00048
Y6 -0.00865 0.00105 0.00783
Y7 -0.00414 0.00143 0.00342
Y8 0.00290 -0.00038 0.00188
Y9 -0.00121 -0.00064 0.00051
Y10 0.00558 0.00158 0.00318
Y11 -0.00056 -0.00173 0.00170
Y12 -0.00004 -0.00024 -0.00043
Y13 -0.00078 -0.00025 -0.00011
Y14 0.00106 0.00009 0.00204
Y15 -0.00083 0.04053 -0.08115
Y16 -0.00183 0.00013 -0.00246
Y17 -0.00337 -0.00023 -0.00035
Y18 -0.00015 0.00128 -0.00157
Y19 -0.00059 0.00037 0.00034
Y20 -0.00560 -0.00278 -0.00167
Y21 0.00500 -0.00387 -0.00077
Y22 -0.00028 -0.00108 -0.00188
Y23 0.00877 0.00124 0.00946
Y24 0.00344 -0.00392 -0.00108
Sn1 0.00033 -0.00031 -0.00260
Sn2 -0.00161 0.00783 0.00737
Sn3 0.00110 0.00755 0.00654
Sn4 0.00012 0.00072 -0.00114
Sn5 0.00040 -0.00091 -0.00014
Sn6 0.00336 -0.02137 0.01919
Sn7 -0.00387 -0.02415 0.02191
Sn8 0.00061 0.00119 -0.00092

Y16 moved by -0.01370 0.00610 -0.00001; energy -147559.110417
Zn1 -0.00158 -0.00038 -0.00006
Zn2 -0.00775 0.00062 0.00205
Y1 -0.00089 -0.00136 0.00083
Y2 0.00150 -0.00056 0.00086
Y3 0.00036 0.00179 -0.00162
Y4 0.00034 -0.00058 0.00003
Y5 -0.00421 -0.00114 0.00360
Y6 -0.00022 0.00087 0.00071
Y7 0.00033 0.00154 0.00064
Y8 0.00012 -0.00070 0.00699
Y9 -0.00410 -0.00142 -0.00824
Y10 -0.00096 0.00194 -0.00159
Y11 -0.00357 -0.00149 -0.00130
Y12 -0.00138 0.00055 -0.00118
Y13 -0.00021 -0.00012 -0.00024
Y14 0.00088 0.00021 0.00338
Y15 -0.00064 0.00024 0.00142
Y16 0.06811 -0.03892 -0.00045
Y17 -0.01160 0.01284 0.00171
Y18 0.00004 0.00074 -0.00122
Y19 -0.00195 -0.00016 -0.00100
Y20 -0.01921 0.00837 0.00015
Y21 -0.00211 -0.00794 -0.00024
Y22 0.00019 -0.00031 -0.00149
Y23 -0.00061 0.00084 -0.00186
Y24 -0.00913 -0.00479 -0.00060
Sn1 0.00081 -0.00061 -0.00097
Sn2 -0.00144 0.00806 -0.00718
Sn3 -0.00047 0.00560 -0.00641
Sn4 -0.00008 0.00090 -0.00072
Sn5 0.00022 -0.00106 0.00080
Sn6 -0.00222 0.00910 0.00726
Sn7 0.00061 0.00610 0.00591
Sn8 0.00086 0.00122 0.00002

Y16 moved by 0.01370 -0.00610 0.00001; energy -147559.110496
Zn1 0.00115 0.00011 0.00114
Zn2 0.00688 -0.00041 -0.00617
Y1 0.00131 0.00090 -0.00198
Y2 -0.00030 -0.00059 0.00128
Y3 0.00003 0.00007 0.00141
Y4 0.00017 -0.00178 -0.00087
Y5 0.00217 0.00165 -0.00387
Y6 0.00101 -0.00142 -0.00355
Y7 0.00133 -0.00122 -0.00008
Y8 0.00443 0.00192 -0.00385
Y9 0.00194 0.00157 0.00796
Y10 0.00190 -0.00090 0.00035
Y11 0.00336 0.00100 0.00198
Y12 0.00125 0.00009 0.00064
Y13 -0.00054 -0.00019 0.00057
Y14 -0.00029 -0.00004 0.00219
Y15 -0.00022 0.00079 -0.00082
Y16 -0.06951 0.03874 0.00217
Y17 0.01203 -0.01362 0.00024
Y18 -0.00042 0.00229 -0.00148
Y19 0.00047 -0.00053 0.00132
Y20 0.01928 -0.01002 0.00052
Y21 0.00190 0.00764 0.00030
Y22 -0.00058 -0.00188 -0.00214
Y23 0.00121 -0.00111 0.00261
Y24 0.00809 0.00556 0.00150
Sn1 0.00017 -0.00028 -0.00015
Sn2 0.00056 -0.00884 0.00650
Sn3 -0.00034 -0.00608 0.00545
Sn4 0.00036 0.00093 0.00138
Sn5 0.00089 -0.00060 -0.00013
Sn6 0.00164 -0.00893 -0.00750
Sn7 -0.00167 -0.00566 -0.00584
Sn8 0.00030 0.00083 -0.00110

Y16 moved by -0.00003 0.00607 -0.01372; energy -147559.110393
Zn1 -0.00105 -0.00040 0.00079
Zn2 0.00168 0.00063 -0.00505
Y1 -0.00081 -0.00136 -0.00313
Y2 0.00095 -0.00054 0.00088
Y3 0.00040 0.00311 -0.00584
Y4 0.00040 -0.00192 -0.00420
Y5 0.00427 -0.00118 -0.00470
Y6 0.00093 0.00090 -0.00202
Y7 0.00054 0.00154 -0.00059
Y8 0.01101 -0.00067 -0.00568
Y9 -0.00856 -0.00140 -0.00733
Y10 0.00035 0.00195 -0.00165
Y11 -0.00510 -0.00148 -0.00386
Y12 0.00022 0.00095 -0.00028
Y13 -0.00048 -0.00011 0.00033
Y14 0.00098 0.00022 0.00336
Y15 -0.00027 0.00024 0.00366
Y16 -0.00200 -0.03889 0.07999
Y17 -0.00465 0.00055 0.00326
Y18 -0.00066 0.00186 -0.00139
Y19 -0.00035 -0.00057 -0.00009
Y20 -0.00538 -0.00075 0.00303
Y21 0.00467 0.00414 0.00124
Y22 -0.00052 -0.00142 -0.00169
Y23 0.00026 0.00084 -0.00049
Y24 0.00483 0.00443 0.00232
Sn1 0.00026 -0.00063 -0.00015
Sn2 -0.00380 0.02035 -0.01956
Sn3 0.00232 0.02232 -0.02135
Sn4 0.00011 0.00058 0.00099
Sn5 0.00043 -0.00076 0.00249
Sn6 0.00058 -0.00702 -0.00715
Sn7 -0.00186 -0.00675 -0.00698
Sn8 0.00030 0.00123 0.00085

Y16 moved by 0.00003 -0.00607 0.01372; energy -147559.110381
Zn1 0.00060 0.00010 0.00027
Zn2 -0.00196 -0.00039 0.00076
Y1 0.00126 0.00085 0.00197
Y2 0.00033 -0.00058 0.00123
Y3 0.00001 -0.00125 0.00561
Y4 0.00012 -0.00045 0.00338
Y5 -0.00620 0.00160 0.00440
Y6 -0.00015 -0.00137 -0.00081
Y7 0.00113 -0.00123 0.00114
Y8 -0.00669 0.00196 0.00901
Y9 0.00618 0.00155 0.00695
Y10 0.00061 -0.00086 0.00041
Y11 0.00502 0.00100 0.00455
Y12 -0.00036 -0.00029 -0.00026
Y13 -0.00024 -0.00020 0.00002
Y14 -0.00040 -0.00003 0.00221
Y15 -0.00059 0.00078 -0.00308
Y16 0.00037 0.03844 -0.07812
Y17 0.00536 -0.00185 -0.00122
Y18 0.00027 0.00117 -0.00129
Y19 -0.00113 -0.00012 0.00042
Y20 0.00489 -0.00046 -0.00238
Y21 -0.00488 -0.00428 -0.00123
Y22 0.00009 -0.00078 -0.00197
Y23 0.00032 -0.00109 0.00125
Y24 -0.00611 -0.00385 -0.00139
Sn1 0.00072 -0.00028 -0.00097
Sn2 0.00312 -0.02231 0.01981
Sn3 -0.00304 -0.02142 0.01933
Sn4 0.00017 0.00124 -0.00031
Sn5 0.00071 -0.00090 -0.00182
Sn6 -0.00109 0.00714 0.00698
Sn7 0.00077 0.00734 0.00704
Sn8 0.00081 0.00082 -0.00191

Y17 moved by 0.00000 -0.01500 0.00000; energy -147559.110698
Zn1 -0.00080 -0.00005 0.00168
Zn2 -0.01281 -0.04143 0.00915
Y1 0.00046 -0.00075 -0.00013
Y2 0.01235 -0.00717 0.00697
Y3 0.00051 0.00081 0.00103
Y4 0.00027 -0.00144 -0.00043
Y5 -0.00045 0.00028 -0.00078
Y6 -0.00006 -0.00090 -0.00144
Y7 -0.00184 -0.00176 -0.00224
Y8 0.00054 -0.00013 0.00110
Y9 -0.00055 -0.00030 -0.00073
Y10 -0.00027 -0.00225 0.00212
Y11 -0.00013 -0.00052 0.00058
Y12 -0.00139 0.00041 -0.00002
Y13 -0.00038 -0.00003 0.00077
Y14 0.00030 -0.00008 0.00168
Y15 -0.00511 -0.00369 -0.00188
Y16 0.01091 -0.00686 -0.00077
Y17 0.00711 0.08130 -0.01321
Y18 0.00048 0.00154 -0.00062
Y19 -0.00089 -0.00180 0.00025
Y20 0.00093 -0.00156 0.00030
Y21 -0.00402 -0.00355 0.00178
Y22 -0.00452 -0.00198 -0.00362
Y23 -0.00013 -0.00054 0.00008
Y24 -0.00076 0.00157 -0.00002
Sn1 0.00059 -0.00099 -0.00063
Sn2 -0.00181 -0.00227 -0.00140
Sn3 0.00142 -0.00389 -0.00115
Sn4 0.00042 0.00133 0.00018
Sn5 0.00077 -0.00059 0.00100
Sn6 -0.00113 -0.00197 0.00056
Sn7 -0.00055 -0.00168 0.00021
Sn8 0.00054 0.00093 -0.00040

Y17 moved by 0.00000 0.01500 0.00000; energy -147559.110175
Zn1 0.00041 -0.00017 -0.00062
Zn2 0.01188 0.03961 -0.01299
Y1 -0.00003 0.00023 -0.00108
Y2 -0.01115 0.00589 -0.00485
Y3 -0.00011 0.00105 -0.00130
Y4 0.00027 -0.00092 -0.00038
Y5 -0.00166 0.00018 0.00061
Y6 0.00083 0.00040 -0.00137
Y7 0.00354 0.00207 0.00282
Y8 0.00401 0.00132 0.00221
Y9 -0.00161 0.00046 0.00043
Y10 0.00121 0.00333 -0.00347
Y11 -0.00014 0.00000 -0.00001
Y12 0.00128 0.00020 -0.00055
Y13 -0.00035 -0.00028 -0.00042
Y14 0.00031 0.00025 0.00388
Y15 0.00424 0.00467 0.00253
Y16 -0.01211 0.00650 0.00258
Y17 -0.00625 -0.08044 0.01467
Y18 -0.00089 0.00151 -0.00208
Y19 -0.00064 0.00104 0.00012
Y20 -0.00126 0.00027 0.00040
Y21 0.00378 0.00376 -0.00167
Y22 0.00409 -0.00026 -0.00003
Y23 0.00072 0.00031 0.00062
Y24 -0.00038 -0.00093 0.00091
Sn1 0.00039 0.00008 -0.00048
Sn2 0.00101 0.00158 0.00068
Sn3 -0.00233 0.00338 0.00024
Sn4 -0.00013 0.00047 0.00051
Sn5 0.00036 -0.00107 -0.00034
Sn6 0.00063 0.00226 -0.00076
Sn7 -0.00056 0.00211 -0.00014
Sn8 0.00063 0.00112 -0.00066

Y17 moved by -0.01370 0.00610 -0.00001; energy -147559.110580
Zn1 0.00226 -0.00214 -0.00155
Zn2 0.00245 0.00469 -0.00358
Y1 0.00092 -0.00031 -0.00017
Y2 -0.01681 0.01151 -0.00909
Y3 -0.00048 0.00088 0.00014
Y4 0.00005 -0.00074 -0.00102
Y5 -0.00174 0.00003 0.00076
Y6 0.00016 0.00018 -0.00127
Y7 0.00249 -0.00238 0.00007
Y8 0.00244 0.00175 0.00125
Y9 -0.00041 0.00094 0.00012
Y10 0.00070 -0.00137 0.00003
Y11 -0.00107 -0.00001 0.00003
Y12 -0.00605 -0.00133 0.00562
Y13 -0.00027 -0.00014 -0.00001
Y14 0.00031 0.00044 0.00295
Y15 -0.00960 -0.00771 0.00054
Y16 -0.01219 0.01341 0.00148
Y17 0.05095 -0.02734 0.00914
Y18 -0.00099 0.00059 -0.00140
Y19 -0.00118 -0.00044 0.00104
Y20 0.00335 -0.00148 -0.00006
Y21 0.00116 0.00499 -0.00035
Y22 -0.00423 -0.00159 -0.00558
Y23 0.00025 0.00022 0.00056
Y24 -0.00086 -0.00002 0.00011
Sn1 0.00017 0.00007 -0.00077
Sn2 -0.00015 0.00010 -0.00039
Sn3 -0.00713 0.00303 0.00588
Sn4 0.00032 0.00096 0.00096
Sn5 0.00090 -0.00078 -0.00048
Sn6 -0.00054 0.00072 0.00037
Sn7 -0.00561 0.00244 -0.00526
Sn8 0.00042 0.00085 -0.00006

Y17 moved by 0.01370 -0.00610 0.00001; energy -147559.110653
Zn1 -0.00269 0.00189 0.00261
Zn2 -0.00277 -0.00435 -0.00077
Y1 -0.00042 -0.00018 -0.00102
Y2 0.01778 -0.01247 0.01098
Y3 0.00089 0.00098 -0.00041
Y4 0.00049 -0.00163 0.00020
Y5 -0.00032 0.00043 -0.00093
Y6 0.00065 -0.00070 -0.00157
Y7 -0.00089 0.00270 0.00045
Y8 0.00204 -0.00061 0.00197
Y9 -0.00181 -0.00079 -0.00040
Y10 0.00018 0.00244 -0.00130
Y11 0.00082 -0.00053 0.00054
Y12 0.00582 0.00196 -0.00601
Y13 -0.00046 -0.00016 0.00036
Y14 0.00029 -0.00026 0.00260
Y15 0.00884 0.00888 0.00004
Y16 0.01099 -0.01405 0.00034
Y17 -0.05094 0.02629 -0.00684
Y18 0.00058 0.00244 -0.00125
Y19 -0.00030 -0.00028 -0.00073
Y20 -0.00362 0.00018 0.00078
Y21 -0.00152 -0.00510 0.00048
Y22 0.00373 -0.00067 0.00180
Y23 0.00035 -0.00044 0.00017
Y24 -0.00027 0.00067 0.00078
Sn1 0.00081 -0.00096 -0.00032
Sn2 -0.00068 -0.00083 -0.00036
Sn3 0.00661 -0.00356 -0.00714
Sn4 0.00000 0.00086 -0.00029
Sn5 0.00025 -0.00086 0.00116
Sn6 0.00002 -0.00048 -0.00054
Sn7 0.00481 -0.00202 0.00562
Sn8 0.00074 0.00120 -0.00101

Y17 moved by -0.00003 0.00607 -0.01372; energy -147559.110430
Zn1 -0.00110 0.00144 0.00058
Zn2 0.00781 0.02561 -0.00857
Y1 0.00040 0.00084 -0.00111
Y2 -0.00832 0.00540 -0.00471
Y3 0.00103 0.00083 -0.00117
Y4 -0.00045 -0.00092 -0.00042
Y5 -0.00138 0.00029 -0.00030
Y6 0.00106 -0.00005 -0.00180
Y7 0.00020 -0.00351 -0.00421
Y8 0.00439 -0.00152 0.00325
Y9 -0.00180 0.00015 0.00047
Y10 0.00043 0.00633 -0.00670
Y11 0.00006 -0.00114 -0.00022
Y12 0.00616 0.00271 -0.00784
Y13 -0.00074 -0.00020 -0.00058
Y14 0.00081 0.00058 0.00253
Y15 0.00089 0.00162 0.00229
Y16 -0.00519 0.00150 0.00333
Y17 0.00015 -0.04578 0.05127
Y18 -0.00105 0.00170 -0.00122
Y19 -0.00040 0.00110 0.00054
Y20 -0.00121 0.00005 -0.00003
Y21 0.00171 -0.00017 -0.00147
Y22 -0.00416 -0.00178 -0.00800
Y23 -0.00016 0.00033 -0.00021
Y24 -0.00067 -0.00026 0.00079
Sn1 0.00019 0.00006 -0.00114
Sn2 -0.00030 -0.00007 -0.00020
Sn3 0.00461 -0.00025 -0.00601
Sn4 -0.00006 0.00111 -0.00099
Sn5 0.00081 -0.00132 -0.00211
Sn6 0.00099 0.00159 -0.00057
Sn7 -0.00573 0.00287 -0.00435
Sn8 0.00099 0.00086 -0.00110

Y17 moved by 0.00003 -0.00607 0.01372; energy -147559.110699
Zn1 0.00067 -0.00171 0.00051
Zn2 -0.00828 -0.02609 0.00411
Y1 0.00002 -0.00135 -0.00009
Y2 0.00943 -0.00650 0.00685
Y3 -0.00062 0.00103 0.00091
Y4 0.00100 -0.00144 -0.00040
Y5 -0.00071 0.00019 0.00014
Y6 -0.00026 -0.00046 -0.00103
Y7 0.00142 0.00390 0.00478
Y8 0.00011 0.00264 0.00010
Y9 -0.00041 0.00000 -0.00078
Y10 0.00058 -0.00494 0.00498
Y11 -0.00031 0.00060 0.00077
Y12 -0.00652 -0.00209 0.00752
Y13 -0.00001 -0.00011 0.00095
Y14 -0.00023 -0.00040 0.00303
Y15 -0.00187 -0.00065 -0.00168
Y16 0.00369 -0.00172 -0.00151
Y17 0.00070 0.04517 -0.04904
Y18 0.00063 0.00133 -0.00146
Y19 -0.00111 -0.00180 -0.00019
Y20 0.00091 -0.00136 0.00072
Y21 -0.00202 -0.00001 0.00157
Y22 0.00358 -0.00047 0.00423
Y23 0.00075 -0.00057 0.00093
Y24 -0.00043 0.00092 0.00013
Sn1 0.00080 -0.00097 0.00004
Sn2 -0.00052 -0.00063 -0.00053
Sn3 -0.00527 -0.00027 0.00494
Sn4 0.00037 0.00070 0.00168
Sn5 0.00032 -0.00035 0.00279
Sn6 -0.00151 -0.00132 0.00040
Sn7 0.00492 -0.00247 0.00461
Sn8 0.00017 0.00118 0.00004

Y18 moved by 0.00000 -0.01500 0.00000; energy -147559.110623
Zn1 0.00010 -0.00076 0.00210
Zn2 -0.00031 0.00083 -0.00142
Y1 0.00525 -0.00700 -0.01212
Y2 0.00138 -0.02466 0.01213
Y3 0.00195 0.00091 -0.00046
Y4 -0.00082 -0.00140 -0.00047
Y5 0.00212 0.00087 0.00084
Y6 0.00252 -0.00253 -0.00092
Y7 0.00119 -0.00125 0.00099
Y8 0.00302 0.00072 0.00078
Y9 -0.00388 -0.00225 0.00128
Y10 -0.00248 -0.00030 0.00024
Y11 -0.00047 -0.00170 0.00095
Y12 0.00024 0.00139 -0.00069
Y13 -0.00173 -0.00877 -0.00847
Y14 -0.00057 -0.00443 0.01108
Y15 0.00068 0.00023 0.00044
Y16 -0.00156 -0.00018 0.00127
Y17 -0.00073 -0.00060 0.00122
Y18 -0.00515 0.06957 -0.00999
Y19 -0.00138 -0.00187 -0.00123
Y20 0.00192 -0.00067 -0.00043
Y21 0.00069 -0.00097 0.00114
Y22 0.00044 -0.00572 0.00252
Y23 -0.00075 0.00011 -0.00019
Y24 -0.00132 -0.00131 0.00175
Sn1 0.00174 -0.00299 0.00033
Sn2 -0.00075 -0.00040 -0.00019
Sn3 0.00050 0.00008 -0.00073
Sn4 0.00160 -0.00088 -0.00080
Sn5 -0.00078 -0.00362 0.00202
Sn6 -0.00104 0.00068 -0.00034
Sn7 -0.00086 0.00010 -0.00003
Sn8 -0.00077 -0.00123 -0.00261

Y18 moved by 0.00000 0.01500 0.00000; energy -147559.110450
Zn1 -0.00053 0.00046 -0.00107
Zn2 0.00002 -0.00058 -0.00294
Y1 -0.00479 0.00636 0.01105
Y2 -0.00009 0.02316 -0.00969
Y3 -0.00160 0.00096 0.00022
Y4 0.00140 -0.00097 -0.00037
Y5 -0.00431 -0.00047 -0.00104
Y6 -0.00185 0.00206 -0.00191
Y7 0.00041 0.00160 -0.00041
Y8 0.00145 0.00049 0.00241
Y9 0.00176 0.00249 -0.00159
Y10 0.00350 0.00125 -0.00154
Y11 0.00021 0.00119 -0.00040
Y12 -0.00038 -0.00071 0.00016
Y13 0.00102 0.00827 0.00857
Y14 0.00121 0.00455 -0.00567
Y15 -0.00157 0.00079 0.00015
Y16 0.00016 -0.00012 0.00053
Y17 0.00129 -0.00063 0.00079
Y18 0.00478 -0.06637 0.00729
Y19 -0.00013 0.00119 0.00162
Y20 -0.00218 -0.00065 0.00112
Y21 -0.00105 0.00072 -0.00103
Y22 -0.00088 0.00416 -0.00616
Y23 0.00133 -0.00035 0.00093
Y24 0.00025 0.00197 -0.00087
Sn1 -0.00080 0.00209 -0.00149
Sn2 -0.00008 -0.00028 -0.00056
Sn3 -0.00138 -0.00056 -0.00021
Sn4 -0.00135 0.00273 0.00158
Sn5 0.00194 0.00195 -0.00137
Sn6 0.00051 -0.00041 0.00018
Sn7 -0.00025 0.00038 0.00011
Sn8 0.00197 0.00326 0.00164

Y18 moved by -0.01370 0.00610 -0.00001; energy -147559.110640
Zn1 -0.00027 0.00013 0.00008
Zn2 0.00057 0.00072 -0.00179
Y1 -0.00451 0.00534 0.00890
Y2 -0.00105 0.00824 -0.00293
Y3 -0.00025 0.00085 -0.00035
Y4 0.00071 -0.00112 0.00015
Y5 -0.00146 -0.00049 0.00066
Y6 -0.00684 0.00803 -0.00244
Y7 -0.00028 0.00075 0.00040
Y8 0.00170 -0.00007 0.00228
Y9 -0.00741 -0.00648 0.00196
Y10 0.00277 0.00061 -0.00247
Y11 -0.00045 0.00039 -0.00072
Y12 -0.00014 -0.00032 -0.00022
Y13 0.00226 0.00271 0.00453
Y14 0.00324 0.00198 -0.00199
Y15 -0.00062 0.00074 0.00022
Y16 -0.00005 0.00004 0.00036
Y17 0.00020 0.00002 0.00037
Y18 0.04272 -0.03080 -0.00387
Y19 -0.00105 0.00024 0.00128
Y20 -0.00178 -0.00138 0.00146
Y21 -0.00616 0.00415 -0.00586
Y22 -0.00350 0.00034 -0.00323
Y23 0.00055 0.00020 0.00038
Y24 -0.00322 -0.00031 0.00278
Sn1 0.00008 0.00109 -0.00168
Sn2 -0.00084 -0.00057 -0.00112
Sn3 -0.00233 -0.00089 -0.00041
Sn4 -0.00615 0.00462 0.00763
Sn5 0.00072 -0.00019 0.00060
Sn6 -0.00068 0.00050 -0.00012
Sn7 -0.00117 0.00047 0.00047
Sn8 -0.00529 0.00043 -0.00532

Y18 moved by 0.01370 -0.00610 0.00001; energy -147559.110667
Zn1 -0.00017 -0.00043 0.00098
Zn2 -0.00082 -0.00050 -0.00252
Y1 0.00503 -0.00585 -0.00994
Y2 0.00228 -0.00936 0.00505
Y3 0.00065 0.00101 0.00011
Y4 -0.00015 -0.00124 -0.00099
Y5 -0.00070 0.00093 -0.00083
Y6 0.00715 -0.00821 -0.00048
Y7 0.00191 -0.00044 0.00016
Y8 0.00276 0.00131 0.00088
Y9 0.00528 0.00679 -0.00224
Y10 -0.00168 0.00026 0.00122
Y11 0.00019 -0.00092 0.00124
Y12 0.00002 0.00100 -0.00028
Y13 -0.00303 -0.00293 -0.00412
Y14 -0.00263 -0.00182 0.00763
Y15 -0.00022 0.00028 0.00038
Y16 -0.00136 -0.00034 0.00144
Y17 0.00039 -0.00122 0.00166
Y18 -0.04301 0.03360 0.00119
Y19 -0.00047 -0.00093 -0.00089
Y20 0.00148 0.00006 -0.00080
Y21 0.00599 -0.00441 0.00619
Y22 0.00306 -0.00246 -0.00043
Y23 0.00004 -0.00038 0.00035
Y24 0.00205 0.00091 -0.00177
Sn1 0.00088 -0.00200 0.00056
Sn2 -0.00001 -0.00013 0.00037
Sn3 0.00147 0.00041 -0.00053
Sn4 0.00665 -0.00284 -0.00724
Sn5 0.00043 -0.00150 0.00008
Sn6 0.00013 -0.00024 -0.00007
Sn7 0.00008 0.00001 -0.00039
Sn8 0.00632 0.00157 0.00406

Y18 moved by -0.00003 0.00607 -0.01372; energy -147559.110420
Zn1 -0.00056 0.00124 -0.00153
Zn2 0.00141 0.00199 -0.00042
Y1 0.00571 -0.00933 -0.01072
Y2 0.00074 0.02202 -0.01074
Y3 -0.00178 0.00078 -0.00026
Y4 0.00198 -0.00110 -0.00048
Y5 -0.00261 -0.00102 -0.00016
Y6 -0.00240 0.00376 -0.00177
Y7 0.00022 0.00045 -0.00090
Y8 0.00203 0.00070 0.00136
Y9 0.00129 0.00375 0.00073
Y10 0.00226 -0.00064 -0.00141
Y11 0.00082 0.00018 -0.00065
Y12 0.00016 0.00020 0.00017
Y13 -0.00015 -0.00744 -0.00157
Y14 -0.00010 0.01392 -0.01478
Y15 -0.00078 0.00043 0.00037
Y16 -0.00013 0.00005 0.00078
Y17 0.00092 0.00009 0.00134
Y18 -0.00418 -0.03386 0.06833
Y19 -0.00069 0.00104 0.00462
Y20 -0.00171 0.00103 0.00003
Y21 -0.00485 0.00183 -0.00713
Y22 -0.00014 -0.00298 -0.00559
Y23 0.00071 -0.00027 0.00022
Y24 0.00029 0.00159 -0.00290
Sn1 -0.00108 0.00098 -0.00169
Sn2 -0.00073 -0.00001 -0.00087
Sn3 -0.00042 -0.00007 0.00000
Sn4 0.00756 -0.00010 -0.00723
Sn5 0.00205 0.00078 -0.00072
Sn6 -0.00012 0.00007 0.00029
Sn7 -0.00019 -0.00022 -0.00071
Sn8 -0.00552 0.00014 -0.00599

Y18 moved by 0.00003 -0.00607 0.01372; energy -147559.110513
Zn1 0.00014 -0.00150 0.00257
Zn2 -0.00175 -0.00181 -0.00392
Y1 -0.00521 0.00897 0.00951
Y2 0.00055 -0.02364 0.01307
Y3 0.00216 0.00108 0.00001
Y4 -0.00140 -0.00127 -0.00035
Y5 0.00049 0.00148 0.00001
Y6 0.00312 -0.00424 -0.00102
Y7 0.00140 -0.00013 0.00147
Y8 0.00245 0.00053 0.00181
Y9 -0.00344 -0.00353 -0.00094
Y10 -0.00132 0.00169 0.00012
Y11 -0.00108 -0.00072 0.00119
Y12 -0.00029 0.00050 -0.00070
Y13 -0.00056 0.00718 0.00206
Y14 0.00064 -0.01355 0.01992
Y15 -0.00010 0.00059 0.00021
Y16 -0.00126 -0.00037 0.00101
Y17 -0.00034 -0.00124 0.00069
Y18 0.00376 0.03700 -0.07074
Y19 -0.00080 -0.00176 -0.00431
Y20 0.00145 -0.00235 0.00064
Y21 0.00470 -0.00212 0.00744
Y22 -0.00029 0.00093 0.00196
Y23 -0.00016 0.00004 0.00052
Y24 -0.00151 -0.00103 0.00400
Sn1 0.00204 -0.00187 0.00058
Sn2 -0.00012 -0.00067 0.00012
Sn3 -0.00046 -0.00040 -0.00095
Sn4 -0.00695 0.00186 0.00764
Sn5 -0.00091 -0.00243 0.00140
Sn6 -0.00042 0.00022 -0.00048
Sn7 -0.00093 0.00070 0.00079
Sn8 0.00641 0.00185 0.00467

Y20 moved by 0.00000 -0.01500 0.00000; energy -147559.110653
Zn1 -0.00011 0.00154 0.00048
Zn2 0.00178 -0.00076 -0.00261
Y1 0.00989 -0.02150 -0.00049
Y2 -0.01176 -0.00824 0.00709
Y3 0.00019 0.00091 -0.00118
Y4 -0.00024 -0.00124 0.00106
Y5 -0.00074 -0.00202 0.00171
Y6 0.00139 0.00015 0.00192
Y7 -0.00004 -0.00001 0.00132
Y8 0.00248 -0.00055 0.00217
Y9 -0.00013 -0.00093 -0.00061
Y10 -0.00002 0.00052 -0.00141
Y11 0.00218 -0.00246 -0.00351
Y12 -0.00054 0.00007 -0.00019
Y13 0.00050 -0.00059 0.00106
Y14 0.00126 -0.00018 0.00263
Y15 -0.00797 -0.00744 -0.00088
Y16 0.00712 -0.00509 -0.00143
Y17 -0.00099 -0.00151 0.00137
Y18 -0.00100 0.00151 0.00050
Y19 -0.00096 -0.00116 -0.00162
Y20 -0.00757 0.06203 -0.00328
Y21 -0.00037 0.00113 0.00014
Y22 0.00118 -0.00273 -0.00254
Y23 0.00107 -0.00017 -0.00292
Y24 0.00400 -0.00384 0.00250
Sn1 0.00051 0.00005 0.00060
Sn2 -0.00150 -0.00168 0.00071
Sn3 0.00048 -0.00300 0.00049
Sn4 0.00035 0.00092 0.00048
Sn5 0.00044 -0.00107 0.00005
Sn6 -0.00191 -0.00164 -0.00103
Sn7 0.00055 -0.00250 -0.00118
Sn8 0.00045 0.00148 -0.00141

Y20 moved by 0.00000 0.01500 0.00000; energy -147559.110503
Zn1 -0.00034 -0.00179 0.00056
Zn2 -0.00208 0.00099 -0.00171
Y1 -0.00921 0.02069 -0.00074
Y2 0.01320 0.00702 -0.00497
Y3 0.00021 0.00095 0.00100
Y4 0.00077 -0.00112 -0.00195
Y5 -0.00137 0.00253 -0.00197
Y6 -0.00065 -0.00074 -0.00483
Y7 0.00168 0.00033 -0.00076
Y8 0.00203 0.00181 0.00101
Y9 -0.00206 0.00113 0.00037
Y10 0.00093 0.00052 0.00016
Y11 -0.00251 0.00194 0.00418
Y12 0.00037 0.00054 -0.00035
Y13 -0.00126 0.00030 -0.00069
Y14 -0.00068 0.00035 0.00293
Y15 0.00685 0.00829 0.00150
Y16 -0.00863 0.00474 0.00328
Y17 0.00163 0.00032 0.00063
Y18 0.00058 0.00153 -0.00319
Y19 -0.00057 0.00040 0.00188
Y20 0.00728 -0.06330 0.00407
Y21 0.00000 -0.00134 -0.00004
Y22 -0.00162 0.00056 -0.00112
Y23 -0.00052 -0.00012 0.00374
Y24 -0.00500 0.00514 -0.00157
Sn1 0.00047 -0.00095 -0.00173
Sn2 0.00075 0.00101 -0.00152
Sn3 -0.00139 0.00253 -0.00147
Sn4 -0.00005 0.00090 0.00017
Sn5 0.00069 -0.00061 0.00063
Sn6 0.00147 0.00190 0.00088
Sn7 -0.00168 0.00298 0.00128
Sn8 0.00070 0.00057 0.00033

Y20 moved by -0.01370 0.00610 -0.00001; energy -147559.110541
Zn1 -0.00191 0.00105 0.00040
Zn2 -0.00205 0.00179 -0.00175
Y1 -0.00993 0.02237 0.00000
Y2 -0.00828 -0.00787 0.00640
Y3 0.00022 0.00067 0.00154
Y4 -0.00006 -0.00109 -0.00256
Y5 -0.00156 0.00396 -0.00262
Y6 0.00042 -0.00119 -0.00296
Y7 0.00016 -0.00063 -0.00047
Y8 0.00115 0.00159 0.00092
Y9 -0.00217 0.00045 0.00084
Y10 0.00020 0.00051 -0.00027
Y11 0.00001 0.00327 0.00244
Y12 -0.00433 -0.00039 -0.00209
Y13 -0.00070 -0.00003 0.00023
Y14 0.00003 -0.00006 0.00375
Y15 -0.00286 -0.00693 0.00147
Y16 -0.01805 0.01389 0.00207
Y17 0.00474 0.00076 0.00024
Y18 -0.00070 0.00339 -0.00283
Y19 -0.00059 -0.00119 0.00027
Y20 0.06729 -0.03294 -0.00532
Y21 -0.00048 -0.00042 -0.00018
Y22 -0.00363 0.00027 -0.00100
Y23 -0.00020 -0.00116 0.00188
Y24 -0.00363 -0.00185 0.00024
Sn1 0.00116 -0.00052 -0.00098
Sn2 -0.00697 -0.00159 0.00649
Sn3 -0.00160 0.00142 -0.00183
Sn4 -0.00019 0.00118 -0.00042
Sn5 -0.00034 -0.00119 0.00071
Sn6 -0.00451 -0.00063 -0.00536
Sn7 -0.00141 0.00201 0.00162
Sn8 0.00076 0.00107 -0.00086

Y20 moved by 0.01370 -0.00610 0.00001; energy -147559.110441
Zn1 0.00149 -0.00134 0.00065
Zn2 0.00177 -0.00154 -0.00256
Y1 0.01053 -0.02333 -0.00124
Y2 0.00956 0.00685 -0.00422
Y3 0.00018 0.00118 -0.00175
Y4 0.00056 -0.00127 0.00172
Y5 -0.00048 -0.00347 0.00239
Y6 0.00037 0.00068 0.00012
Y7 0.00145 0.00098 0.00105
Y8 0.00334 -0.00037 0.00226
Y9 -0.00004 -0.00027 -0.00110
Y10 0.00072 0.00054 -0.00104
Y11 -0.00022 -0.00380 -0.00186
Y12 0.00436 0.00100 0.00169
Y13 -0.00005 -0.00028 0.00013
Y14 0.00057 0.00022 0.00181
Y15 0.00211 0.00799 -0.00087
Y16 0.01621 -0.01400 -0.00024
Y17 -0.00419 -0.00198 0.00179
Y18 0.00025 -0.00036 0.00016
Y19 -0.00091 0.00050 0.00005
Y20 -0.06728 0.03162 0.00601
Y21 0.00012 0.00022 0.00028
Y22 0.00339 -0.00251 -0.00279
Y23 0.00075 0.00095 -0.00112
Y24 0.00258 0.00268 0.00068
Sn1 -0.00020 -0.00036 -0.00014
Sn2 0.00590 0.00085 -0.00698
Sn3 0.00074 -0.00188 0.00089
Sn4 0.00051 0.00065 0.00108
Sn5 0.00147 -0.00046 -0.00003
Sn6 0.00374 0.00085 0.00493
Sn7 0.00031 -0.00151 -0.00155
Sn8 0.00038 0.00099 -0.00021

Y20 moved by -0.00003 0.00607 -0.01372; energy -147559.110676
Zn1 -0.00142 0.00029 -0.00093
Zn2 -0.00105 -0.00002 -0.00220
Y1 -0.00372 0.00998 -0.00083
Y2 0.01148 0.00644 -0.00422
Y3 0.00065 0.00104 0.00030
Y4 0.00012 -0.00113 -0.00120
Y5 -0.00154 0.00789 -0.00708
Y6 0.00127 -0.00142 -0.00262
Y7 0.00153 -0.00076 -0.00071
Y8 0.00277 0.00130 0.00050
Y9 -0.00201 0.00073 -0.00035
Y10 0.00038 0.00078 -0.00050
Y11 0.00062 -0.00655 -0.00508
Y12 -0.00297 0.00235 -0.00365
Y13 -0.00096 0.00013 -0.00038
Y14 -0.00072 -0.00003 0.00181
Y15 0.00304 0.00307 0.00252
Y16 -0.00450 0.00089 0.00413
Y17 0.00039 -0.00028 0.00046
Y18 0.00092 0.00081 -0.00272
Y19 -0.00187 -0.00006 -0.00006
Y20 -0.00416 -0.02958 0.04325
Y21 -0.00062 -0.00018 0.00017
Y22 0.00207 -0.00165 -0.00451
Y23 -0.00077 -0.00055 0.00278
Y24 -0.00175 0.00033 -0.00238
Sn1 0.00055 -0.00117 -0.00235
Sn2 0.00671 0.00332 -0.00687
Sn3 -0.00154 0.00175 -0.00078
Sn4 -0.00059 0.00083 -0.00034
Sn5 0.00130 -0.00067 -0.00020
Sn6 -0.00418 -0.00045 -0.00487
Sn7 -0.00008 0.00108 0.00017
Sn8 0.00064 0.00145 -0.00127

Y20 moved by 0.00003 -0.00607 0.01372; energy -147559.110653
Zn1 0.00097 -0.00057 0.00200
Zn2 0.00078 0.00023 -0.00209
Y1 0.00417 -0.01047 -0.00046
Y2 -0.01002 -0.00755 0.00638
Y3 -0.00025 0.00083 -0.00051
Y4 0.00041 -0.00123 0.00035
Y5 -0.00063 -0.00710 0.00645
Y6 -0.00049 0.00089 -0.00026
Y7 0.00007 0.00110 0.00126
Y8 0.00170 -0.00008 0.00266
Y9 -0.00021 -0.00055 0.00011
Y10 0.00054 0.00031 -0.00075
Y11 -0.00085 0.00612 0.00567
Y12 0.00301 -0.00173 0.00325
Y13 0.00021 -0.00043 0.00078
Y14 0.00131 0.00022 0.00375
Y15 -0.00387 -0.00199 -0.00197
Y16 0.00318 -0.00121 -0.00233
Y17 0.00020 -0.00092 0.00155
Y18 -0.00135 0.00221 0.00003
Y19 0.00037 -0.00065 0.00041
Y20 0.00389 0.02792 -0.04236
Y21 0.00029 -0.00002 -0.00006
Y22 -0.00239 -0.00054 0.00076
Y23 0.00135 0.00017 -0.00191
Y24 0.00067 0.00043 0.00328
Sn1 0.00042 0.00026 0.00124
Sn2 -0.00784 -0.00404 0.00631
Sn3 0.00068 -0.00223 -0.00016
Sn4 0.00089 0.00098 0.00101
Sn5 -0.00017 -0.00099 0.00089
Sn6 0.00347 0.00068 0.00459
Sn7 -0.00103 -0.00062 -0.00008
Sn8 0.00050 0.00058 0.00020

Y23 moved by -0.01370 0.00610 -0.00001; energy -147559.110516
Zn1 -0.00156 0.00018 0.00135
Zn2 -0.00216 0.00020 -0.00116
Y1 -0.00453 0.00177 0.00126
Y2 0.00028 -0.00008 0.00117
Y3 -0.00445 0.00759 0.00606
Y4 0.00032 -0.00343 0.00145
Y5 0.00030 -0.00039 -0.00094
Y6 0.00007 0.00029 -0.00084
Y7 -0.00334 -0.00045 0.00072
Y8 -0.00054 0.00067 0.00148
Y9 -0.00099 0.00053 -0.00071
Y10 -0.00005 0.00045 -0.00044
Y11 0.00014 -0.00248 0.00166
Y12 -0.00258 -0.00005 0.00054
Y13 -0.00492 -0.00145 -0.00404
Y14 -0.00052 0.00174 0.00216
Y15 -0.00334 -0.00086 -0.00813
Y16 -0.00160 0.00084 0.00086
Y17 0.00000 -0.00083 0.00026
Y18 -0.00053 0.00047 -0.00128
Y19 -0.00766 0.00222 0.00329
Y20 0.00020 0.00007 -0.00022
Y21 -0.00035 0.00048 -0.00046
Y22 -0.00022 -0.00023 -0.00180
Y23 0.06156 -0.02692 0.01470
Y24 -0.00114 -0.00041 -0.00042
Sn1 -0.00517 0.00828 -0.00886
Sn2 -0.00993 0.01205 -0.00535
Sn3 -0.00096 -0.00056 -0.00014
Sn4 -0.00068 0.00082 -0.00020
Sn5 0.00035 -0.00052 -0.00057
Sn6 -0.00117 0.00057 0.00134
Sn7 -0.00357 -0.00204 -0.00141
Sn8 -0.00124 0.00150 -0.00137

Y23 moved by 0.01370 -0.00610 0.00001; energy -147559.110580
Zn1 0.00115 -0.00048 -0.00029
Zn2 0.00189 0.00003 -0.00317
Y1 0.00505 -0.00228 -0.00270
Y2 0.00101 -0.00107 0.00092
Y3 0.00474 -0.00557 -0.00611
Y4 0.00019 0.00108 -0.00229
Y5 -0.00238 0.00086 0.00084
Y6 0.00072 -0.00082 -0.00198
Y7 0.00476 0.00076 -0.00014
Y8 0.00497 0.00058 0.00167
Y9 -0.00122 -0.00032 0.00043
Y10 0.00098 0.00060 -0.00082
Y11 -0.00040 0.00198 -0.00112
Y12 0.00252 0.00077 -0.00106
Y13 0.00427 0.00118 0.00457
Y14 0.00111 -0.00157 0.00340
Y15 0.00247 0.00182 0.00860
Y16 0.00022 -0.00110 0.00091
Y17 0.00058 -0.00040 0.00175
Y18 0.00013 0.00255 -0.00137
Y19 0.00651 -0.00314 -0.00302
Y20 -0.00045 -0.00140 0.00092
Y21 -0.00005 -0.00065 0.00058
Y22 -0.00023 -0.00196 -0.00181
Y23 -0.06077 0.02638 -0.01394
Y24 0.00009 0.00106 0.00134
Sn1 0.00622 -0.00945 0.00805
Sn2 0.00854 -0.01207 0.00426
Sn3 0.00009 0.00008 -0.00080
Sn4 0.00101 0.00101 0.00088
Sn5 0.00080 -0.00113 0.00126
Sn6 0.00066 -0.00029 -0.00150
Sn7 0.00245 0.00250 0.00148
Sn8 0.00236 0.00046 0.00025

Y23 moved by -0.00003 0.00607 -0.01372; energy -147559.110468
Zn1 0.00034 0.00018 -0.00037
Zn2 0.00088 0.00019 -0.00190
Y1 0.00364 0.00177 -0.00264
Y2 0.00111 -0.00008 0.00048
Y3 0.00238 -0.00156 -0.00038
Y4 0.00699 0.00556 -0.00483
Y5 -0.00079 -0.00040 -0.00398
Y6 -0.00044 0.00027 -0.00596
Y7 0.00022 -0.00043 0.00183
Y8 0.00248 0.00066 0.00121
Y9 -0.00091 0.00053 -0.00032
Y10 0.00066 0.00046 -0.00127
Y11 0.00079 -0.00247 0.00070
Y12 0.00227 0.00239 -0.00198
Y13 -0.00590 -0.00143 -0.00342
Y14 0.00005 0.00172 0.00177
Y15 -0.00693 -0.00085 -0.00880
Y16 -0.00294 0.00084 0.00002
Y17 0.00031 -0.00067 0.00019
Y18 -0.00059 0.00091 -0.00167
Y19 -0.00295 -0.00011 0.00081
Y20 0.00050 -0.00368 0.00145
Y21 -0.00002 0.00030 -0.00051
Y22 -0.00025 -0.00068 -0.00221
Y23 0.01474 -0.02641 0.05820
Y24 -0.00085 0.00338 0.00128
Sn1 -0.00545 0.01149 -0.01285
Sn2 -0.00770 0.00871 -0.00576
Sn3 -0.00037 -0.00069 -0.00152
Sn4 0.00072 0.00075 0.00016
Sn5 0.00173 -0.00046 -0.00022
Sn6 -0.00057 0.00070 -0.00005
Sn7 -0.00148 0.00108 -0.00196
Sn8 -0.00166 -0.00196 -0.00553

Y23 moved by 0.00003 -0.00607 0.01372; energy -147559.110664
Zn1 -0.00078 -0.00047 0.00143
Zn2 -0.00115 0.00002 -0.00238
Y1 -0.00304 -0.00223 0.00117
Y2 0.00020 -0.00105 0.00162
Y3 -0.00199 0.00345 0.00015
Y4 -0.00666 -0.00807 0.00408
Y5 -0.00130 0.00087 0.00396
Y6 0.00124 -0.00083 0.00317
Y7 0.00137 0.00075 -0.00127
Y8 0.00199 0.00056 0.00196
Y9 -0.00127 -0.00034 0.00003
Y10 0.00027 0.00059 0.00002
Y11 -0.00109 0.00197 -0.00016
Y12 -0.00239 -0.00170 0.00147
Y13 0.00525 0.00117 0.00386
Y14 0.00055 -0.00158 0.00380
Y15 0.00585 0.00183 0.00922
Y16 0.00154 -0.00111 0.00174
Y17 0.00028 -0.00052 0.00181
Y18 0.00018 0.00213 -0.00098
Y19 0.00141 -0.00055 -0.00047
Y20 -0.00074 0.00239 -0.00086
Y21 -0.00032 -0.00052 0.00063
Y22 -0.00017 -0.00154 -0.00140
Y23 -0.01417 0.02663 -0.05789
Y24 -0.00023 -0.00273 -0.00040
Sn1 0.00682 -0.01315 0.01239
Sn2 0.00660 -0.00913 0.00494
Sn3 -0.00051 0.00020 0.00056
Sn4 -0.00040 0.00108 0.00052
Sn5 -0.00060 -0.00121 0.00088
Sn6 0.00003 -0.00042 -0.00013
Sn7 0.00042 -0.00053 0.00207
Sn8 0.00285 0.00403 0.00448

Sn1 moved by 0.00000 -0.01500 0.00000; energy -147559.110272
Zn1 0.00106 -0.00097 -0.00017
Zn2 -0.00011 -0.00010 -0.00238
Y1 0.00018 -0.00053 0.00163
Y2 -0.00006 0.00067 -0.00006
Y3 -0.00001 -0.00130 -0.00022
Y4 -0.00022 0.00027 -0.00035
Y5 0.00323 -0.01098 -0.00681
Y6 -0.00333 -0.01029 0.00542
Y7 0.00111 -0.00004 0.00005
Y8 0.00176 0.00053 0.00162
Y9 -0.00056 -0.00004 -0.00006
Y10 0.00001 0.00058 -0.00098
Y11 -0.00303 -0.01189 -0.00740
Y12 -0.00083 -0.00145 -0.00008
Y13 -0.01849 -0.01966 -0.00146
Y14 0.01854 -0.02017 0.00056
Y15 -0.00036 0.00089 0.00031
Y16 -0.00090 -0.00019 0.00069
Y17 0.00062 -0.00115 0.00133
Y18 0.00036 -0.00103 -0.00090
Y19 -0.00196 -0.00300 0.00166
Y20 0.00000 -0.00017 -0.00022
Y21 0.00007 -0.00019 0.00028
Y22 0.00136 -0.00331 0.00008
Y23 0.00473 -0.01141 0.00846
Y24 -0.00077 0.00079 -0.00023
Sn1 -0.00192 0.10090 -0.00179
Sn2 -0.00058 -0.00076 -0.00044
Sn3 -0.00056 -0.00059 -0.00041
Sn4 0.00034 -0.00113 0.00093
Sn5 0.00062 -0.00092 0.00043
Sn6 -0.00083 0.00004 0.00025
Sn7 -0.00008 0.00011 0.00017
Sn8 0.00062 -0.00352 0.00011

Sn1 moved by 0.00000 0.01500 0.00000; energy -147559.110297
Zn1 -0.00151 0.00068 0.00122
Zn2 -0.00017 0.00032 -0.00190
Y1 0.00030 0.00003 -0.00281
Y2 0.00134 -0.00180 0.00217
Y3 0.00040 0.00316 -0.00002
Y4 0.00089 -0.00263 -0.00050
Y5 -0.00555 0.01180 0.00708
Y6 0.00388 0.00936 -0.00779
Y7 0.00052 0.00037 0.00049
Y8 0.00271 0.00071 0.00153
Y9 -0.00165 0.00023 -0.00019
Y10 0.00090 0.00047 -0.00026
Y11 0.00256 0.01102 0.00750
Y12 0.00071 0.00211 -0.00044
Y13 0.01862 0.02010 0.00194
Y14 -0.01706 0.01958 0.00491
Y15 -0.00050 0.00013 0.00029
Y16 -0.00050 -0.00011 0.00111
Y17 -0.00003 -0.00008 0.00068
Y18 -0.00076 0.00405 -0.00177
Y19 0.00040 0.00229 -0.00128
Y20 -0.00028 -0.00117 0.00090
Y21 -0.00040 0.00000 -0.00017
Y22 -0.00187 0.00115 -0.00377
Y23 -0.00441 0.01165 -0.00825
Y24 -0.00031 -0.00013 0.00112
Sn1 0.00203 -0.10185 0.00071
Sn2 -0.00027 0.00007 -0.00031
Sn3 -0.00031 0.00012 -0.00053
Sn4 -0.00001 0.00295 -0.00025
Sn5 0.00044 -0.00075 0.00025
Sn6 0.00033 0.00024 -0.00043
Sn7 -0.00101 0.00037 -0.00007
Sn8 0.00054 0.00556 -0.00118

Sn1 moved by -0.01370 0.00610 -0.00001; energy -147559.110134
Zn1 -0.00107 0.00115 0.00155
Zn2 -0.00045 0.00008 -0.00201
Y1 0.00105 -0.00030 -0.00133
Y2 0.00083 -0.00174 0.00116
Y3 -0.00114 0.00170 -0.00001
Y4 -0.03651 -0.00226 -0.00002
Y5 -0.00660 0.00827 0.00557
Y6 -0.00154 0.00074 -0.00076
Y7 0.00047 -0.00090 -0.00055
Y8 0.00189 0.00130 0.00063
Y9 -0.00196 -0.00087 0.00104
Y10 -0.00001 0.00157 0.00039
Y11 -0.00207 0.00071 0.00002
Y12 0.00016 0.00030 0.00027
Y13 -0.00714 -0.00806 -0.00047
Y14 -0.02043 0.02331 0.00451
Y15 -0.00111 0.00015 0.00036
Y16 -0.00031 -0.00017 0.00074
Y17 -0.00012 -0.00031 0.00060
Y18 -0.00032 0.00371 -0.00256
Y19 -0.00566 0.00056 0.00504
Y20 0.00049 -0.00085 0.00064
Y21 -0.00045 -0.00003 0.00035
Y22 -0.00713 0.00107 -0.00893
Y23 -0.00534 0.00911 -0.00738
Y24 -0.00030 0.00025 0.00073
Sn1 0.11071 -0.04318 0.00169
Sn2 -0.00058 -0.00011 -0.00039
Sn3 -0.00054 -0.00018 -0.00037
Sn4 -0.00279 0.00206 -0.00001
Sn5 -0.00706 -0.00089 0.00041
Sn6 -0.00224 0.00013 0.00183
Sn7 -0.00333 0.00084 -0.00205
Sn8 0.00060 0.00284 -0.00072

Sn1 moved by 0.01370 -0.00610 0.00001; energy -147559.110187
Zn1 0.00062 -0.00144 -0.00049
Zn2 0.00017 0.00014 -0.00228
Y1 -0.00059 -0.00020 0.00016
Y2 0.00045 0.00062 0.00092
Y3 0.00157 0.00017 -0.00024
Y4 0.03510 -0.00030 -0.00080
Y5 0.00446 -0.00756 -0.00546
Y6 0.00235 -0.00117 -0.00215
Y7 0.00117 0.00123 0.00111
Y8 0.00256 -0.00007 0.00254
Y9 -0.00026 0.00108 -0.00131
Y10 0.00094 -0.00052 -0.00164
Y11 0.00186 -0.00114 0.00059
Y12 -0.00029 0.00035 -0.00078
Y13 0.00641 0.00791 0.00085
Y14 0.02212 -0.02456 0.00091
Y15 0.00022 0.00089 0.00024
Y16 -0.00108 -0.00014 0.00105
Y17 0.00071 -0.00093 0.00140
Y18 -0.00010 -0.00069 -0.00012
Y19 0.00430 -0.00120 -0.00495
Y20 -0.00078 -0.00048 0.00005
Y21 0.00010 -0.00017 -0.00023
Y22 0.00693 -0.00326 0.00567
Y23 0.00587 -0.00902 0.00779
Y24 -0.00079 0.00041 0.00014
Sn1 -0.10927 0.04294 -0.00281
Sn2 -0.00026 -0.00057 -0.00035
Sn3 -0.00033 -0.00029 -0.00058
Sn4 0.00310 -0.00026 0.00069
Sn5 0.00828 -0.00077 0.00027
Sn6 0.00170 0.00015 -0.00197
Sn7 0.00222 -0.00035 0.00213
Sn8 0.00056 -0.00079 -0.00034

Sn1 moved by -0.00003 0.00607 -0.01372; energy -147559.110592
Zn1 0.00019 -0.00115 -0.00045
Zn2 -0.00011 0.00040 -0.00207
Y1 0.00087 0.00023 -0.00387
Y2 0.00053 -0.00154 0.00114
Y3 0.00023 0.00193 0.00008
Y4 0.00024 -0.00202 -0.00035
Y5 0.00123 -0.00181 -0.00349
Y6 0.00561 0.01086 -0.01150
Y7 0.00085 -0.00064 -0.00020
Y8 0.00294 0.00124 0.00150
Y9 -0.00161 0.00038 -0.00050
Y10 0.00036 0.00018 -0.00102
Y11 -0.00264 -0.00270 -0.00325
Y12 0.00096 0.00226 -0.00125
Y13 0.00397 0.00487 0.00060
Y14 -0.00484 0.00593 0.00331
Y15 -0.00054 -0.00150 0.00151
Y16 -0.00054 0.00095 0.00187
Y17 -0.00010 -0.00046 0.00025
Y18 -0.00117 0.00336 -0.00228
Y19 0.00488 0.00146 -0.00618
Y20 -0.00014 0.00020 -0.00077
Y21 0.00027 -0.00018 -0.00054
Y22 -0.00626 0.00173 -0.00859
Y23 -0.00640 0.01357 -0.01216
Y24 -0.00112 0.00094 -0.00034
Sn1 0.00322 -0.04267 0.05340
Sn2 -0.00111 -0.00042 -0.00042
Sn3 0.00030 -0.00012 -0.00066
Sn4 0.00009 0.00155 0.00007
Sn5 0.00052 -0.00076 0.00077
Sn6 0.00263 0.00060 -0.00230
Sn7 -0.00395 0.00104 -0.00222
Sn8 0.00065 0.00227 -0.00010

Sn1 moved by 0.00003 -0.00607 0.01372; energy -147559.110503
Zn1 -0.00062 0.00085 0.00152
Zn2 -0.00016 -0.00018 -0.00222
Y1 -0.00039 -0.00074 0.00268
Y2 0.00076 0.00041 0.00094
Y3 0.00017 -0.00006 -0.00033
Y4 0.00053 -0.00033 -0.00048
Y5 -0.00336 0.00236 0.00337
Y6 -0.00519 -0.01214 0.00930
Y7 0.00080 0.00096 0.00075
Y8 0.00154 0.00001 0.00166
Y9 -0.00060 -0.00020 0.00024
Y10 0.00058 0.00088 -0.00022
Y11 0.00235 0.00208 0.00374
Y12 -0.00108 -0.00158 0.00073
Y13 -0.00473 -0.00518 -0.00018
Y14 0.00543 -0.00576 0.00217
Y15 -0.00035 0.00252 -0.00092
Y16 -0.00084 -0.00125 -0.00007
Y17 0.00068 -0.00077 0.00175
Y18 0.00077 -0.00036 -0.00039
Y19 -0.00602 -0.00215 0.00617
Y20 -0.00014 -0.00153 0.00143
Y21 -0.00062 -0.00002 0.00066
Y22 0.00620 -0.00397 0.00534
Y23 0.00659 -0.01297 0.01223
Y24 0.00004 -0.00030 0.00128
Sn1 -0.00234 0.04175 -0.05450
Sn2 0.00027 -0.00025 -0.00032
Sn3 -0.00117 -0.00036 -0.00029
Sn4 0.00021 0.00027 0.00061
Sn5 0.00057 -0.00090 -0.00010
Sn6 -0.00320 -0.00032 0.00215
Sn7 0.00280 -0.00055 0.00228
Sn8 0.00053 -0.00022 -0.00096

Sn2 moved by 0.00000 -0.01500 0.00000; energy -147559.110323
Zn1 -0.00121 -0.00005 0.00074
Zn2 0.00102 -0.00055 -0.00058
Y1 0.00183 0.00079 -0.00179
Y2 0.00077 -0.00114 0.00065
Y3 0.00014 0.00184 -0.00016
Y4 0.00055 -0.00370 -0.00068
Y5 -0.00141 0.00015 0.00011
Y6 0.00052 -0.00026 -0.00207
Y7 -0.00876 -0.01260 0.00575
Y8 0.01058 -0.01144 -0.00272
Y9 -0.00082 0.00001 0.00047
Y10 0.00012 0.00037 -0.00077
Y11 -0.00684 -0.00945 -0.00325
Y12 0.00032 0.00012 -0.00071
Y13 -0.00016 -0.00050 0.00023
Y14 0.00041 0.00072 0.00275
Y15 0.00106 -0.01908 -0.01754
Y16 0.00065 -0.01743 0.01601
Y17 -0.00006 -0.00253 0.00045
Y18 -0.00047 0.00145 -0.00100
Y19 -0.00034 0.00011 -0.00002
Y20 -0.00209 -0.00203 0.00381
Y21 -0.00175 -0.00200 -0.00200
Y22 -0.00041 -0.00124 -0.00125
Y23 0.00837 -0.01229 0.00489
Y24 -0.00123 -0.00240 0.00072
Sn1 0.00056 -0.00086 -0.00083
Sn2 0.00039 0.09959 -0.00092
Sn3 -0.00087 -0.00223 -0.00058
Sn4 0.00021 0.00030 0.00047
Sn5 0.00028 -0.00101 0.00099
Sn6 -0.00036 0.00000 -0.00002
Sn7 -0.00098 -0.00357 0.00021
Sn8 -0.00003 0.00090 -0.00135

Sn2 moved by 0.00000 0.01500 0.00000; energy -147559.110270
Zn1 0.00078 -0.00024 0.00032
Zn2 -0.00129 0.00076 -0.00371
Y1 -0.00136 -0.00130 0.00062
Y2 0.00052 0.00002 0.00145
Y3 0.00026 0.00002 -0.00019
Y4 -0.00003 0.00134 -0.00014
Y5 -0.00067 0.00031 -0.00029
Y6 0.00027 -0.00026 -0.00076
Y7 0.00984 0.01244 -0.00489
Y8 -0.00658 0.01304 0.00614
Y9 -0.00141 0.00020 -0.00073
Y10 0.00079 0.00067 -0.00049
Y11 0.00704 0.00934 0.00402
Y12 -0.00047 0.00056 0.00019
Y13 -0.00058 0.00020 0.00014
Y14 0.00017 -0.00054 0.00281
Y15 -0.00183 0.01939 0.01727
Y16 -0.00214 0.01783 -0.01501
Y17 0.00064 0.00133 0.00153
Y18 0.00006 0.00157 -0.00168
Y19 -0.00115 -0.00083 0.00037
Y20 0.00177 0.00066 -0.00305
Y21 0.00145 0.00180 0.00217
Y22 -0.00004 -0.00094 -0.00239
Y23 -0.00732 0.01173 -0.00394
Y24 0.00014 0.00304 0.00016
Sn1 0.00041 -0.00004 -0.00028
Sn2 -0.00112 -0.10018 0.00082
Sn3 0.00000 0.00176 -0.00038
Sn4 0.00010 0.00153 0.00021
Sn5 0.00088 -0.00065 -0.00034
Sn6 -0.00017 0.00027 -0.00008
Sn7 -0.00013 0.00406 -0.00013
Sn8 0.00116 0.00114 0.00027

Sn2 moved by -0.01370 0.00610 -0.00001; energy -147559.110574
Zn1 -0.00013 -0.00007 0.00047
Zn2 -0.00236 0.00128 -0.00382
Y1 -0.00120 -0.00029 0.00105
Y2 0.00061 -0.00079 0.00094
Y3 0.00032 0.00031 -0.00031
Y4 0.00044 -0.00020 -0.00019
Y5 -0.00111 -0.00008 0.00032
Y6 -0.00030 0.00021 -0.00112
Y7 -0.00424 -0.00446 0.00393
Y8 -0.00841 0.01401 0.00829
Y9 -0.00200 0.00110 -0.00030
Y10 0.00022 -0.00002 -0.00111
Y11 -0.00485 -0.00418 -0.00273
Y12 -0.00202 0.00014 -0.00044
Y13 0.00043 -0.00118 0.00036
Y14 0.00143 0.00155 0.00263
Y15 -0.00138 0.01058 0.00951
Y16 -0.00114 0.00950 -0.00787
Y17 0.00013 -0.00110 0.00076
Y18 -0.00065 0.00123 -0.00192
Y19 -0.00245 -0.00086 0.00065
Y20 -0.00612 -0.00109 0.00563
Y21 -0.00485 0.00063 -0.00455
Y22 -0.00091 -0.00076 -0.00181
Y23 -0.00873 0.01140 -0.00528
Y24 -0.00067 0.00041 0.00125
Sn1 0.00023 -0.00042 -0.00121
Sn2 0.05361 -0.04034 -0.00345
Sn3 -0.00014 0.00085 -0.00048
Sn4 -0.00004 0.00110 0.00114
Sn5 -0.00194 -0.00136 0.00336
Sn6 0.00019 0.00005 -0.00007
Sn7 -0.00021 0.00219 -0.00028
Sn8 -0.00176 0.00066 -0.00336

Sn2 moved by 0.01370 -0.00610 0.00001; energy -147559.110532
Zn1 -0.00031 -0.00022 0.00060
Zn2 0.00207 -0.00105 -0.00048
Y1 0.00166 -0.00021 -0.00225
Y2 0.00068 -0.00035 0.00117
Y3 0.00010 0.00154 -0.00007
Y4 0.00009 -0.00217 -0.00065
Y5 -0.00098 0.00055 -0.00050
Y6 0.00110 -0.00076 -0.00173
Y7 0.00585 0.00470 -0.00335
Y8 0.01227 -0.01199 -0.00471
Y9 -0.00022 -0.00088 0.00002
Y10 0.00069 0.00106 -0.00014
Y11 0.00463 0.00373 0.00329
Y12 0.00187 0.00053 -0.00007
Y13 -0.00117 0.00088 0.00000
Y14 -0.00085 -0.00137 0.00296
Y15 0.00039 -0.00970 -0.00907
Y16 -0.00015 -0.00967 0.00953
Y17 0.00046 -0.00009 0.00123
Y18 0.00024 0.00180 -0.00076
Y19 0.00100 0.00013 -0.00032
Y20 0.00610 -0.00013 -0.00523
Y21 0.00424 -0.00090 0.00438
Y22 0.00046 -0.00142 -0.00183
Y23 0.00991 -0.01234 0.00640
Y24 -0.00040 0.00023 -0.00037
Sn1 0.00074 -0.00048 0.00008
Sn2 -0.05447 0.03959 0.00282
Sn3 -0.00073 -0.00133 -0.00046
Sn4 0.00035 0.00072 -0.00047
Sn5 0.00307 -0.00031 -0.00264
Sn6 -0.00071 0.00022 -0.00005
Sn7 -0.00090 -0.00170 0.00034
Sn8 0.00293 0.00139 0.00234

Sn2 moved by -0.00003 0.00607 -0.01372; energy -147559.110174
Zn1 -0.00013 -0.00014 0.00064
Zn2 -0.00157 0.00111 -0.00326
Y1 0.00008 -0.00129 -0.00020
Y2 0.00073 -0.00036 0.00131
Y3 0.00001 0.00000 -0.03228
Y4 0.00009 -0.00016 -0.00171
Y5 -0.00172 -0.00066 -0.00083
Y6 -0.00037 0.00086 -0.00166
Y7 0.00912 0.00977 -0.00526
Y8 0.00223 0.00125 0.00001
Y9 -0.00010 -0.00096 -0.00066
Y10 0.00128 0.00108 -0.00118
Y11 -0.00088 0.00046 -0.00111
Y12 -0.00030 0.00053 0.00020
Y13 -0.00019 -0.00005 0.00075
Y14 0.00022 -0.00021 0.00268
Y15 -0.00014 -0.00710 -0.00722
Y16 -0.00181 0.02195 -0.01925
Y17 0.00000 -0.00077 0.00097
Y18 -0.00077 0.00171 -0.00189
Y19 -0.00122 -0.00049 0.00081
Y20 0.00802 0.00091 -0.00730
Y21 -0.00503 0.00048 -0.00356
Y22 0.00026 -0.00097 -0.00284
Y23 -0.00587 0.00842 -0.00508
Y24 0.00082 0.00254 -0.00003
Sn1 0.00041 -0.00034 -0.00053
Sn2 -0.00412 -0.04182 0.10397
Sn3 -0.00018 0.00067 -0.00333
Sn4 0.00027 0.00122 0.00015
Sn5 0.00300 -0.00050 -0.00251
Sn6 -0.00029 0.00027 -0.00749
Sn7 -0.00062 0.00163 0.00011
Sn8 -0.00122 0.00097 -0.00241

Sn2 moved by 0.00003 -0.00607 0.01372; energy -147559.110232
Zn1 -0.00032 -0.00016 0.00042
Zn2 0.00130 -0.00091 -0.00102
Y1 0.00036 0.00079 -0.00097
Y2 0.00056 -0.00077 0.00080
Y3 0.00042 0.00205 0.03384
Y4 0.00043 -0.00221 0.00086
Y5 -0.00037 0.00112 0.00068
Y6 0.00116 -0.00138 -0.00117
Y7 -0.00785 -0.00978 0.00588
Y8 0.00232 -0.00014 0.00310
Y9 -0.00211 0.00116 0.00040
Y10 -0.00034 -0.00003 -0.00005
Y11 0.00055 -0.00108 0.00162
Y12 0.00017 0.00015 -0.00071
Y13 -0.00056 -0.00024 -0.00039
Y14 0.00036 0.00038 0.00289
Y15 -0.00071 0.00796 0.00777
Y16 0.00027 -0.02094 0.02003
Y17 0.00059 -0.00043 0.00103
Y18 0.00036 0.00132 -0.00078
Y19 -0.00029 -0.00023 -0.00047
Y20 -0.00791 -0.00221 0.00776
Y21 0.00445 -0.00075 0.00358
Y22 -0.00070 -0.00121 -0.00081
Y23 0.00675 -0.00889 0.00586
Y24 -0.00190 -0.00190 0.00093
Sn1 0.00056 -0.00056 -0.00059
Sn2 0.00330 0.04067 -0.10514
Sn3 -0.00069 -0.00113 0.00239
Sn4 0.00004 0.00060 0.00052
Sn5 -0.00187 -0.00116 0.00320
Sn6 -0.00023 0.00000 0.00724
Sn7 -0.00049 -0.00114 -0.00003
Sn8 0.00239 0.00108 0.00135

Sn3 moved by 0.00000 -0.01500 0.00000; energy -147559.110274
Zn1 -0.00051 -0.00037 0.00046
Zn2 -0.00057 -0.00022 -0.00131
Y1 -0.00070 0.00042 -0.00193
Y2 0.00277 -0.00091 0.00113
Y3 0.00023 0.00165 0.00022
Y4 0.00028 -0.00342 -0.00043
Y5 0.00677 -0.01108 -0.00446
Y6 -0.00578 -0.01017 0.00229
Y7 0.00093 0.00018 -0.00019
Y8 0.00195 0.00056 0.00204
Y9 -0.00875 -0.01170 -0.00344
Y10 0.00831 -0.01031 0.00354
Y11 0.00028 -0.00025 0.00077
Y12 0.00001 0.00018 -0.00008
Y13 -0.00020 0.00007 0.00039
Y14 0.00015 0.00023 0.00267
Y15 -0.00226 -0.01678 -0.01569
Y16 -0.00248 -0.01876 0.01715
Y17 0.00231 -0.00426 -0.00064
Y18 -0.00077 0.00183 -0.00101
Y19 -0.00062 -0.00056 0.00041
Y20 0.00044 -0.00342 0.00131
Y21 0.00013 -0.00222 -0.00059
Y22 -0.00086 -0.00055 -0.00198
Y23 -0.00010 -0.00024 -0.00018
Y24 0.00102 -0.00144 0.00182
Sn1 0.00039 -0.00080 -0.00059
Sn2 -0.00011 -0.00233 -0.00026
Sn3 -0.00371 0.09876 -0.00151
Sn4 0.00002 0.00035 0.00027
Sn5 0.00086 -0.00091 0.00095
Sn6 0.00037 -0.00456 -0.00009
Sn7 -0.00041 0.00011 -0.00008
Sn8 0.00062 0.00094 -0.00099

Sn3 moved by 0.00000 0.01500 0.00000; energy -147559.110331
Zn1 0.00007 0.00008 0.00060
Zn2 0.00029 0.00044 -0.00298
Y1 0.00117 -0.00092 0.00075
Y2 -0.00148 -0.00023 0.00097
Y3 0.00017 0.00020 -0.00033
Y4 0.00024 0.00105 -0.00042
Y5 -0.00838 0.01111 0.00404
Y6 0.00699 0.00998 -0.00533
Y7 0.00069 0.00016 0.00075
Y8 0.00251 0.00067 0.00111
Y9 0.00609 0.01154 0.00293
Y10 -0.00791 0.01183 -0.00506
Y11 -0.00052 -0.00029 -0.00023
Y12 -0.00014 0.00050 -0.00044
Y13 -0.00055 -0.00037 -0.00002
Y14 0.00044 -0.00005 0.00288
Y15 0.00149 0.01848 0.01709
Y16 0.00101 0.01775 -0.01451
Y17 -0.00167 0.00301 0.00257
Y18 0.00036 0.00119 -0.00166
Y19 -0.00089 -0.00015 -0.00007
Y20 -0.00071 0.00210 -0.00060
Y21 -0.00047 0.00201 0.00071
Y22 0.00042 -0.00162 -0.00167
Y23 0.00070 0.00002 0.00091
Y24 -0.00214 0.00211 -0.00100
Sn1 0.00058 -0.00010 -0.00054
Sn2 -0.00073 0.00165 -0.00046
Sn3 0.00288 -0.09919 -0.00012
Sn4 0.00029 0.00147 0.00040
Sn5 0.00030 -0.00075 -0.00025
Sn6 -0.00089 0.00484 -0.00007
Sn7 -0.00071 0.00038 0.00010
Sn8 0.00052 0.00112 -0.00006

Sn3 moved by -0.01370 0.00610 -0.00001; energy -147559.110547
Zn1 -0.00031 0.00011 0.00065
Zn2 -0.00070 -0.00091 -0.00200
Y1 -0.00005 -0.00083 -0.00079
Y2 -0.00297 0.00042 0.00103
Y3 -0.00004 0.00057 -0.00016
Y4 0.00053 -0.00027 -0.00034
Y5 -0.01217 0.01255 0.00574
Y6 -0.00279 -0.00220 0.00064
Y7 0.00048 0.00065 0.00097
Y8 0.00164 -0.00001 0.00147
Y9 -0.00443 -0.00269 -0.00297
Y10 -0.01188 0.01423 -0.00727
Y11 -0.00031 0.00000 -0.00028
Y12 -0.00068 0.00030 0.00008
Y13 0.00102 -0.00208 0.00041
Y14 0.00114 0.00107 0.00281
Y15 -0.00036 0.00523 0.00434
Y16 -0.00103 0.00519 -0.00379
Y17 -0.00681 0.00259 0.00756
Y18 -0.00151 0.00224 -0.00106
Y19 -0.00121 -0.00075 -0.00050
Y20 -0.00116 0.00131 -0.00076
Y21 -0.00092 0.00158 0.00121
Y22 -0.00065 -0.00060 -0.00191
Y23 -0.00025 -0.00048 0.00048
Y24 -0.00583 0.00257 -0.00445
Sn1 0.00037 -0.00042 0.00014
Sn2 -0.00043 0.00007 -0.00034
Sn3 0.05455 -0.04353 0.00028
Sn4 0.00001 0.00085 -0.00046
Sn5 -0.00168 -0.00021 -0.00284
Sn6 0.00029 0.00147 -0.00018
Sn7 -0.00021 0.00039 -0.00001
Sn8 -0.00164 0.00159 0.00232

Sn3 moved by 0.01370 -0.00610 0.00001; energy -147559.110527
Zn1 -0.00012 -0.00041 0.00040
Zn2 0.00043 0.00112 -0.00229
Y1 0.00049 0.00033 -0.00039
Y2 0.00424 -0.00154 0.00109
Y3 0.00044 0.00129 0.00012
Y4 0.00000 -0.00210 -0.00049
Y5 0.01070 -0.01286 -0.00630
Y6 0.00364 0.00176 -0.00350
Y7 0.00115 -0.00030 -0.00041
Y8 0.00282 0.00122 0.00170
Y9 0.00218 0.00281 0.00268
Y10 0.01215 -0.01236 0.00562
Y11 0.00005 -0.00055 0.00082
Y12 0.00055 0.00037 -0.00061
Y13 -0.00176 0.00178 -0.00007
Y14 -0.00056 -0.00090 0.00276
Y15 -0.00046 -0.00421 -0.00376
Y16 -0.00045 -0.00550 0.00559
Y17 0.00703 -0.00379 -0.00517
Y18 0.00107 0.00078 -0.00161
Y19 -0.00029 0.00005 0.00084
Y20 0.00088 -0.00266 0.00147
Y21 0.00058 -0.00176 -0.00110
Y22 0.00027 -0.00158 -0.00173
Y23 0.00085 0.00027 0.00027
Y24 0.00511 -0.00196 0.00568
Sn1 0.00060 -0.00048 -0.00125
Sn2 -0.00041 -0.00076 -0.00041
Sn3 -0.05538 0.04306 -0.00126
Sn4 0.00029 0.00097 0.00113
Sn5 0.00280 -0.00145 0.00348
Sn6 -0.00081 -0.00120 0.00003
Sn7 -0.00091 0.00009 0.00006
Sn8 0.00282 0.00046 -0.00343

Sn3 moved by -0.00003 0.00607 -0.01372; energy -147559.110196
Zn1 -0.00004 0.00008 0.00030
Zn2 0.00077 0.00107 -0.00307
Y1 0.00012 -0.00087 -0.00026
Y2 -0.00016 -0.00052 0.00166
Y3 0.00063 0.00095 -0.03230
Y4 0.00023 -0.00041 -0.00189
Y5 -0.00020 0.00075 -0.00211
Y6 0.00575 0.00727 -0.00621
Y7 -0.00033 0.00098 0.00003
Y8 0.00157 -0.00035 0.00098
Y9 -0.00173 0.00029 -0.00279
Y10 -0.00700 0.00920 -0.00602
Y11 0.00048 -0.00127 -0.00036
Y12 0.00047 0.00033 -0.00055
Y13 -0.00026 -0.00033 -0.00061
Y14 0.00040 0.00013 0.00318
Y15 -0.00108 -0.00669 -0.00645
Y16 0.00068 0.02154 -0.01868
Y17 0.00558 0.00025 -0.00405
Y18 -0.00002 0.00115 -0.00110
Y19 -0.00112 -0.00010 -0.00033
Y20 -0.00135 0.00135 0.00004
Y21 0.00044 0.00014 0.00011
Y22 -0.00010 -0.00107 -0.00148
Y23 0.00134 0.00116 0.00009
Y24 -0.00656 0.00190 -0.00515
Sn1 0.00065 -0.00025 -0.00071
Sn2 -0.00059 0.00037 -0.00332
Sn3 0.00149 -0.04068 0.10290
Sn4 0.00010 0.00114 0.00018
Sn5 -0.00152 -0.00058 -0.00243
Sn6 -0.00063 0.00205 0.00005
Sn7 -0.00060 0.00027 -0.00724
Sn8 0.00260 0.00076 -0.00242

Sn3 moved by 0.00003 -0.00607 0.01372; energy -147559.110231
Zn1 -0.00041 -0.00037 0.00076
Zn2 -0.00105 -0.00085 -0.00123
Y1 0.00033 0.00039 -0.00092
Y2 0.00145 -0.00064 0.00044
Y3 -0.00020 0.00079 0.03030
Y4 0.00030 -0.00195 0.00107
Y5 -0.00197 -0.00019 0.00198
Y6 -0.00471 -0.00756 0.00333
Y7 0.00198 -0.00065 0.00051
Y8 0.00290 0.00158 0.00218
Y9 -0.00042 -0.00001 0.00259
Y10 0.00761 -0.00783 0.00471
Y11 -0.00073 0.00075 0.00088
Y12 -0.00059 0.00033 0.00003
Y13 -0.00049 0.00004 0.00096
Y14 0.00018 0.00005 0.00238
Y15 0.00023 0.00785 0.00706
Y16 -0.00220 -0.02319 0.02156
Y17 -0.00525 -0.00143 0.00617
Y18 -0.00039 0.00187 -0.00158
Y19 -0.00039 -0.00061 0.00067
Y20 0.00106 -0.00268 0.00064
Y21 -0.00077 -0.00034 0.00000
Y22 -0.00037 -0.00111 -0.00217
Y23 -0.00074 -0.00139 0.00064
Y24 0.00583 -0.00126 0.00624
Sn1 0.00031 -0.00065 -0.00041
Sn2 -0.00024 -0.00106 0.00256
Sn3 -0.00231 0.04077 -0.10350
Sn4 0.00022 0.00068 0.00049
Sn5 0.00265 -0.00108 0.00310
Sn6 0.00011 -0.00178 -0.00022
Sn7 -0.00050 0.00022 0.00740
Sn8 -0.00142 0.00130 0.00135

Sn4 moved by 0.00000 -0.01500 0.00000; energy -147559.110304
Zn1 0.00055 -0.00056 0.00074
Zn2 -0.00071 0.00020 -0.00314
Y1 0.00026 -0.00064 -0.00023
Y2 -0.00046 0.00039 0.00186
Y3 0.00008 -0.00126 0.00013
Y4 0.00026 -0.00061 -0.00052
Y5 -0.00163 0.00021 0.00011
Y6 0.00064 -0.00018 -0.00179
Y7 -0.00226 -0.01138 0.00818
Y8 0.00811 -0.01177 -0.00721
Y9 -0.00517 -0.01078 -0.00807
Y10 0.00443 -0.00923 0.00613
Y11 0.00038 -0.00021 0.00070
Y12 -0.00335 -0.00172 -0.00248
Y13 -0.01647 -0.01739 0.00128
Y14 0.01492 -0.01726 0.00471
Y15 -0.00068 0.00018 0.00036
Y16 -0.00057 0.00017 0.00068
Y17 0.00054 -0.00018 0.00142
Y18 0.00312 -0.00032 -0.00325
Y19 -0.00112 -0.00224 -0.00004
Y20 0.00015 -0.00065 0.00027
Y21 -0.00033 0.00014 0.00048
Y22 0.00030 -0.00387 -0.00234
Y23 0.00007 -0.00037 0.00006
Y24 -0.00003 0.00009 0.00038
Sn1 0.00083 -0.00249 -0.00076
Sn2 -0.00048 -0.00096 -0.00030
Sn3 -0.00074 -0.00080 -0.00047
Sn4 -0.00128 0.09741 0.00464
Sn5 0.00075 -0.00497 -0.00042
Sn6 -0.00092 0.00005 -0.00033
Sn7 0.00009 0.00007 -0.00022
Sn8 0.00071 0.00094 -0.00058

Sn4 moved by 0.00000 0.01500 0.00000; energy -147559.110338
Zn1 -0.00099 0.00026 0.00031
Zn2 0.00043 0.00002 -0.00115
Y1 0.00021 0.00014 -0.00094
Y2 0.00175 -0.00153 0.00025
Y3 0.00035 0.00314 -0.00037
Y4 0.00012 -0.00174 -0.00032
Y5 -0.00046 0.00026 -0.00028
Y6 0.00014 -0.00033 -0.00103
Y7 0.00413 0.01208 -0.00808
Y8 -0.00335 0.01252 0.00984
Y9 0.00323 0.01145 0.00832
Y10 -0.00331 0.00997 -0.00697
Y11 -0.00064 -0.00032 -0.00017
Y12 0.00330 0.00242 0.00203
Y13 0.01495 0.01645 -0.00082
Y14 -0.01516 0.01813 0.00078
Y15 -0.00018 0.00084 0.00023
Y16 -0.00083 -0.00047 0.00112
Y17 0.00005 -0.00105 0.00058
Y18 -0.00345 0.00329 0.00051
Y19 -0.00040 0.00153 0.00038
Y20 -0.00044 -0.00067 0.00042
Y21 -0.00003 -0.00033 -0.00038
Y22 -0.00075 0.00169 -0.00130
Y23 0.00052 0.00015 0.00066
Y24 -0.00105 0.00056 0.00050
Sn1 0.00012 0.00159 -0.00036
Sn2 -0.00034 0.00028 -0.00044
Sn3 -0.00012 0.00032 -0.00048
Sn4 0.00218 -0.09569 -0.00393
Sn5 0.00038 0.00331 0.00110
Sn6 0.00036 0.00021 0.00014
Sn7 -0.00123 0.00042 0.00033
Sn8 0.00051 0.00111 -0.00049

Sn4 moved by -0.01370 0.00610 -0.00001; energy -147559.110240
Zn1 -0.00079 0.00082 -0.00019
Zn2 0.00023 -0.00006 -0.00147
Y1 0.00029 0.00007 -0.00090
Y2 0.00113 -0.00153 0.00104
Y3 -0.00121 0.00165 -0.00028
Y4 -0.03345 -0.00078 -0.00115
Y5 -0.00149 0.00137 -0.00115
Y6 -0.00041 -0.00132 -0.00203
Y7 -0.00141 0.00040 0.00075
Y8 -0.00357 0.00996 0.00903
Y9 -0.00299 0.00098 -0.00111
Y10 -0.00435 0.00733 -0.00550
Y11 -0.00077 -0.00164 0.00081
Y12 -0.00558 0.00014 -0.00778
Y13 -0.00727 -0.00721 0.00052
Y14 -0.01974 0.02262 0.00138
Y15 0.00023 0.00076 0.00037
Y16 -0.00102 -0.00041 0.00091
Y17 0.00046 -0.00054 0.00072
Y18 -0.00745 0.00360 0.00747
Y19 -0.00123 -0.00016 -0.00062
Y20 -0.00053 -0.00048 -0.00028
Y21 0.00030 -0.00039 0.00021
Y22 -0.00083 0.00128 -0.00070
Y23 -0.00014 0.00070 0.00137
Y24 -0.00171 0.00053 0.00115
Sn1 -0.00253 0.00055 -0.00046
Sn2 -0.00056 -0.00004 -0.00026
Sn3 -0.00050 -0.00013 -0.00059
Sn4 0.10911 -0.04021 -0.00194
Sn5 0.00050 0.00068 0.00062
Sn6 -0.00213 -0.00009 -0.00196
Sn7 -0.00344 0.00058 0.00246
Sn8 -0.00714 0.00097 -0.00047

Sn4 moved by 0.01370 -0.00610 0.00001; energy -147559.110104
Zn1 0.00036 -0.00112 0.00123
Zn2 -0.00050 0.00027 -0.00281
Y1 0.00018 -0.00056 -0.00028
Y2 0.00016 0.00039 0.00104
Y3 0.00159 0.00022 0.00004
Y4 0.03585 -0.00145 0.00034
Y5 -0.00060 -0.00090 0.00098
Y6 0.00122 0.00080 -0.00080
Y7 0.00298 -0.00017 -0.00011
Y8 0.00810 -0.00907 -0.00621
Y9 0.00074 -0.00089 0.00076
Y10 0.00531 -0.00649 0.00449
Y11 0.00050 0.00111 -0.00028
Y12 0.00534 0.00045 0.00696
Y13 0.00650 0.00678 -0.00014
Y14 0.01926 -0.02111 0.00407
Y15 -0.00111 0.00027 0.00022
Y16 -0.00036 0.00010 0.00089
Y17 0.00012 -0.00069 0.00127
Y18 0.00682 -0.00056 -0.00976
Y19 -0.00028 -0.00054 0.00097
Y20 0.00024 -0.00084 0.00097
Y21 -0.00064 0.00019 -0.00010
Y22 0.00040 -0.00347 -0.00295
Y23 0.00075 -0.00092 -0.00062
Y24 0.00062 0.00011 -0.00027
Sn1 0.00351 -0.00143 -0.00066
Sn2 -0.00028 -0.00064 -0.00048
Sn3 -0.00037 -0.00034 -0.00036
Sn4 -0.10923 0.04154 0.00267
Sn5 0.00064 -0.00234 0.00006
Sn6 0.00161 0.00036 0.00180
Sn7 0.00233 -0.00010 -0.00239
Sn8 0.00822 0.00108 -0.00058

Sn4 moved by -0.00003 0.00607 -0.01372; energy -147559.110574
Zn1 -0.00096 0.00098 -0.00031
Zn2 0.00005 -0.00002 -0.00265
Y1 0.00061 -0.00069 -0.00100
Y2 0.00213 -0.00056 0.00044
Y3 0.00018 0.00170 0.00013
Y4 0.00028 -0.00152 0.00017
Y5 -0.00092 0.00070 -0.00099
Y6 0.00075 -0.00067 -0.00136
Y7 0.00629 0.01313 -0.00980
Y8 0.00557 -0.00372 -0.00337
Y9 -0.00435 -0.00417 -0.00548
Y10 -0.00461 0.00999 -0.00827
Y11 -0.00027 0.00037 -0.00081
Y12 -0.00795 -0.00012 -0.00736
Y13 0.00851 0.00892 -0.00103
Y14 -0.00727 0.00923 0.00139
Y15 -0.00045 -0.00048 0.00125
Y16 -0.00103 0.00143 0.00239
Y17 0.00075 -0.00094 -0.00054
Y18 0.00525 0.00121 -0.00834
Y19 -0.00149 -0.00058 -0.00044
Y20 -0.00095 -0.00052 -0.00024
Y21 -0.00067 -0.00078 -0.00230
Y22 0.00051 -0.00151 -0.00198
Y23 -0.00035 -0.00043 0.00012
Y24 -0.00050 0.00069 -0.00020
Sn1 0.00022 0.00092 -0.00050
Sn2 0.00047 0.00003 -0.00054
Sn3 -0.00114 -0.00007 -0.00065
Sn4 0.00066 -0.03433 0.05619
Sn5 0.00045 0.00155 0.00109
Sn6 -0.00291 -0.00038 -0.00251
Sn7 0.00247 -0.00029 -0.00244
Sn8 0.00065 0.00097 -0.00004

Sn4 moved by 0.00003 -0.00607 0.01372; energy -147559.110538
Zn1 0.00050 -0.00126 0.00135
Zn2 -0.00032 0.00023 -0.00166
Y1 -0.00014 0.00020 -0.00019
Y2 -0.00085 -0.00056 0.00165
Y3 0.00022 0.00016 -0.00037
Y4 0.00009 -0.00083 -0.00101
Y5 -0.00119 -0.00026 0.00083
Y6 0.00003 0.00016 -0.00146
Y7 -0.00427 -0.01204 0.00978
Y8 -0.00110 0.00487 0.00652
Y9 0.00218 0.00447 0.00524
Y10 0.00586 -0.00960 0.00756
Y11 0.00000 -0.00088 0.00133
Y12 0.00747 0.00068 0.00654
Y13 -0.00942 -0.00936 0.00129
Y14 0.00775 -0.00897 0.00425
Y15 -0.00042 0.00151 -0.00065
Y16 -0.00034 -0.00173 -0.00060
Y17 -0.00016 -0.00029 0.00261
Y18 -0.00599 0.00192 0.00596
Y19 -0.00001 -0.00011 0.00078
Y20 0.00067 -0.00080 0.00093
Y21 0.00032 0.00060 0.00238
Y22 -0.00097 -0.00069 -0.00167
Y23 0.00093 0.00020 0.00060
Y24 -0.00057 -0.00005 0.00109
Sn1 0.00074 -0.00182 -0.00061
Sn2 -0.00131 -0.00070 -0.00021
Sn3 0.00026 -0.00041 -0.00029
Sn4 -0.00008 0.03604 -0.05541
Sn5 0.00068 -0.00321 -0.00040
Sn6 0.00242 0.00066 0.00236
Sn7 -0.00354 0.00077 0.00251
Sn8 0.00056 0.00108 -0.00103
```

The force constants are Φ(iα, jβ) = −ΔF(jβ)/Δu(iα), with the forces at rest taken off. In the first cell the force on Zn1 changes by -0.02570 eV/Å along its shift, so its spring that way is 0.02570/0.015 = 1.713 eV/Å² from this one sense. The two senses are averaged, and symmetry supplies the other atoms.

An exact Φ is symmetric, and each row sums to zero over the atoms, since moving the whole crystal costs nothing. The raw one is asymmetric by 0.00042 eV/Å² in root mean square and 0.0028 at most, and its sums miss zero by up to 4.5e-05. Both faults were taken out. That repair, weighted by the masses and applied to a mode's eigenvector, measures the mode's noise, which is taken as no less than the root-mean-square asymmetry divided by the mode's mean mass, weighted by the squared displacements. For the lowest mode its size is 1.81e-05 eV/Å²/amu, which is worth 521.47 × √1.81e-05 = 2.2 cm⁻¹. A mode whose frequency is under its own noise can't be told from zero.

Each site's own block of Φ gives the springs that hold it when all other atoms stand still, and the frequencies at which it would rattle alone:

| Site | Atoms | Principal springs (eV/Å²) | Lone frequencies (cm⁻¹) |
| --- | --- | --- | --- |
| Zn1 | 1 | 0.87 4.76 5.84 | 60 141 156 |
| Zn2 | 1 | 1.97 5.12 5.95 | 90 146 157 |
| Y1 | 1 | 3.89 4.44 5.56 | 109 117 130 |
| Y2 | 1 | 4.30 4.76 6.45 | 115 121 141 |
| Y3 | 2 | 3.14 7.25 7.79 | 98 149 154 |
| Y5 | 1 | 3.53 4.07 5.28 | 104 112 127 |
| Y6 | 1 | 3.11 3.74 5.00 | 98 107 124 |
| Y7 | 1 | 2.36 4.11 5.12 | 85 112 125 |
| Y8 | 1 | 4.41 4.42 5.50 | 116 116 130 |
| Y9 | 1 | 2.57 3.98 5.14 | 89 110 125 |
| Y10 | 1 | 3.43 4.04 5.13 | 102 111 125 |
| Y11 | 1 | 3.30 3.71 5.12 | 100 107 125 |
| Y12 | 2 | 3.21 4.71 5.46 | 99 120 129 |
| Y13 | 1 | 4.30 5.85 6.63 | 115 134 142 |
| Y14 | 1 | 4.84 5.95 6.54 | 122 135 141 |
| Y15 | 1 | 3.96 5.94 6.58 | 110 135 142 |
| Y16 | 1 | 5.01 5.78 6.36 | 124 133 140 |
| Y17 | 2 | 2.81 3.94 5.81 | 93 110 133 |
| Y18 | 2 | 2.76 4.29 5.28 | 92 115 127 |
| Y20 | 2 | 2.76 4.07 5.05 | 92 112 124 |
| Y23 | 1 | 3.30 4.37 5.40 | 100 116 128 |
| Sn1 | 2 | 3.89 6.75 7.99 | 94 124 135 |
| Sn2 | 2 | 3.95 6.66 7.62 | 95 123 132 |
| Sn3 | 2 | 3.90 6.61 7.51 | 94 123 131 |
| Sn4 | 2 | 4.16 6.46 7.93 | 98 122 135 |

### The modes

Dividing Φ by the square roots of the two masses gives the dynamical matrix, whose eigenvalues are the squared frequencies. Three are the crystal's rigid translations, which leaves 99 optical modes. The matrix was first split by the point group's representations, so that each mode has a label however close two frequencies lie. By symmetry the optical modes are 57A′ + 42A″, allowed in both Raman and infrared spectra.

For the highest mode the eigenvalue is 0.1349 eV/Å²/amu, and 521.47 × √0.1349 = 191.5 cm⁻¹. The number of atoms that take part is the inverse of the sum of the squares of their shares of the kinetic energy.

| Mode | cm⁻¹ | THz | Symmetry | Allowed in | Atoms taking part | Kinetic energy and motion |
| --- | --- | --- | --- | --- | --- | --- |
| 1 | 33.0 | 0.99 | A′ | Raman and infrared | 17.0 | Y 83% |
| 2 | 39.5 | 1.19 | A′ | Raman and infrared | 4.0 | Zn 60%, Y 38% |
| 3 | 42.2 | 1.27 | A″ | Raman and infrared | 9.0 | Y 85% |
| 4 | 47.5 | 1.42 | A′ | Raman and infrared | 5.5 | Zn 58%, Y 37% |
| 5 | 55.7 | 1.67 | A″ | Raman and infrared | 17.4 | Y 64%, Sn 25% |
| 6 | 58.7 | 1.76 | A″ | Raman and infrared | 21.0 | Y 64%, Sn 32% |
| 7 | 60.3 | 1.81 | A′ | Raman and infrared | 17.1 | Y 72%, Sn 15% |
| 8 | 63.6 | 1.91 | A′ | Raman and infrared | 24.6 | Y 61%, Sn 36% |
| 9 | 64.3 | 1.93 | A″ | Raman and infrared | 14.3 | Y 85% |
| 10 | 66.7 | 2.00 | A′ | Raman and infrared | 18.1 | Y 66%, Sn 23% |
| 11 | 67.5 | 2.02 | A″ | Raman and infrared | 18.4 | Y 68%, Sn 28% |
| 12 | 68.2 | 2.04 | A′ | Raman and infrared | 11.6 | Y 67%, Sn 19% |
| 13 | 70.2 | 2.11 | A′ | Raman and infrared | 9.5 | Y 79%, Zn 17% |
| 14 | 70.6 | 2.12 | A″ | Raman and infrared | 14.7 | Y 51%, Sn 49% |
| 15 | 71.7 | 2.15 | A″ | Raman and infrared | 11.7 | Y 80% |
| 16 | 73.6 | 2.21 | A′ | Raman and infrared | 15.6 | Y 74%, Sn 24% |
| 17 | 78.3 | 2.35 | A′ | Raman and infrared | 17.5 | Y 87% |
| 18 | 78.4 | 2.35 | A″ | Raman and infrared | 15.0 | Y 72%, Sn 26% |
| 19 | 79.5 | 2.38 | A″ | Raman and infrared | 18.7 | Y 82% |
| 20 | 80.5 | 2.41 | A′ | Raman and infrared | 20.5 | Y 79%, Sn 20% |
| 21 | 81.5 | 2.44 | A″ | Raman and infrared | 18.2 | Y 57%, Sn 41% |
| 22 | 83.6 | 2.51 | A′ | Raman and infrared | 15.3 | Y 84% |
| 23 | 83.7 | 2.51 | A″ | Raman and infrared | 21.7 | Y 72%, Sn 25% |
| 24 | 85.0 | 2.55 | A″ | Raman and infrared | 18.9 | Y 58%, Sn 42% |
| 25 | 87.0 | 2.61 | A′ | Raman and infrared | 16.6 | Y 59%, Sn 40% |
| 26 | 87.8 | 2.63 | A″ | Raman and infrared | 18.8 | Sn 54%, Y 42% |
| 27 | 89.1 | 2.67 | A′ | Raman and infrared | 16.4 | Y 52%, Sn 46% |
| 28 | 89.2 | 2.67 | A″ | Raman and infrared | 21.0 | Y 52%, Sn 40% |
| 29 | 90.6 | 2.72 | A′ | Raman and infrared | 16.9 | Y 85% |
| 30 | 92.5 | 2.77 | A′ | Raman and infrared | 21.1 | Y 51%, Sn 49% |
| 31 | 93.6 | 2.81 | A″ | Raman and infrared | 16.6 | Y 70%, Sn 27% |
| 32 | 93.9 | 2.81 | A′ | Raman and infrared | 17.7 | Y 87% |
| 33 | 94.3 | 2.83 | A′ | Raman and infrared | 20.7 | Y 51%, Sn 46% |
| 34 | 94.4 | 2.83 | A″ | Raman and infrared | 14.3 | Y 58%, Sn 42% |
| 35 | 96.1 | 2.88 | A′ | Raman and infrared | 20.2 | Y 76%, Sn 20% |
| 36 | 96.9 | 2.90 | A′ | Raman and infrared | 16.1 | Y 85% |
| 37 | 97.7 | 2.93 | A″ | Raman and infrared | 15.5 | Y 74%, Sn 25% |
| 38 | 99.8 | 2.99 | A′ | Raman and infrared | 12.2 | Y 86% |
| 39 | 102.1 | 3.06 | A′ | Raman and infrared | 14.0 | Y 84% |
| 40 | 103.5 | 3.10 | A′ | Raman and infrared | 15.8 | Y 76%, Sn 23% |
| 41 | 104.5 | 3.13 | A″ | Raman and infrared | 14.0 | Y 77%, Sn 23% |
| 42 | 105.9 | 3.17 | A″ | Raman and infrared | 10.3 | Y 75%, Sn 24% |
| 43 | 106.4 | 3.19 | A″ | Raman and infrared | 18.2 | Y 71%, Sn 27% |
| 44 | 107.3 | 3.22 | A′ | Raman and infrared | 11.1 | Y 85% |
| 45 | 107.5 | 3.22 | A′ | Raman and infrared | 16.1 | Y 72%, Sn 21% |
| 46 | 108.2 | 3.24 | A′ | Raman and infrared | 15.5 | Y 79%, Sn 18% |
| 47 | 108.5 | 3.25 | A′ | Raman and infrared | 17.1 | Y 72%, Sn 23% |
| 48 | 109.4 | 3.28 | A′ | Raman and infrared | 12.5 | Y 77%, Sn 17% |
| 49 | 110.2 | 3.30 | A″ | Raman and infrared | 16.1 | Y 80%, Sn 20% |
| 50 | 113.7 | 3.41 | A′ | Raman and infrared | 14.3 | Y 85% |
| 51 | 115.0 | 3.45 | A″ | Raman and infrared | 15.0 | Y 86% |
| 52 | 116.6 | 3.50 | A′ | Raman and infrared | 21.9 | Y 85% |
| 53 | 117.3 | 3.52 | A″ | Raman and infrared | 15.1 | Y 76%, Sn 23% |
| 54 | 117.3 | 3.52 | A′ | Raman and infrared | 22.0 | Y 80% |
| 55 | 118.8 | 3.56 | A′ | Raman and infrared | 14.9 | Y 89% |
| 56 | 119.2 | 3.57 | A″ | Raman and infrared | 11.3 | Y 85% |
| 57 | 122.0 | 3.66 | A″ | Raman and infrared | 16.7 | Y 71%, Sn 28% |
| 58 | 122.4 | 3.67 | A″ | Raman and infrared | 10.6 | Y 81%, Sn 19% |
| 59 | 122.7 | 3.68 | A′ | Raman and infrared | 15.5 | Y 91% |
| 60 | 124.0 | 3.72 | A′ | Raman and infrared | 16.9 | Y 75%, Sn 23% |
| 61 | 125.2 | 3.75 | A′ | Raman and infrared | 11.2 | Y 79%, Sn 18% |
| 62 | 127.8 | 3.83 | A′ | Raman and infrared | 24.8 | Y 81% |
| 63 | 129.0 | 3.87 | A″ | Raman and infrared | 16.9 | Sn 52%, Y 48% |
| 64 | 130.7 | 3.92 | A′ | Raman and infrared | 17.1 | Y 78%, Sn 17% |
| 65 | 131.1 | 3.93 | A″ | Raman and infrared | 17.6 | Y 55%, Sn 45% |
| 66 | 131.5 | 3.94 | A″ | Raman and infrared | 23.2 | Y 64%, Sn 36% |
| 67 | 134.8 | 4.04 | A′ | Raman and infrared | 14.7 | Y 83%, Sn 16% |
| 68 | 136.1 | 4.08 | A′ | Raman and infrared | 15.1 | Y 71%, Sn 29% |
| 69 | 136.9 | 4.11 | A″ | Raman and infrared | 9.3 | Sn 83%, Y 17% |
| 70 | 138.7 | 4.16 | A′ | Raman and infrared | 14.4 | Y 91% |
| 71 | 139.8 | 4.19 | A′ | Raman and infrared | 15.9 | Y 83% |
| 72 | 141.7 | 4.25 | A′ | Raman and infrared | 14.6 | Y 60%, Sn 40% |
| 73 | 142.4 | 4.27 | A″ | Raman and infrared | 12.3 | Sn 51%, Y 49% |
| 74 | 142.8 | 4.28 | A′ | Raman and infrared | 17.5 | Y 87% |
| 75 | 143.5 | 4.30 | A″ | Raman and infrared | 11.6 | Y 51%, Sn 49% |
| 76 | 144.1 | 4.32 | A′ | Raman and infrared | 15.5 | Y 58%, Sn 41% |
| 77 | 146.6 | 4.40 | A′ | Raman and infrared | 18.1 | Y 58%, Sn 39% |
| 78 | 147.3 | 4.42 | A′ | Raman and infrared | 16.1 | Y 55%, Sn 43% |
| 79 | 151.8 | 4.55 | A″ | Raman and infrared | 9.3 | Y 94% |
| 80 | 152.3 | 4.57 | A′ | Raman and infrared | 17.0 | Y 49%, Sn 48% |
| 81 | 152.7 | 4.58 | A″ | Raman and infrared | 7.0 | Y 96% |
| 82 | 157.7 | 4.73 | A′ | Raman and infrared | 11.5 | Y 93% |
| 83 | 158.4 | 4.75 | A′ | Raman and infrared | 10.2 | Y 87% |
| 84 | 159.5 | 4.78 | A′ | Raman and infrared | 10.7 | Y 63%, Sn 37% |
| 85 | 161.1 | 4.83 | A′ | Raman and infrared | 10.1 | Y 90% |
| 86 | 162.5 | 4.87 | A′ | Raman and infrared | 15.0 | Y 88% |
| 87 | 164.0 | 4.92 | A″ | Raman and infrared | 7.5 | Y 70%, Sn 28% |
| 88 | 165.5 | 4.96 | A″ | Raman and infrared | 13.1 | Y 92% |
| 89 | 168.5 | 5.05 | A″ | Raman and infrared | 13.8 | Y 83% |
| 90 | 171.2 | 5.13 | A″ | Raman and infrared | 7.6 | Y 79%, Sn 21% |
| 91 | 171.7 | 5.15 | A′ | Raman and infrared | 16.5 | Y 67%, Sn 33% |
| 92 | 173.4 | 5.20 | A′ | Raman and infrared | 6.2 | Y 63%, Sn 36% |
| 93 | 177.9 | 5.33 | A′ | Raman and infrared | 8.2 | Y 56%, Zn 25%, Sn 18% |
| 94 | 180.3 | 5.40 | A′ | Raman and infrared | 10.5 | Y 58%, Zn 26%, Sn 16% |
| 95 | 180.9 | 5.42 | A″ | Raman and infrared | 9.0 | Y 60%, Sn 40% |
| 96 | 181.0 | 5.43 | A′ | Raman and infrared | 5.4 | Y 56%, Zn 41% |
| 97 | 185.8 | 5.57 | A″ | Raman and infrared | 8.6 | Y 59%, Sn 40% |
| 98 | 188.3 | 5.65 | A″ | Raman and infrared | 2.5 | Zn 59%, Y 40% |
| 99 | 191.5 | 5.74 | A″ | Raman and infrared | 2.4 | Zn 59%, Y 41% |

The eigenvectors of the lowest and highest modes follow, weighted by mass and of unit length, with one partner of any degenerate set:

| Atom | 33 cm⁻¹ (A′) | 40 cm⁻¹ (A′) | 42 cm⁻¹ (A″) | 188 cm⁻¹ (A″) | 192 cm⁻¹ (A″) |
| --- | --- | --- | --- | --- | --- |
| Zn1 | 0.034 0.000 0.025 | -0.674 0.000 0.108 | 0.000 0.151 0.000 | 0.000 0.763 0.000 | 0.000 0.091 0.000 |
| Zn2 | 0.095 0.000 0.201 | -0.015 0.000 -0.360 | 0.000 -0.170 0.000 | 0.000 0.103 0.000 | 0.000 -0.765 0.000 |
| Y1 | 0.127 0.000 -0.008 | -0.097 0.000 -0.029 | 0.000 0.494 0.000 | 0.000 -0.034 0.000 | 0.000 -0.014 0.000 |
| Y2 | 0.021 0.000 0.005 | 0.083 0.000 0.172 | 0.000 -0.423 0.000 | 0.000 -0.027 0.000 | 0.000 -0.003 0.000 |
| Y3 | -0.013 -0.343 -0.009 | -0.027 -0.028 0.021 | 0.012 0.000 0.004 | 0.122 -0.003 -0.006 | 0.008 -0.002 0.049 |
| Y4 | -0.013 0.343 -0.009 | -0.027 0.028 0.021 | -0.012 0.000 -0.004 | -0.122 -0.003 0.006 | -0.008 -0.002 -0.049 |
| Y5 | 0.150 0.000 0.080 | 0.072 0.000 0.011 | 0.000 -0.074 0.000 | 0.000 0.029 0.000 | 0.000 0.018 0.000 |
| Y6 | -0.120 0.000 -0.177 | 0.022 0.000 -0.047 | 0.000 0.072 0.000 | 0.000 -0.022 0.000 | 0.000 -0.017 0.000 |
| Y7 | -0.229 0.000 -0.135 | 0.017 0.000 0.036 | 0.000 -0.081 0.000 | 0.000 -0.026 0.000 | 0.000 -0.017 0.000 |
| Y8 | 0.133 0.000 0.194 | -0.121 0.000 -0.120 | 0.000 0.054 0.000 | 0.000 0.051 0.000 | 0.000 0.029 0.000 |
| Y9 | -0.132 0.000 0.243 | -0.028 0.000 0.087 | 0.000 0.080 0.000 | 0.000 -0.023 0.000 | 0.000 0.013 0.000 |
| Y10 | 0.128 0.000 -0.074 | -0.001 0.000 0.019 | 0.000 -0.102 0.000 | 0.000 0.034 0.000 | 0.000 -0.038 0.000 |
| Y11 | -0.139 0.000 0.075 | -0.199 0.000 0.189 | 0.000 -0.060 0.000 | 0.000 -0.031 0.000 | 0.000 0.014 0.000 |
| Y12 | 0.109 -0.003 0.014 | 0.095 0.033 -0.112 | -0.006 0.180 0.075 | 0.056 -0.367 0.171 | -0.003 -0.061 0.021 |
| Y13 | 0.007 0.000 -0.003 | -0.001 0.000 -0.102 | 0.000 0.064 0.000 | 0.000 0.123 0.000 | 0.000 0.016 0.000 |
| Y14 | -0.011 0.000 -0.005 | -0.047 0.000 0.001 | 0.000 0.037 0.000 | 0.000 0.017 0.000 | 0.000 -0.009 0.000 |
| Y15 | -0.008 0.000 -0.026 | 0.130 0.000 0.008 | 0.000 -0.067 0.000 | 0.000 0.008 0.000 | 0.000 -0.101 0.000 |
| Y16 | 0.070 0.000 0.025 | 0.054 0.000 -0.026 | 0.000 -0.041 0.000 | 0.000 0.022 0.000 | 0.000 -0.004 0.000 |
| Y17 | -0.002 -0.068 -0.155 | 0.216 0.011 -0.051 | 0.083 -0.210 -0.071 | -0.023 -0.049 0.010 | 0.140 0.393 -0.120 |
| Y18 | -0.206 -0.037 -0.073 | 0.033 -0.047 0.063 | 0.031 -0.030 0.211 | -0.002 0.007 -0.012 | 0.007 -0.007 -0.014 |
| Y19 | 0.109 0.003 0.014 | 0.095 -0.033 -0.112 | 0.006 0.180 -0.075 | -0.056 -0.367 -0.171 | 0.003 -0.061 -0.021 |
| Y20 | 0.044 -0.005 0.128 | -0.010 0.057 0.054 | -0.197 0.047 -0.036 | 0.020 0.022 -0.002 | 0.012 0.013 0.005 |
| Y21 | -0.002 0.068 -0.155 | 0.216 -0.011 -0.051 | -0.083 -0.210 0.071 | 0.023 -0.049 -0.010 | -0.140 0.393 0.120 |
| Y22 | -0.206 0.037 -0.073 | 0.033 0.047 0.063 | -0.031 -0.030 -0.211 | 0.002 0.007 0.012 | -0.007 -0.007 0.014 |
| Y23 | 0.084 0.000 -0.167 | -0.017 0.000 0.028 | 0.000 0.101 0.000 | 0.000 0.042 0.000 | 0.000 -0.006 0.000 |
| Y24 | 0.044 0.005 0.128 | -0.010 -0.057 0.054 | 0.197 0.047 0.036 | -0.020 0.022 0.002 | -0.012 0.013 -0.005 |
| Sn1 | -0.022 0.024 -0.122 | 0.004 0.034 0.002 | -0.010 0.052 -0.102 | 0.044 -0.020 -0.009 | 0.001 -0.001 -0.005 |
| Sn2 | -0.103 -0.047 -0.011 | -0.025 0.001 0.019 | -0.078 -0.043 0.005 | 0.010 -0.010 0.005 | -0.009 0.006 -0.013 |
| Sn3 | 0.104 -0.032 -0.002 | 0.096 0.003 -0.017 | 0.119 -0.052 -0.001 | 0.008 -0.006 0.008 | 0.006 0.003 -0.002 |
| Sn4 | -0.003 0.041 0.120 | -0.027 0.013 0.012 | -0.009 0.037 0.095 | 0.035 -0.019 0.000 | 0.001 0.004 -0.003 |
| Sn5 | -0.003 -0.041 0.120 | -0.027 -0.013 0.012 | 0.009 0.037 -0.095 | -0.035 -0.019 0.000 | -0.001 0.004 0.003 |
| Sn6 | 0.104 0.032 -0.002 | 0.096 -0.003 -0.017 | -0.119 -0.052 0.001 | -0.008 -0.006 -0.008 | -0.006 0.003 0.002 |
| Sn7 | -0.103 0.047 -0.011 | -0.025 -0.001 0.019 | 0.078 -0.043 -0.005 | -0.010 -0.010 -0.005 | 0.009 0.006 0.013 |
| Sn8 | -0.022 -0.024 -0.122 | 0.004 -0.034 0.002 | 0.010 0.052 0.102 | -0.044 -0.020 0.009 | -0.001 -0.001 0.005 |

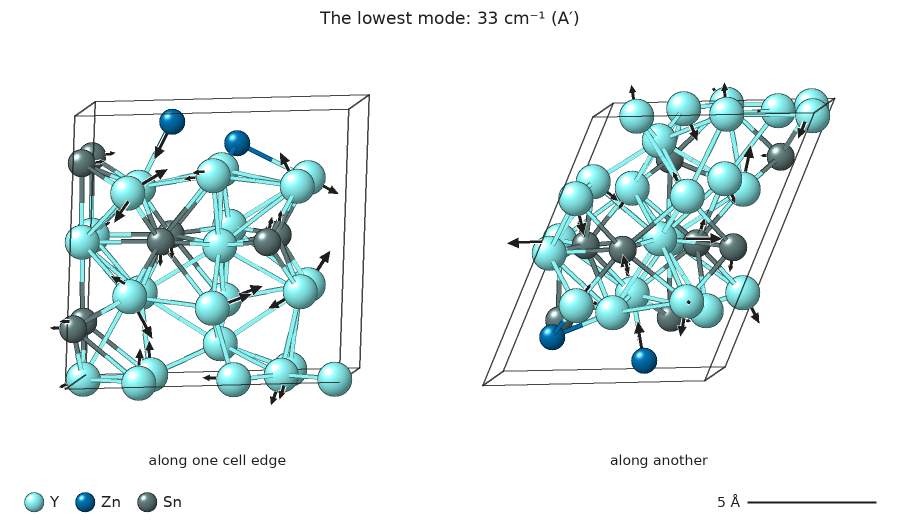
The lowest mode of polymorph F2 of Y12ZnSn4, at 33 cm⁻¹ (A′). Its kinetic energy and motion: Y 83%. The arrows give the atoms' displacements, much enlarged and seen along two edges of the cell. Those under 15% of the largest are left out.

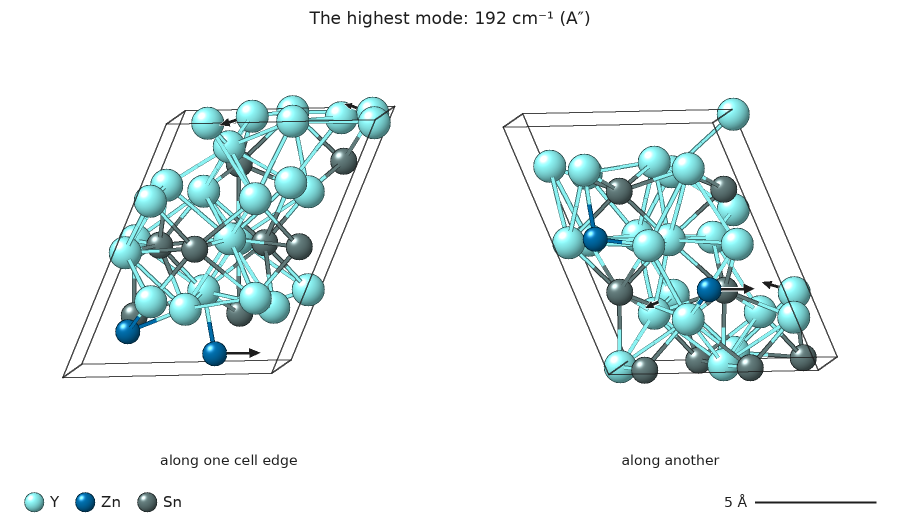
The highest mode of polymorph F2 of Y12ZnSn4, at 192 cm⁻¹ (A″). Its kinetic energy and motion: Zn 59%, Y 41%. The arrows give the atoms' displacements, much enlarged and seen along two edges of the cell. Those under 15% of the largest are left out.

### Convergence and error bars

To test the settings, a mode was frozen in, by 0.03 Å for the atom that moves most, in both senses. The table has its normal coordinate Q in Å √amu, and the returned forces projected on it, in eV/(Å √amu). The frequency is 521.47 times the root of (F₋ − F₊)/2Q.

| Mode | k-mesh | Cutoff (eV) | Q | F₊ | F₋ | cm⁻¹ |
| --- | --- | --- | --- | --- | --- | --- |
| 33 cm⁻¹ (A′) | 5×4×4 | 500 | 0.82349 | -0.003289 | 0.003347 | 33.10 |
| 33 cm⁻¹ (A′) | 7×5×5 | 500 | 0.82349 | -0.003300 | 0.003360 | 33.16 |
| 33 cm⁻¹ (A′) | 5×4×4 | 650 | 0.82349 | -0.003306 | 0.003347 | 33.14 |
| 192 cm⁻¹ (A″) | 5×4×4 | 500 | 0.31689 | -0.042879 | 0.042775 | 191.71 |
| 192 cm⁻¹ (A″) | 7×5×5 | 500 | 0.31689 | -0.042838 | 0.042814 | 191.70 |
| 192 cm⁻¹ (A″) | 5×4×4 | 650 | 0.31689 | -0.042860 | 0.042756 | 191.66 |

So the mode at 33 cm⁻¹ (A′) moves by 0.06 for the finer mesh, 0.04 for the higher cutoff, 0.09 for freezing the mode in place of single atoms and 0.07 for the noise in the force constants, which add in quadrature to ±0.2 cm⁻¹.

So the mode at 192 cm⁻¹ (A″) moves by 0.00 for the finer mesh, 0.04 for the higher cutoff, 0.17 for freezing the mode in place of single atoms and 0.02 for the noise in the force constants, which add in quadrature to ±0.2 cm⁻¹.

The error bars are numerical, and rounded up. They leave out the functional's own error, which is usually the larger, and all effects of temperature.

### Against the learned potential

The search for structures calculated the same modes in its learned interatomic potential, which is neither PET-MAD nor PET-OMat, and returned the frequencies in the last column.

| Place | DFT (cm⁻¹) | Potential (cm⁻¹) |
| --- | --- | --- |
| 1 | 33 | 22 |
| 2 | 40 | 25 |
| 3 | 42 | 27 |
| 4 | 48 | 47 |
| 5 | 56 | 57 |
| 6 | 59 | 57 |
| 7 | 60 | 62 |
| 8 | 64 | 64 |
| 9 | 64 | 65 |
| 10 | 67 | 66 |
| 11 | 68 | 67 |
| 12 | 68 | 67 |
| 13 | 70 | 70 |
| 14 | 71 | 70 |
| 15 | 72 | 72 |
| 16 | 74 | 73 |
| 17 | 78 | 77 |
| 18 | 78 | 78 |
| 19 | 79 | 80 |
| 20 | 81 | 81 |
| 21 | 81 | 82 |
| 22 | 84 | 83 |
| 23 | 84 | 84 |
| 24 | 85 | 85 |
| 25 | 87 | 85 |
| 26 | 88 | 88 |
| 27 | 89 | 88 |
| 28 | 89 | 90 |
| 29 | 91 | 91 |
| 30 | 92 | 93 |
| 31 | 94 | 94 |
| 32 | 94 | 94 |
| 33 | 94 | 95 |
| 34 | 94 | 96 |
| 35 | 96 | 97 |
| 36 | 97 | 97 |
| 37 | 98 | 99 |
| 38 | 100 | 100 |
| 39 | 102 | 103 |
| 40 | 103 | 104 |
| 41 | 105 | 106 |
| 42 | 106 | 107 |
| 43 | 106 | 108 |
| 44 | 107 | 108 |
| 45 | 108 | 109 |
| 46 | 108 | 110 |
| 47 | 109 | 111 |
| 48 | 109 | 111 |
| 49 | 110 | 113 |
| 50 | 114 | 113 |
| 51 | 115 | 118 |
| 52 | 117 | 119 |
| 53 | 117 | 119 |
| 54 | 117 | 120 |
| 55 | 119 | 121 |
| 56 | 119 | 122 |
| 57 | 122 | 124 |
| 58 | 122 | 124 |
| 59 | 123 | 125 |
| 60 | 124 | 126 |
| 61 | 125 | 128 |
| 62 | 128 | 128 |
| 63 | 129 | 131 |
| 64 | 131 | 132 |
| 65 | 131 | 134 |
| 66 | 131 | 135 |
| 67 | 135 | 136 |
| 68 | 136 | 139 |
| 69 | 137 | 140 |
| 70 | 139 | 140 |
| 71 | 140 | 143 |
| 72 | 142 | 144 |
| 73 | 142 | 145 |
| 74 | 143 | 145 |
| 75 | 143 | 145 |
| 76 | 144 | 147 |
| 77 | 147 | 148 |
| 78 | 147 | 151 |
| 79 | 152 | 154 |
| 80 | 152 | 156 |
| 81 | 153 | 157 |
| 82 | 158 | 160 |
| 83 | 158 | 161 |
| 84 | 160 | 163 |
| 85 | 161 | 164 |
| 86 | 163 | 164 |
| 87 | 164 | 168 |
| 88 | 165 | 169 |
| 89 | 169 | 173 |
| 90 | 171 | 175 |
| 91 | 172 | 176 |
| 92 | 173 | 181 |
| 93 | 178 | 182 |
| 94 | 180 | 183 |
| 95 | 181 | 184 |
| 96 | 181 | 189 |
| 97 | 186 | 190 |
| 98 | 188 | 191 |
| 99 | 192 | 191 |

Paired in order of frequency, the learned potential's 99 optical modes differ from DFT's by 3 cm⁻¹ in root mean square, and by 15 at most. Above 100 cm⁻¹ the potential is 1.7% higher at the median. Its lowest is 22 cm⁻¹ and its highest 191. Each method is on its own relaxed cell.

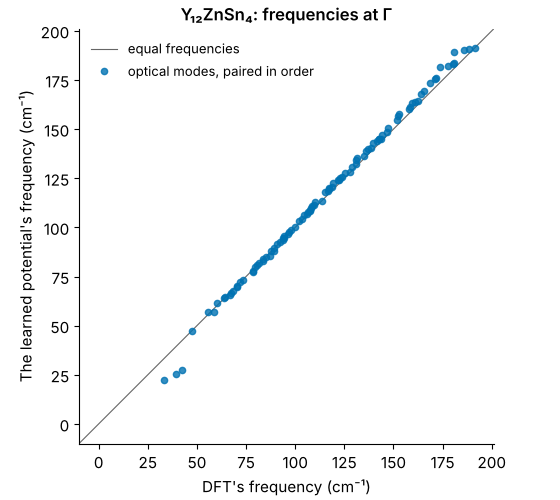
The optical frequencies at Γ of polymorph F2 of Y12ZnSn4, in the learned potential against DFT, paired in order of frequency and not by symmetry. An imaginary frequency is drawn as negative.

```
Our DFT code, r²SCAN+rVV10, a relaxation of the cell and the atoms: 34 atoms (Cm at rest), 5×4×4 k-points, 500 eV, 21 s on one NVIDIA H100 GPU
Our DFT code, r²SCAN+rVV10, the forces and stress at rest: 34 atoms (Cm at rest), 5×4×4 k-points, 500 eV, 7 s on one NVIDIA H100 GPU
Our DFT code, r²SCAN+rVV10, the forces of a displaced cell: 34 atoms (Cm at rest), 5×4×4 k-points, 500 eV, 8 s (median of 118 runs) on one NVIDIA H100 GPU
Our DFT code, r²SCAN+rVV10, the forces of a frozen mode: 34 atoms (Cm at rest), 5×4×4 k-points, 500 eV, 7 s (median of 4 runs) on one NVIDIA H100 GPU
Our DFT code, r²SCAN+rVV10, the forces of a frozen mode: 34 atoms (Cm at rest), 7×5×5 k-points, 500 eV, 10 s (median of 4 runs) on one NVIDIA H100 GPU
Our DFT code, r²SCAN+rVV10, the forces of a frozen mode: 34 atoms (Cm at rest), 5×4×4 k-points, 650 eV, 9 s (median of 4 runs) on one NVIDIA H100 GPU
```

### Limits

Only Γ was calculated, so these modes say nothing of distortions that enlarge the cell. They are harmonic, at 0 K.

## The vibrations under pressure: polymorph F2 of Y12ZnSn4

The state of this polymorph that was run is F2-3.

The modes are from r²SCAN+rVV10, in our DFT code. The log of the vibrations tells of the occupations.

Pressure shortens bonds and usually raises their frequencies, and a mode that falls instead may point to a coming distortion. The elastic constants and the atoms' shifts under strain, from strained cells, gave the cell and the atoms for a small pressure of each sign. Each of those cells then had its force constants calculated as the relaxed one had, by displacements of 0.015 Å in r²SCAN+rVV10, in our DFT code.

The relaxed cell was strained in each of the six ways, in both senses, with the atoms held at their fractional places. The stress in GPa, positive in tension, and the forces in eV/Å are from r²SCAN+rVV10 on a mesh of 5×4×4 k-points. Shears are engineering strains, and tensors are listed as xx, yy, zz, yz, xz and xy. Our DFT code returned:

```
strain xx +1%
stress 1.0253 0.3714 0.3024 0.0004 -0.0049 -0.0001
Zn1 -0.04644 -0.00019 0.00737
Zn2 -0.04791 0.00015 -0.00483
Y1 0.03379 -0.00025 0.00550
Y2 0.00179 -0.00063 0.02515
Y3 0.00337 -0.00270 -0.00176
Y4 0.00344 0.00247 -0.00198
Y5 -0.00673 0.00027 0.00310
Y6 0.02213 -0.00030 0.01157
Y7 0.02753 0.00018 0.00657
Y8 0.00328 0.00062 -0.01050
Y9 -0.00522 0.00019 0.00728
Y10 0.00071 0.00051 -0.00169
Y11 -0.00216 -0.00034 0.00174
Y12 0.00435 -0.00414 0.00319
Y13 -0.00993 -0.00019 0.01319
Y14 0.00028 0.00008 -0.00395
Y15 -0.03067 0.00048 0.00179
Y16 0.01034 -0.00009 0.01646
Y17 0.03878 -0.00168 -0.00811
Y18 -0.00202 0.02053 -0.01453
Y19 0.00368 0.00402 0.00366
Y20 -0.02623 -0.00146 -0.00241
Y21 0.03825 0.00105 -0.00901
Y22 -0.00197 -0.02003 -0.01500
Y23 0.01855 -0.00011 -0.02174
Y24 -0.02670 0.00123 -0.00237
Sn1 -0.01802 -0.00223 -0.00081
Sn2 0.00438 0.00063 0.00891
Sn3 -0.00146 -0.00071 -0.00856
Sn4 0.01269 0.00193 -0.00423
Sn5 0.01314 -0.00189 -0.00419
Sn6 -0.00126 0.00060 -0.00826
Sn7 0.00427 -0.00076 0.00923
Sn8 -0.01802 0.00276 -0.00077

strain xx -1%
stress -1.0753 -0.3996 -0.3199 0.0004 0.0048 0.0000
Zn1 0.04911 -0.00011 -0.00744
Zn2 0.04929 0.00007 0.00116
Y1 -0.03724 -0.00022 -0.00947
Y2 -0.00086 -0.00045 -0.01976
Y3 -0.00320 0.00527 0.00184
Y4 -0.00319 -0.00555 0.00146
Y5 0.00403 0.00019 -0.00427
Y6 -0.02225 -0.00019 -0.01515
Y7 -0.02724 0.00014 -0.00552
Y8 0.00134 0.00058 0.01582
Y9 0.00395 0.00001 -0.00840
Y10 0.00059 0.00052 -0.00074
Y11 0.00000 -0.00017 0.00104
Y12 -0.00369 0.00528 -0.00597
Y13 0.00984 -0.00010 -0.01341
Y14 -0.00032 0.00009 0.00855
Y15 0.03079 0.00055 -0.00152
Y16 -0.01039 -0.00023 -0.01597
Y17 -0.04073 0.00162 0.01053
Y18 0.00221 -0.01798 0.01393
Y19 -0.00436 -0.00523 -0.00561
Y20 0.02830 -0.00001 0.00301
Y21 -0.04108 -0.00239 0.00953
Y22 0.00214 0.01830 0.01345
Y23 -0.01878 -0.00011 0.02332
Y24 0.02801 -0.00045 0.00319
Sn1 0.02670 0.00136 -0.00046
Sn2 -0.00584 -0.00107 -0.00826
Sn3 0.00044 0.00014 0.00654
Sn4 -0.01966 0.00008 0.00492
Sn5 -0.01931 0.00004 0.00487
Sn6 0.00056 -0.00023 0.00701
Sn7 -0.00601 0.00101 -0.00777
Sn8 0.02686 -0.00077 -0.00044

strain yy +1%
stress 0.3765 0.9703 0.3714 0.0004 -0.0014 0.0000
Zn1 0.01865 -0.00013 0.06192
Zn2 0.03877 0.00011 -0.02754
Y1 -0.01135 -0.00024 0.00488
Y2 0.00524 -0.00052 -0.02428
Y3 0.00094 0.00088 0.00168
Y4 0.00098 -0.00108 0.00135
Y5 -0.03088 0.00027 -0.01579
Y6 -0.01275 -0.00028 -0.02974
Y7 0.02787 0.00017 0.01052
Y8 0.01288 0.00056 0.01830
Y9 0.01604 0.00006 -0.02701
Y10 0.02663 0.00054 -0.01061
Y11 -0.01431 -0.00017 0.01303
Y12 -0.01482 0.03858 -0.00789
Y13 -0.01208 -0.00020 -0.00665
Y14 -0.00791 0.00008 0.00047
Y15 -0.00528 0.00053 0.00181
Y16 -0.00760 -0.00015 -0.00368
Y17 0.00228 -0.04573 0.01532
Y18 -0.00399 -0.01703 -0.00228
Y19 -0.01544 -0.03860 -0.00752
Y20 -0.00044 -0.01099 0.00014
Y21 0.00189 0.04501 0.01436
Y22 -0.00395 0.01738 -0.00274
Y23 -0.01542 -0.00012 0.03027
Y24 -0.00076 0.01049 0.00032
Sn1 0.03456 0.00049 -0.00187
Sn2 -0.00347 -0.00581 -0.02845
Sn3 -0.00328 -0.00505 0.02699
Sn4 -0.02568 0.00941 -0.00143
Sn5 -0.02530 -0.00927 -0.00138
Sn6 -0.00314 0.00494 0.02739
Sn7 -0.00357 0.00575 -0.02805
Sn8 0.03467 0.00016 -0.00183

strain yy -1%
stress -0.3941 -1.0291 -0.3901 0.0004 0.0003 -0.0001
Zn1 -0.01988 -0.00016 -0.06485
Zn2 -0.04168 0.00011 0.02405
Y1 0.01143 -0.00028 -0.00744
Y2 -0.00437 -0.00061 0.02981
Y3 -0.00060 0.00069 -0.00170
Y4 -0.00052 -0.00099 -0.00196
Y5 0.03015 0.00022 0.01730
Y6 0.01482 -0.00024 0.02848
Y7 -0.02841 0.00017 -0.01056
Y8 -0.00874 0.00067 -0.01486
Y9 -0.01944 0.00013 0.02839
Y10 -0.02733 0.00049 0.01013
Y11 0.01559 -0.00034 -0.01387
Y12 0.01509 -0.04197 0.00871
Y13 0.01169 -0.00011 0.00859
Y14 0.00891 0.00009 0.00392
Y15 0.00567 0.00049 -0.00184
Y16 0.00564 -0.00014 0.00495
Y17 -0.00082 0.04874 -0.01446
Y18 0.00369 0.01971 -0.00066
Y19 0.01432 0.04196 0.00920
Y20 0.00109 0.00772 0.00089
Y21 -0.00137 -0.04943 -0.01540
Y22 0.00362 -0.01920 -0.00116
Y23 0.01696 -0.00011 -0.03105
Y24 0.00063 -0.00790 0.00091
Sn1 -0.03542 -0.00132 0.00039
Sn2 0.00224 0.00500 0.02905
Sn3 0.00231 0.00461 -0.02935
Sn4 0.02751 -0.00777 0.00177
Sn5 0.02797 0.00781 0.00172
Sn6 0.00250 -0.00470 -0.02899
Sn7 0.00208 -0.00514 0.02949
Sn8 -0.03533 0.00181 0.00041

strain zz +1%
stress 0.3024 0.3674 1.0149 0.0003 0.0015 0.0000
Zn1 -0.00416 -0.00006 -0.05429
Zn2 0.02150 0.00012 0.06758
Y1 0.02815 -0.00026 0.00231
Y2 -0.00047 -0.00040 0.04597
Y3 -0.00454 -0.00097 -0.00317
Y4 -0.00458 0.00073 -0.00351
Y5 0.01377 0.00015 0.01585
Y6 -0.00414 -0.00013 -0.00804
Y7 -0.00728 0.00012 0.01100
Y8 -0.01354 0.00060 -0.01603
Y9 0.01077 0.00007 -0.03467
Y10 -0.01824 0.00052 0.02051
Y11 0.00653 -0.00026 -0.00426
Y12 0.00297 -0.00580 0.02908
Y13 0.01069 -0.00009 -0.02178
Y14 0.00849 0.00004 0.01224
Y15 0.01028 0.00045 0.00419
Y16 -0.00879 -0.00013 -0.00400
Y17 -0.00452 -0.00128 -0.01095
Y18 -0.00476 -0.00455 -0.03616
Y19 0.00228 0.00583 0.02946
Y20 -0.00588 0.01979 0.00217
Y21 -0.00501 0.00050 -0.01186
Y22 -0.00482 0.00476 -0.03650
Y23 0.00211 -0.00009 0.00715
Y24 -0.00627 -0.02006 0.00224
Sn1 -0.00761 -0.00048 -0.00114
Sn2 -0.00331 -0.00119 0.01234
Sn3 -0.00356 -0.00092 -0.01157
Sn4 0.00408 0.00094 -0.00229
Sn5 0.00446 -0.00085 -0.00238
Sn6 -0.00351 0.00085 -0.01119
Sn7 -0.00359 0.00105 0.01280
Sn8 -0.00750 0.00101 -0.00108

strain zz -1%
stress -0.3198 -0.3944 -1.0654 0.0005 -0.0032 -0.0001
Zn1 0.00352 -0.00024 0.05854
Zn2 -0.02384 0.00009 -0.07681
Y1 -0.02632 -0.00021 -0.00398
Y2 0.00215 -0.00070 -0.04909
Y3 0.00534 0.00333 0.00348
Y4 0.00551 -0.00359 0.00326
Y5 -0.01638 0.00034 -0.01656
Y6 0.00367 -0.00039 0.00452
Y7 0.00935 0.00019 -0.01055
Y8 0.02048 0.00060 0.02358
Y9 -0.01190 0.00013 0.03545
Y10 0.01931 0.00051 -0.02272
Y11 -0.00819 -0.00027 0.00503
Y12 -0.00361 0.00548 -0.03156
Y13 -0.01182 -0.00020 0.02172
Y14 -0.00812 0.00011 -0.00516
Y15 -0.01126 0.00057 -0.00465
Y16 0.00672 -0.00018 0.00552
Y17 0.00362 -0.00017 0.01390
Y18 0.00450 0.00821 0.03613
Y19 -0.00424 -0.00556 -0.03111
Y20 0.00753 -0.02172 -0.00071
Y21 0.00319 -0.00044 0.01289
Y22 0.00456 -0.00757 0.03552
Y23 -0.00212 -0.00011 -0.00639
Y24 0.00718 0.02133 -0.00058
Sn1 0.00761 -0.00043 0.00001
Sn2 0.00206 0.00075 -0.02047
Sn3 0.00256 0.00039 0.01735
Sn4 -0.00208 0.00084 0.00290
Sn5 -0.00163 -0.00076 0.00298
Sn6 0.00287 -0.00052 0.01772
Sn7 0.00207 -0.00080 -0.02012
Sn8 0.00769 0.00102 -0.00001

strain yz +2%
stress -0.0066 -0.0288 -0.0220 0.8829 -0.0005 -0.0274
Zn1 0.00071 0.12173 -0.00019
Zn2 -0.00004 -0.06283 -0.00333
Y1 -0.00107 -0.00413 -0.00048
Y2 0.00046 -0.05699 0.00167
Y3 -0.01020 0.00115 -0.00145
Y4 0.01039 -0.00125 0.00051
Y5 -0.00045 -0.03856 0.00326
Y6 -0.00055 -0.05124 0.00286
Y7 -0.00019 0.03286 -0.00256
Y8 0.00340 0.05140 -0.00206
Y9 -0.00054 -0.05812 0.00380
Y10 0.00064 -0.00680 0.00204
Y11 -0.00053 0.05162 -0.00227
Y12 -0.00120 0.01259 -0.03656
Y13 0.00068 -0.02413 0.00275
Y14 0.00009 -0.00029 0.00209
Y15 0.00255 0.00570 -0.00024
Y16 -0.00397 -0.00423 0.00117
Y17 0.03475 0.02155 0.02929
Y18 -0.01854 -0.00650 0.00221
Y19 0.00084 0.01340 0.03398
Y20 0.00501 -0.00879 0.03905
Y21 -0.03663 0.01897 -0.02753
Y22 0.01933 -0.01286 -0.00810
Y23 -0.00083 0.03566 -0.00429
Y24 -0.00459 -0.01104 -0.03800
Sn1 0.00843 -0.00965 -0.00033
Sn2 0.01140 -0.05511 0.00429
Sn3 0.01259 0.06419 -0.01288
Sn4 0.00136 -0.00935 0.00719
Sn5 -0.00689 -0.00965 -0.00444
Sn6 -0.01311 0.06366 0.00019
Sn7 -0.01251 -0.05548 0.00838
Sn8 -0.00082 -0.00748 -0.00002

strain yz -2%
stress -0.0068 -0.0288 -0.0215 -0.8822 -0.0006 0.0272
Zn1 0.00076 -0.12204 -0.00024
Zn2 0.00009 0.06304 -0.00328
Y1 -0.00115 0.00360 -0.00044
Y2 0.00054 0.05588 0.00162
Y3 0.01038 0.00102 0.00082
Y4 -0.01009 -0.00141 -0.00171
Y5 -0.00038 0.03901 0.00315
Y6 -0.00053 0.05076 0.00291
Y7 -0.00016 -0.03253 -0.00245
Y8 0.00321 -0.05020 -0.00206
Y9 -0.00063 0.05834 0.00366
Y10 0.00054 0.00782 0.00197
Y11 -0.00061 -0.05219 -0.00205
Y12 0.00153 -0.01360 0.03381
Y13 0.00074 0.02383 0.00272
Y14 0.00036 0.00042 0.00207
Y15 0.00258 -0.00468 -0.00034
Y16 -0.00399 0.00391 0.00129
Y17 -0.03626 -0.01962 -0.02662
Y18 0.01934 0.01324 -0.00775
Y19 -0.00186 -0.01243 -0.03587
Y20 -0.00419 0.01068 -0.03824
Y21 0.03421 -0.02229 0.02837
Y22 -0.01857 0.00699 0.00161
Y23 -0.00076 -0.03587 -0.00423
Y24 0.00463 0.00852 0.03907
Sn1 -0.00100 0.00809 -0.00008
Sn2 -0.01236 0.05541 0.00789
Sn3 -0.01319 -0.06377 -0.00018
Sn4 -0.00741 0.00981 -0.00439
Sn5 0.00167 0.00936 0.00721
Sn6 0.01286 -0.06430 -0.01249
Sn7 0.01128 0.05501 0.00463
Sn8 0.00841 0.01017 -0.00036

strain xz +2%
stress -0.0292 -0.0070 -0.0151 0.0005 0.7328 0.0000
Zn1 0.01194 -0.00018 -0.00192
Zn2 -0.00774 0.00015 0.04141
Y1 0.03997 -0.00030 0.03708
Y2 0.03802 -0.00055 -0.01018
Y3 0.00222 0.00275 0.00331
Y4 0.00223 -0.00304 0.00310
Y5 -0.01599 0.00024 0.00181
Y6 -0.00912 -0.00021 -0.02177
Y7 0.03998 0.00015 0.01275
Y8 -0.00499 0.00062 -0.00468
Y9 -0.01202 0.00005 0.05323
Y10 -0.00627 0.00055 -0.00115
Y11 0.02389 -0.00027 0.00999
Y12 -0.01173 -0.01399 -0.00638
Y13 -0.02037 -0.00022 0.00637
Y14 0.00531 0.00008 -0.00463
Y15 0.00256 0.00052 -0.01581
Y16 0.01078 -0.00013 0.00678
Y17 -0.02249 0.04583 -0.02041
Y18 -0.00797 -0.01716 -0.01311
Y19 -0.01236 0.01389 -0.00587
Y20 -0.00354 -0.02288 0.00396
Y21 -0.02308 -0.04651 -0.02135
Y22 -0.00801 0.01767 -0.01353
Y23 -0.01031 -0.00002 -0.00691
Y24 -0.00393 0.02261 0.00403
Sn1 -0.00080 0.00489 -0.02136
Sn2 0.02800 -0.00036 0.00088
Sn3 -0.02154 0.00324 -0.00913
Sn4 -0.00440 0.00365 0.01110
Sn5 -0.00406 -0.00356 0.01114
Sn6 -0.02137 -0.00334 -0.00873
Sn7 0.02792 0.00017 0.00124
Sn8 -0.00072 -0.00434 -0.02125

strain xz -2%
stress -0.0099 -0.0036 -0.0244 0.0003 -0.7354 -0.0002
Zn1 -0.01014 -0.00011 0.00148
Zn2 0.00602 0.00007 -0.04848
Y1 -0.03436 -0.00022 -0.03994
Y2 -0.03703 -0.00057 0.01791
Y3 -0.00289 -0.00067 -0.00380
Y4 -0.00279 0.00050 -0.00417
Y5 0.01271 0.00022 -0.00432
Y6 0.00792 -0.00031 0.01861
Y7 -0.04032 0.00016 -0.01204
Y8 0.01212 0.00062 0.01154
Y9 0.01032 0.00012 -0.05150
Y10 0.00718 0.00049 -0.00311
Y11 -0.02556 -0.00023 -0.00919
Y12 0.01253 0.01059 0.00093
Y13 0.02044 -0.00008 -0.00439
Y14 -0.00477 0.00009 0.00720
Y15 -0.00205 0.00051 0.01565
Y16 -0.01598 -0.00018 -0.00506
Y17 0.01970 -0.04188 0.02286
Y18 0.00764 0.02832 0.01242
Y19 0.01178 -0.01050 0.00131
Y20 0.00421 0.02966 -0.00258
Y21 0.01944 0.04114 0.02188
Y22 0.00766 -0.02801 0.01189
Y23 0.00808 -0.00021 0.00788
Y24 0.00384 -0.03005 -0.00244
Sn1 -0.00118 -0.00465 0.02109
Sn2 -0.02793 -0.00076 0.00186
Sn3 0.02218 -0.00272 0.00551
Sn4 0.00879 -0.00311 -0.00907
Sn5 0.00928 0.00318 -0.00915
Sn6 0.02234 0.00262 0.00587
Sn7 -0.02810 0.00077 0.00232
Sn8 -0.00108 0.00524 0.02105

strain xy +2%
stress -0.0217 -0.0279 -0.0075 -0.0269 0.0002 0.9007
Zn1 0.00158 0.04595 0.00144
Zn2 -0.00016 0.09476 -0.00368
Y1 -0.00129 -0.05397 -0.00194
Y2 0.00134 0.00965 0.00010
Y3 -0.00270 -0.00146 0.01352
Y4 0.00336 -0.00404 -0.01344
Y5 0.00267 -0.05711 -0.00041
Y6 0.00329 -0.03618 -0.00114
Y7 -0.00397 0.05335 0.00089
Y8 0.00017 0.03057 0.00381
Y9 -0.00375 0.03664 0.00064
Y10 -0.00379 0.03851 -0.00155
Y11 0.00323 -0.04926 0.00100
Y12 -0.03729 -0.02435 0.00010
Y13 0.00041 -0.01919 0.00303
Y14 0.00040 -0.01007 -0.00017
Y15 0.00145 -0.02133 -0.00052
Y16 -0.00049 0.00157 0.00045
Y17 0.01587 0.01897 0.05019
Y18 0.03177 -0.00314 -0.01512
Y19 0.03570 -0.02452 -0.00210
Y20 0.01023 -0.00683 -0.01475
Y21 -0.01752 0.01545 -0.04778
Y22 -0.03265 -0.01001 0.01290
Y23 0.00317 -0.02655 -0.00015
Y24 -0.01212 -0.00810 0.01687
Sn1 -0.00885 0.07573 0.01287
Sn2 0.00446 -0.01004 -0.00076
Sn3 -0.00225 -0.00666 0.00764
Sn4 0.01368 -0.05383 0.01452
Sn5 -0.00031 -0.05390 -0.01396
Sn6 0.00265 -0.00663 -0.00200
Sn7 -0.00520 -0.01138 -0.00684
Sn8 -0.00309 0.07741 -0.01367

strain xy -2%
stress -0.0216 -0.0281 -0.0076 0.0276 -0.0001 -0.9008
Zn1 0.00148 -0.04624 0.00148
Zn2 -0.00009 -0.09458 -0.00391
Y1 -0.00130 0.05349 -0.00176
Y2 0.00131 -0.01077 0.00015
Y3 0.00331 0.00384 -0.01303
Y4 -0.00262 0.00115 0.01332
Y5 0.00256 0.05760 -0.00042
Y6 0.00318 0.03569 -0.00116
Y7 -0.00401 -0.05304 0.00088
Y8 0.00006 -0.02938 0.00385
Y9 -0.00356 -0.03644 0.00087
Y10 -0.00369 -0.03750 -0.00126
Y11 0.00320 0.04878 0.00088
Y12 0.03636 0.02466 -0.00234
Y13 0.00056 0.01890 0.00286
Y14 0.00034 0.01022 -0.00029
Y15 0.00114 0.02232 -0.00065
Y16 -0.00036 -0.00187 0.00082
Y17 -0.01696 -0.01604 -0.04704
Y18 -0.03257 0.01019 0.01345
Y19 -0.03797 0.02423 0.00072
Y20 -0.01168 0.00779 0.01658
Y21 0.01551 -0.01982 0.04909
Y22 0.03182 0.00378 -0.01551
Y23 0.00303 0.02633 -0.00017
Y24 0.00991 0.00650 -0.01480
Sn1 -0.00314 -0.07689 -0.01368
Sn2 -0.00504 0.01133 -0.00733
Sn3 0.00253 0.00652 -0.00246
Sn4 -0.00086 0.05391 -0.01399
Sn5 0.01398 0.05401 0.01450
Sn6 -0.00205 0.00657 0.00791
Sn7 0.00436 0.00990 -0.00047
Sn8 -0.00871 -0.07515 0.01289
```

### The squeezed cell

Its vectors, as rows in Å, are:

```
  0.0000   -9.1805    0.0000
-10.2927    4.5902   -0.0026
 -0.0228    4.5902  -10.3507
```

It returned this stress in GPa, positive in tension:

```
-0.6691  -0.0001  -0.0006
-0.0001  -0.6698   0.0004
-0.0006   0.0004  -0.6685
```

So its pressure is +0.6693 GPa from the relaxed cell's -0.0001, at a volume -1.20% from it. The largest force left on an atom is 5.3 meV/Å. Its displaced cells returned these forces in eV/Å, with the shifts in Å:

```
at rest
Zn1 0.00054 -0.00016 0.00056
Zn2 -0.00147 0.00004 -0.00506
Y1 0.00136 -0.00024 -0.00063
Y2 0.00060 -0.00058 0.00217
Y3 0.00042 0.00087 0.00003
Y4 0.00050 -0.00118 -0.00023
Y5 -0.00108 0.00028 0.00019
Y6 0.00057 -0.00028 -0.00162
Y7 0.00138 0.00018 0.00052
Y8 0.00323 0.00061 0.00288
Y9 -0.00142 0.00008 0.00019
Y10 0.00011 0.00051 -0.00048
Y11 -0.00104 -0.00028 0.00100
Y12 -0.00054 0.00103 -0.00093
Y13 -0.00061 -0.00011 -0.00015
Y14 0.00015 0.00014 0.00265
Y15 -0.00087 0.00053 0.00043
Y16 -0.00047 -0.00017 0.00093
Y17 0.00024 -0.00175 0.00121
Y18 -0.00022 0.00188 -0.00132
Y19 -0.00115 -0.00102 -0.00052
Y20 -0.00013 -0.00039 0.00034
Y21 -0.00026 0.00105 0.00030
Y22 -0.00023 -0.00137 -0.00191
Y23 0.00047 -0.00009 0.00057
Y24 -0.00047 0.00004 0.00041
Sn1 0.00050 -0.00041 -0.00037
Sn2 -0.00038 -0.00033 -0.00056
Sn3 -0.00043 -0.00044 -0.00049
Sn4 0.00018 0.00106 0.00023
Sn5 0.00061 -0.00099 0.00025
Sn6 -0.00022 0.00032 -0.00008
Sn7 -0.00050 0.00027 -0.00014
Sn8 0.00064 0.00091 -0.00039

Zn1 moved by -0.01370 0.00611 0.00000
Zn1 0.01179 -0.03698 0.00004
Zn2 -0.00230 0.00012 -0.00522
Y1 0.00183 0.00109 -0.00090
Y2 -0.00071 -0.00113 0.00645
Y3 0.00078 0.00093 0.00016
Y4 0.00195 -0.00125 -0.00021
Y5 -0.00138 0.00024 -0.00054
Y6 0.00093 0.00016 -0.00176
Y7 0.00556 0.00109 0.00127
Y8 0.00228 0.00086 0.00288
Y9 -0.00116 0.00043 0.00003
Y10 -0.00039 0.00035 -0.00022
Y11 -0.00865 0.00095 0.00664
Y12 -0.00208 0.02121 -0.00801
Y13 -0.00238 -0.00076 -0.00209
Y14 -0.00184 0.00074 0.00041
Y15 -0.00197 0.00032 0.00139
Y16 -0.00188 -0.00043 0.00014
Y17 0.00322 -0.00225 -0.00057
Y18 -0.00012 0.00244 -0.00205
Y19 0.00251 0.01158 0.00520
Y20 -0.00265 -0.00085 -0.00126
Y21 0.00099 0.00160 -0.00009
Y22 -0.00011 -0.00143 -0.00165
Y23 -0.00102 0.00024 0.00108
Y24 -0.00133 -0.00076 -0.00021
Sn1 -0.00027 0.00108 0.00113
Sn2 -0.00073 -0.00132 -0.00085
Sn3 -0.00075 -0.00063 -0.00047
Sn4 -0.00043 0.00194 -0.00059
Sn5 0.00071 -0.00153 0.00029
Sn6 -0.00037 0.00069 0.00005
Sn7 -0.00075 0.00117 -0.00040
Sn8 0.00072 0.00007 -0.00006

Zn1 moved by 0.01370 -0.00611 0.00000
Zn1 -0.01000 0.03706 0.00071
Zn2 -0.00065 -0.00005 -0.00492
Y1 0.00086 -0.00158 -0.00038
Y2 0.00190 -0.00005 -0.00185
Y3 0.00006 0.00081 -0.00009
Y4 -0.00094 -0.00112 -0.00026
Y5 -0.00077 0.00031 0.00091
Y6 0.00020 -0.00073 -0.00149
Y7 -0.00275 -0.00075 -0.00021
Y8 0.00421 0.00035 0.00290
Y9 -0.00168 -0.00027 0.00037
Y10 0.00060 0.00066 -0.00074
Y11 0.00598 -0.00152 -0.00428
Y12 0.00081 -0.01946 0.00625
Y13 0.00113 0.00055 0.00177
Y14 0.00212 -0.00047 0.00483
Y15 0.00024 0.00074 -0.00055
Y16 0.00095 0.00008 0.00173
Y17 -0.00271 -0.00125 0.00301
Y18 -0.00033 0.00132 -0.00060
Y19 -0.00469 -0.01368 -0.00627
Y20 0.00235 -0.00004 0.00188
Y21 -0.00144 0.00053 0.00065
Y22 -0.00035 -0.00130 -0.00217
Y23 0.00200 -0.00041 0.00007
Y24 0.00024 0.00096 0.00093
Sn1 0.00127 -0.00189 -0.00187
Sn2 -0.00003 0.00066 -0.00028
Sn3 -0.00012 -0.00026 -0.00051
Sn4 0.00080 0.00016 0.00106
Sn5 0.00051 -0.00044 0.00020
Sn6 -0.00007 -0.00004 -0.00021
Sn7 -0.00026 -0.00063 0.00011
Sn8 0.00055 0.00174 -0.00071

Zn1 moved by -0.00003 0.00608 -0.01371
Zn1 0.00015 -0.03645 0.06831
Zn2 -0.00189 0.00012 -0.00387
Y1 0.00227 0.00109 0.00084
Y2 0.00345 -0.00120 -0.04121
Y3 -0.00040 0.00079 0.00022
Y4 0.00076 -0.00111 -0.00014
Y5 -0.00196 0.00024 -0.00052
Y6 0.00109 0.00016 -0.00170
Y7 0.00339 0.00110 0.00026
Y8 0.00349 0.00086 0.00199
Y9 -0.00223 0.00045 0.00025
Y10 0.00095 0.00035 -0.00094
Y11 0.00091 0.00094 -0.00146
Y12 -0.00475 0.02995 -0.01163
Y13 -0.00059 -0.00074 0.00025
Y14 -0.00035 0.00077 -0.00210
Y15 -0.00077 0.00030 0.00051
Y16 -0.00107 -0.00041 0.00117
Y17 -0.00043 -0.00070 0.00091
Y18 -0.00003 0.00355 -0.00323
Y19 -0.00041 0.00235 0.00154
Y20 -0.00115 -0.00106 -0.00153
Y21 -0.00269 0.00004 0.00142
Y22 -0.00001 -0.00255 -0.00282
Y23 0.00127 0.00023 -0.00036
Y24 0.00016 -0.00051 -0.00052
Sn1 0.00083 -0.00069 -0.00103
Sn2 -0.00042 -0.00020 -0.00038
Sn3 -0.00041 -0.00043 -0.00080
Sn4 -0.00080 0.00142 -0.00094
Sn5 0.00032 -0.00102 -0.00007
Sn6 -0.00003 0.00048 -0.00030
Sn7 -0.00044 0.00006 0.00008
Sn8 0.00182 0.00183 -0.00221

Zn1 moved by 0.00003 -0.00608 0.01371
Zn1 0.00080 0.03725 -0.06599
Zn2 -0.00104 -0.00005 -0.00626
Y1 0.00043 -0.00155 -0.00211
Y2 -0.00206 -0.00015 0.04376
Y3 0.00125 0.00096 -0.00015
Y4 0.00024 -0.00126 -0.00033
Y5 -0.00021 0.00031 0.00092
Y6 0.00004 -0.00073 -0.00153
Y7 -0.00060 -0.00076 0.00080
Y8 0.00294 0.00036 0.00377
Y9 -0.00060 -0.00028 0.00013
Y10 -0.00075 0.00066 -0.00001
Y11 -0.00316 -0.00150 0.00349
Y12 0.00377 -0.02880 0.00983
Y13 -0.00063 0.00055 -0.00054
Y14 0.00069 -0.00046 0.00796
Y15 -0.00098 0.00075 0.00035
Y16 0.00014 0.00008 0.00070
Y17 0.00093 -0.00281 0.00151
Y18 -0.00041 0.00018 0.00057
Y19 -0.00191 -0.00452 -0.00260
Y20 0.00088 0.00025 0.00223
Y21 0.00222 0.00209 -0.00086
Y22 -0.00045 -0.00017 -0.00099
Y23 -0.00031 -0.00041 0.00149
Y24 -0.00121 0.00068 0.00128
Sn1 0.00017 -0.00012 0.00029
Sn2 -0.00033 -0.00044 -0.00074
Sn3 -0.00045 -0.00046 -0.00018
Sn4 0.00119 0.00067 0.00142
Sn5 0.00091 -0.00094 0.00056
Sn6 -0.00041 0.00017 0.00015
Sn7 -0.00056 0.00047 -0.00035
Sn8 -0.00055 -0.00003 0.00144

Zn2 moved by -0.01370 0.00611 0.00000
Zn1 -0.00028 -0.00007 0.00015
Zn2 0.06966 -0.03716 0.00152
Y1 -0.03962 -0.00103 -0.00751
Y2 0.00106 0.00102 0.00242
Y3 0.00079 0.00078 0.00116
Y4 0.00083 -0.00131 -0.00010
Y5 -0.00081 0.00060 0.00069
Y6 0.00081 -0.00041 -0.00209
Y7 0.00133 0.00054 0.00052
Y8 -0.00131 0.00150 -0.00542
Y9 -0.00158 0.00080 -0.00117
Y10 -0.00046 0.00060 -0.00038
Y11 -0.00081 0.00015 0.00011
Y12 -0.00263 0.00234 -0.00230
Y13 -0.00061 -0.00033 -0.00010
Y14 -0.00050 -0.00005 0.00282
Y15 -0.00076 0.00009 -0.00062
Y16 -0.00819 0.00034 0.00276
Y17 0.00343 0.00364 0.00007
Y18 -0.00002 0.00149 -0.00077
Y19 -0.00387 -0.00295 -0.00005
Y20 -0.00182 0.00171 0.00048
Y21 -0.00811 0.02933 0.00732
Y22 0.00083 -0.00152 0.00072
Y23 -0.00152 -0.00003 0.00161
Y24 -0.00099 -0.00135 0.00007
Sn1 0.00025 -0.00030 -0.00043
Sn2 -0.00248 0.00095 -0.00187
Sn3 -0.00068 -0.00069 -0.00011
Sn4 0.00039 0.00052 0.00025
Sn5 0.00068 -0.00051 0.00020
Sn6 -0.00150 0.00086 0.00104
Sn7 -0.00180 -0.00051 -0.00077
Sn8 0.00029 0.00097 -0.00023

Zn2 moved by 0.01370 -0.00611 0.00000
Zn1 0.00136 -0.00024 0.00099
Zn2 -0.07152 0.03811 -0.01135
Y1 0.04065 0.00034 0.00580
Y2 0.00018 -0.00213 0.00193
Y3 0.00005 0.00096 -0.00109
Y4 0.00017 -0.00106 -0.00036
Y5 -0.00136 -0.00004 -0.00031
Y6 0.00032 -0.00016 -0.00114
Y7 0.00141 -0.00019 0.00048
Y8 0.00780 -0.00024 0.01154
Y9 -0.00123 -0.00064 0.00153
Y10 0.00065 0.00042 -0.00056
Y11 -0.00128 -0.00072 0.00190
Y12 0.00143 -0.00013 0.00059
Y13 -0.00060 0.00012 -0.00020
Y14 0.00080 0.00031 0.00248
Y15 -0.00099 0.00097 0.00148
Y16 0.00794 -0.00062 -0.00106
Y17 -0.00292 -0.00725 0.00236
Y18 -0.00042 0.00226 -0.00189
Y19 0.00156 0.00087 -0.00094
Y20 0.00155 -0.00252 0.00022
Y21 0.00755 -0.02804 -0.00696
Y22 -0.00129 -0.00121 -0.00455
Y23 0.00249 -0.00014 -0.00046
Y24 0.00003 0.00146 0.00074
Sn1 0.00075 -0.00051 -0.00033
Sn2 0.00173 -0.00161 0.00074
Sn3 -0.00019 -0.00018 -0.00087
Sn4 -0.00001 0.00159 0.00022
Sn5 0.00055 -0.00146 0.00029
Sn6 0.00106 -0.00023 -0.00121
Sn7 0.00081 0.00104 0.00049
Sn8 0.00098 0.00084 -0.00054

Zn2 moved by -0.00003 0.00608 -0.01371
Zn1 0.00039 -0.00008 0.00177
Zn2 0.00478 -0.03776 0.02022
Y1 -0.00939 -0.00093 -0.00281
Y2 0.00130 0.00099 0.00370
Y3 0.00083 0.00061 0.00195
Y4 0.00087 -0.00115 0.00070
Y5 -0.00070 0.00061 -0.00022
Y6 0.00056 -0.00040 -0.00165
Y7 0.00026 0.00055 0.00092
Y8 -0.01032 0.00149 -0.01621
Y9 -0.00242 0.00080 0.00534
Y10 0.00095 0.00060 -0.00012
Y11 -0.00093 0.00014 0.00118
Y12 0.00151 -0.00063 -0.00429
Y13 0.00040 -0.00033 -0.00168
Y14 -0.00069 -0.00004 0.00193
Y15 0.00030 0.00009 -0.00196
Y16 0.00375 0.00031 -0.00201
Y17 0.00886 0.02526 -0.00425
Y18 0.00005 0.00242 -0.00026
Y19 0.00016 -0.00011 -0.00192
Y20 -0.00044 -0.00050 0.00032
Y21 -0.00271 0.00837 0.00300
Y22 0.00089 -0.00245 0.00122
Y23 0.00147 -0.00002 0.00078
Y24 0.00038 0.00085 -0.00008
Sn1 0.00058 -0.00054 -0.00051
Sn2 -0.00182 0.00139 -0.00146
Sn3 0.00059 0.00048 -0.00142
Sn4 0.00051 0.00010 -0.00060
Sn5 0.00082 -0.00010 -0.00064
Sn6 -0.00024 -0.00029 -0.00028
Sn7 -0.00116 -0.00094 -0.00036
Sn8 0.00063 0.00120 -0.00033

Zn2 moved by 0.00003 -0.00608 0.01371
Zn1 0.00069 -0.00025 -0.00063
Zn2 -0.00840 0.03718 -0.03187
Y1 0.01215 0.00045 0.00156
Y2 -0.00005 -0.00213 0.00071
Y3 0.00000 0.00113 -0.00187
Y4 0.00013 -0.00122 -0.00115
Y5 -0.00146 -0.00004 0.00062
Y6 0.00057 -0.00017 -0.00158
Y7 0.00246 -0.00017 0.00008
Y8 0.01746 -0.00022 0.02310
Y9 -0.00043 -0.00061 -0.00493
Y10 -0.00074 0.00041 -0.00084
Y11 -0.00116 -0.00071 0.00081
Y12 -0.00265 0.00274 0.00251
Y13 -0.00160 0.00011 0.00135
Y14 0.00099 0.00031 0.00335
Y15 -0.00203 0.00096 0.00278
Y16 -0.00468 -0.00064 0.00388
Y17 -0.00816 -0.02824 0.00681
Y18 -0.00051 0.00138 -0.00241
Y19 -0.00268 -0.00213 0.00111
Y20 0.00020 -0.00030 0.00036
Y21 0.00219 -0.00610 -0.00245
Y22 -0.00134 -0.00033 -0.00503
Y23 -0.00052 -0.00016 0.00033
Y24 -0.00131 -0.00076 0.00089
Sn1 0.00041 -0.00027 -0.00024
Sn2 0.00106 -0.00202 0.00032
Sn3 -0.00144 -0.00135 0.00046
Sn4 -0.00015 0.00201 0.00107
Sn5 0.00041 -0.00188 0.00116
Sn6 -0.00020 0.00095 0.00013
Sn7 0.00015 0.00146 0.00006
Sn8 0.00064 0.00061 -0.00045

Y1 moved by -0.01370 0.00611 0.00000
Zn1 0.00105 0.00119 0.00148
Zn2 -0.04078 -0.00057 -0.01551
Y1 0.07950 -0.02461 0.00246
Y2 0.00073 -0.00556 0.00211
Y3 0.00075 0.00070 0.00003
Y4 0.00087 -0.00128 0.00024
Y5 -0.00222 0.00004 0.00010
Y6 -0.00416 0.00108 -0.00361
Y7 0.00031 0.00019 0.00074
Y8 0.00281 0.00032 0.00564
Y9 -0.00089 0.00013 -0.00117
Y10 -0.00016 0.00087 0.00036
Y11 -0.00083 -0.00112 0.00068
Y12 -0.00122 -0.00175 -0.00146
Y13 -0.00143 -0.00030 -0.00133
Y14 -0.00006 0.00010 0.00273
Y15 -0.00403 0.00064 -0.00064
Y16 -0.00157 -0.00130 -0.00016
Y17 0.00117 -0.00143 0.00115
Y18 -0.00444 0.00938 0.01175
Y19 -0.00528 0.00649 -0.01240
Y20 -0.01334 0.01765 -0.00056
Y21 0.00027 0.00108 0.00107
Y22 -0.00169 -0.00341 0.00043
Y23 -0.00457 0.00197 0.00441
Y24 -0.00034 0.00000 0.00111
Sn1 0.00138 -0.00035 0.00005
Sn2 -0.00129 0.00072 0.00015
Sn3 -0.00087 -0.00158 -0.00079
Sn4 0.00020 0.00124 0.00084
Sn5 0.00078 -0.00083 0.00034
Sn6 -0.00090 0.00088 -0.00067
Sn7 -0.00109 -0.00165 0.00004
Sn8 0.00136 0.00110 0.00036

Y1 moved by 0.01370 -0.00611 0.00000
Zn1 0.00007 -0.00149 -0.00037
Zn2 0.03949 0.00081 0.00585
Y1 -0.07767 0.02373 -0.00403
Y2 0.00042 0.00445 0.00218
Y3 0.00009 0.00104 0.00004
Y4 0.00014 -0.00109 -0.00070
Y5 0.00008 0.00051 0.00030
Y6 0.00519 -0.00163 0.00019
Y7 0.00244 0.00015 0.00030
Y8 0.00366 0.00091 0.00018
Y9 -0.00195 0.00003 0.00158
Y10 0.00038 0.00013 -0.00135
Y11 -0.00124 0.00056 0.00131
Y12 0.00011 0.00374 -0.00051
Y13 0.00021 0.00009 0.00104
Y14 0.00034 0.00015 0.00259
Y15 0.00192 0.00040 0.00148
Y16 0.00073 0.00094 0.00200
Y17 -0.00069 -0.00206 0.00129
Y18 0.00398 -0.00569 -0.01458
Y19 0.00293 -0.00852 0.01151
Y20 0.01275 -0.01800 0.00119
Y21 -0.00073 0.00096 -0.00048
Y22 0.00121 0.00068 -0.00412
Y23 0.00542 -0.00214 -0.00309
Y24 -0.00066 0.00007 -0.00030
Sn1 -0.00038 -0.00047 -0.00083
Sn2 0.00057 -0.00137 -0.00130
Sn3 0.00005 0.00071 -0.00018
Sn4 0.00017 0.00087 -0.00039
Sn5 0.00045 -0.00113 0.00015
Sn6 0.00050 -0.00026 0.00052
Sn7 0.00011 0.00218 -0.00034
Sn8 -0.00009 0.00072 -0.00113

Y1 moved by -0.00003 0.00608 -0.01371
Zn1 0.00029 0.00118 0.00206
Zn2 -0.00832 -0.00063 -0.00729
Y1 0.00476 -0.02430 0.06264
Y2 0.00100 -0.00558 0.00167
Y3 0.00032 0.00103 0.00081
Y4 0.00047 -0.00160 0.00100
Y5 -0.00282 0.00004 -0.00017
Y6 -0.00375 0.00107 -0.00263
Y7 0.00107 0.00021 0.00028
Y8 0.00287 0.00031 0.00329
Y9 -0.00166 0.00015 0.00153
Y10 0.00121 0.00086 -0.00054
Y11 -0.00023 -0.00111 0.00192
Y12 -0.00405 -0.00920 -0.00805
Y13 0.00037 -0.00033 0.00191
Y14 0.00060 0.00011 0.00390
Y15 -0.00090 0.00066 -0.00072
Y16 0.00095 -0.00130 -0.00169
Y17 0.00099 -0.00109 0.00059
Y18 0.00346 -0.00631 -0.01103
Y19 -0.00792 0.01382 -0.01886
Y20 -0.00599 0.00849 -0.00049
Y21 0.00010 0.00075 0.00050
Y22 0.00631 0.01241 -0.02265
Y23 0.00271 0.00193 -0.00164
Y24 0.00681 0.00886 0.00110
Sn1 0.00073 0.00180 -0.00294
Sn2 0.00061 -0.00185 -0.00038
Sn3 -0.00102 -0.00196 -0.00053
Sn4 -0.00004 0.00150 0.00022
Sn5 0.00054 -0.00109 -0.00028
Sn6 -0.00104 0.00126 -0.00041
Sn7 0.00084 0.00094 -0.00049
Sn8 0.00071 -0.00105 -0.00264

Y1 moved by 0.00003 -0.00608 0.01371
Zn1 0.00081 -0.00146 -0.00090
Zn2 0.00518 0.00074 -0.00290
Y1 -0.00204 0.02383 -0.06371
Y2 0.00021 0.00438 0.00267
Y3 0.00052 0.00071 -0.00074
Y4 0.00058 -0.00077 -0.00146
Y5 0.00068 0.00051 0.00059
Y6 0.00468 -0.00161 -0.00090
Y7 0.00165 0.00016 0.00071
Y8 0.00359 0.00091 0.00247
Y9 -0.00122 0.00002 -0.00111
Y10 -0.00101 0.00017 -0.00041
Y11 -0.00181 0.00058 0.00005
Y12 0.00296 0.01135 0.00618
Y13 -0.00162 0.00008 -0.00231
Y14 -0.00035 0.00020 0.00148
Y15 -0.00075 0.00040 0.00158
Y16 -0.00185 0.00095 0.00355
Y17 -0.00051 -0.00240 0.00186
Y18 -0.00385 0.00995 0.00828
Y19 0.00591 -0.01619 0.01826
Y20 0.00567 -0.00927 0.00119
Y21 -0.00059 0.00128 0.00010
Y22 -0.00649 -0.01479 0.01831
Y23 -0.00196 -0.00214 0.00313
Y24 -0.00785 -0.00882 -0.00035
Sn1 0.00026 -0.00261 0.00218
Sn2 -0.00137 0.00121 -0.00074
Sn3 0.00017 0.00107 -0.00044
Sn4 0.00040 0.00061 0.00025
Sn5 0.00066 -0.00088 0.00078
Sn6 0.00060 -0.00062 0.00027
Sn7 -0.00183 -0.00041 0.00020
Sn8 0.00057 0.00285 0.00186

Y2 moved by -0.01370 0.00611 0.00000
Zn1 -0.00074 -0.00068 0.00319
Zn2 -0.00104 0.00162 -0.00443
Y1 0.00149 -0.00528 -0.00025
Y2 0.06829 -0.02707 -0.00191
Y3 0.00168 0.00052 -0.00054
Y4 0.00111 -0.00108 -0.00050
Y5 -0.00479 0.00204 -0.00438
Y6 0.00082 -0.00046 -0.00278
Y7 0.00202 -0.00011 -0.00033
Y8 0.00278 0.00064 0.00115
Y9 -0.00081 -0.00060 0.00030
Y10 -0.00364 0.00249 0.00348
Y11 -0.00042 -0.00086 0.00071
Y12 0.00021 0.00033 -0.00133
Y13 -0.00123 -0.00003 0.00005
Y14 -0.00243 -0.00142 0.00230
Y15 0.00018 0.00067 0.00107
Y16 0.00052 -0.00012 0.00118
Y17 -0.01647 0.01159 -0.00455
Y18 -0.00113 0.01254 -0.00706
Y19 -0.00121 -0.00122 -0.00149
Y20 -0.00970 -0.00889 0.00455
Y21 -0.00873 -0.00722 -0.00254
Y22 -0.00186 0.00795 0.00456
Y23 0.00014 0.00037 0.00099
Y24 -0.01984 0.01490 0.00844
Sn1 0.00071 -0.00157 -0.00053
Sn2 -0.00021 0.00000 -0.00044
Sn3 -0.00357 0.00169 -0.00040
Sn4 0.00049 -0.00031 0.00107
Sn5 0.00042 -0.00041 0.00140
Sn6 -0.00262 -0.00152 -0.00004
Sn7 -0.00071 0.00047 -0.00004
Sn8 0.00030 0.00103 -0.00092

Y2 moved by 0.01370 -0.00611 0.00000
Zn1 0.00184 0.00035 -0.00230
Zn2 -0.00191 -0.00152 -0.00578
Y1 0.00119 0.00475 -0.00103
Y2 -0.06702 0.02596 0.00626
Y3 -0.00084 0.00122 0.00064
Y4 -0.00011 -0.00128 0.00002
Y5 0.00229 -0.00148 0.00457
Y6 0.00034 -0.00012 -0.00041
Y7 0.00073 0.00048 0.00134
Y8 0.00368 0.00058 0.00467
Y9 -0.00206 0.00080 0.00011
Y10 0.00422 -0.00152 -0.00470
Y11 -0.00164 0.00029 0.00124
Y12 -0.00131 0.00167 -0.00047
Y13 0.00003 -0.00019 -0.00026
Y14 0.00275 0.00169 0.00300
Y15 -0.00201 0.00035 -0.00024
Y16 -0.00138 -0.00017 0.00064
Y17 0.01741 -0.01540 0.00728
Y18 0.00071 -0.00872 0.00433
Y19 -0.00110 -0.00076 0.00050
Y20 0.00935 0.00801 -0.00380
Y21 0.00825 0.00938 0.00317
Y22 0.00139 -0.01077 -0.00849
Y23 0.00080 -0.00053 0.00014
Y24 0.01844 -0.01449 -0.00728
Sn1 0.00029 0.00075 -0.00020
Sn2 -0.00055 -0.00065 -0.00070
Sn3 0.00269 -0.00257 -0.00059
Sn4 -0.00012 0.00243 -0.00060
Sn5 0.00079 -0.00158 -0.00090
Sn6 0.00216 0.00216 -0.00011
Sn7 -0.00029 0.00008 -0.00025
Sn8 0.00098 0.00078 0.00017

Y2 moved by -0.00003 0.00608 -0.01371
Zn1 0.00461 -0.00060 -0.04102
Zn2 -0.00124 0.00159 -0.00360
Y1 0.00130 -0.00518 -0.00117
Y2 -0.00327 -0.02722 0.09227
Y3 0.00060 0.00072 0.00008
Y4 0.00004 -0.00129 0.00013
Y5 -0.00485 0.00204 -0.00519
Y6 0.00106 -0.00047 -0.00220
Y7 0.00299 -0.00012 0.00112
Y8 0.00293 0.00063 0.00182
Y9 -0.00162 -0.00060 -0.00037
Y10 0.00448 0.00249 -0.00686
Y11 -0.00389 -0.00087 0.00057
Y12 0.00016 0.00006 0.00001
Y13 -0.00049 -0.00005 -0.00740
Y14 0.00031 -0.00141 0.00167
Y15 -0.00164 0.00068 -0.00025
Y16 -0.00080 -0.00015 0.00077
Y17 -0.01169 0.00644 -0.00382
Y18 0.00056 0.02232 -0.01516
Y19 -0.00125 -0.00095 -0.00014
Y20 0.01256 0.00843 -0.00444
Y21 -0.00394 -0.00198 -0.00172
Y22 -0.00015 -0.00170 -0.00348
Y23 0.00059 0.00036 0.00005
Y24 0.00278 -0.00256 -0.00071
Sn1 0.00047 -0.00189 -0.00043
Sn2 -0.00044 -0.00046 -0.00046
Sn3 -0.00081 -0.00021 0.00020
Sn4 0.00073 0.00140 -0.00014
Sn5 0.00066 -0.00212 0.00021
Sn6 0.00014 0.00038 0.00054
Sn7 -0.00094 0.00092 -0.00007
Sn8 0.00006 0.00136 -0.00081

Y2 moved by 0.00003 -0.00608 0.01371
Zn1 -0.00373 0.00045 0.04396
Zn2 -0.00172 -0.00154 -0.00660
Y1 0.00137 0.00479 -0.00016
Y2 0.00466 0.02559 -0.08897
Y3 0.00025 0.00101 0.00000
Y4 0.00097 -0.00107 -0.00059
Y5 0.00254 -0.00149 0.00549
Y6 0.00009 -0.00011 -0.00101
Y7 -0.00029 0.00048 -0.00010
Y8 0.00356 0.00057 0.00401
Y9 -0.00123 0.00077 0.00076
Y10 -0.00411 -0.00148 0.00579
Y11 0.00184 0.00031 0.00142
Y12 -0.00124 0.00199 -0.00181
Y13 -0.00075 -0.00020 0.00662
Y14 0.00000 0.00166 0.00373
Y15 -0.00010 0.00036 0.00110
Y16 -0.00013 -0.00019 0.00109
Y17 0.01243 -0.00994 0.00628
Y18 -0.00101 -0.01802 0.01219
Y19 -0.00107 -0.00108 -0.00085
Y20 -0.01300 -0.00923 0.00512
Y21 0.00333 0.00403 0.00232
Y22 -0.00032 -0.00114 -0.00044
Y23 0.00034 -0.00055 0.00112
Y24 -0.00361 0.00263 0.00154
Sn1 0.00053 0.00108 -0.00028
Sn2 -0.00031 -0.00018 -0.00068
Sn3 -0.00008 -0.00067 -0.00118
Sn4 -0.00036 0.00069 0.00065
Sn5 0.00057 0.00014 0.00032
Sn6 -0.00059 0.00028 -0.00070
Sn7 -0.00004 -0.00038 -0.00022
Sn8 0.00122 0.00044 0.00007

Y3 moved by 0.00000 -0.01500 0.00000
Zn1 0.00060 -0.00014 0.00046
Zn2 -0.00145 0.00031 -0.00522
Y1 0.00132 0.00009 -0.00031
Y2 0.00035 -0.00027 0.00215
Y3 0.00079 0.04800 -0.00106
Y4 0.00033 0.00764 -0.00003
Y5 0.00451 -0.00562 0.00548
Y6 -0.00428 -0.00583 -0.00716
Y7 -0.00377 -0.00516 -0.00457
Y8 0.00915 -0.00551 0.00824
Y9 -0.00670 -0.00584 0.00532
Y10 0.00540 -0.00468 -0.00496
Y11 -0.00575 -0.00548 0.00612
Y12 -0.00050 0.00091 -0.00095
Y13 0.00034 -0.00168 0.00003
Y14 -0.00122 -0.00167 0.00258
Y15 -0.00103 -0.00103 -0.00075
Y16 -0.00032 -0.00200 0.00250
Y17 0.00012 -0.00184 0.00104
Y18 -0.00031 0.00191 -0.00150
Y19 -0.00088 -0.00115 -0.00035
Y20 -0.00043 -0.00041 0.00042
Y21 -0.00066 0.00078 0.00009
Y22 -0.00021 -0.00160 -0.00190
Y23 0.00552 -0.00561 -0.00476
Y24 -0.00055 -0.00001 0.00039
Sn1 0.00035 -0.00267 -0.00027
Sn2 -0.00063 0.00088 -0.00119
Sn3 -0.00050 0.00056 -0.00016
Sn4 -0.00001 -0.00118 0.00010
Sn5 0.00011 -0.00010 0.00037
Sn6 -0.00023 -0.00194 0.00007
Sn7 -0.00045 -0.00227 -0.00015
Sn8 0.00095 0.00263 -0.00008

Y3 moved by 0.00000 0.01500 0.00000
Zn1 0.00047 -0.00017 0.00064
Zn2 -0.00150 -0.00024 -0.00490
Y1 0.00140 -0.00056 -0.00095
Y2 0.00084 -0.00089 0.00219
Y3 0.00010 -0.04628 0.00114
Y4 0.00067 -0.00995 -0.00044
Y5 -0.00657 0.00613 -0.00497
Y6 0.00553 0.00530 0.00402
Y7 0.00641 0.00550 0.00549
Y8 -0.00282 0.00675 -0.00258
Y9 0.00375 0.00598 -0.00483
Y10 -0.00528 0.00573 0.00412
Y11 0.00377 0.00494 -0.00424
Y12 -0.00059 0.00112 -0.00089
Y13 -0.00157 0.00147 -0.00033
Y14 0.00151 0.00194 0.00273
Y15 -0.00072 0.00208 0.00161
Y16 -0.00062 0.00166 -0.00064
Y17 0.00037 -0.00164 0.00138
Y18 -0.00011 0.00187 -0.00116
Y19 -0.00143 -0.00087 -0.00069
Y20 0.00016 -0.00035 0.00024
Y21 0.00016 0.00129 0.00050
Y22 -0.00027 -0.00117 -0.00193
Y23 -0.00445 0.00539 0.00579
Y24 -0.00041 0.00008 0.00044
Sn1 0.00064 0.00185 -0.00047
Sn2 -0.00013 -0.00152 0.00029
Sn3 -0.00036 -0.00144 -0.00103
Sn4 0.00038 0.00329 0.00037
Sn5 0.00135 -0.00187 0.00012
Sn6 -0.00021 0.00259 -0.00022
Sn7 -0.00055 0.00279 -0.00012
Sn8 0.00007 -0.00081 -0.00069

Y3 moved by -0.01370 0.00611 0.00000
Zn1 0.00141 0.00105 0.00031
Zn2 -0.00113 -0.00012 -0.00459
Y1 0.00172 -0.00034 -0.00085
Y2 0.00164 -0.00141 0.00202
Y3 0.11063 -0.01802 0.00143
Y4 -0.00192 -0.00460 -0.00030
Y5 -0.00621 0.00787 -0.00643
Y6 0.00004 -0.00354 -0.00408
Y7 0.00094 -0.00349 -0.00193
Y8 -0.00334 0.00947 -0.00451
Y9 -0.00198 -0.00376 0.00260
Y10 -0.00519 0.00774 0.00585
Y11 -0.00193 -0.00382 0.00347
Y12 -0.00037 0.00032 0.00014
Y13 -0.00459 0.00197 -0.00008
Y14 -0.00461 -0.00183 0.00266
Y15 -0.00151 0.00103 0.00071
Y16 -0.00038 0.00051 0.00047
Y17 -0.00030 -0.00141 0.00223
Y18 0.00010 0.00355 -0.00254
Y19 -0.00176 -0.00178 -0.00198
Y20 -0.00001 -0.00040 0.00078
Y21 -0.00032 0.00116 -0.00035
Y22 -0.00029 -0.00026 -0.00066
Y23 -0.00389 0.00745 0.00733
Y24 -0.00100 0.00053 0.00005
Sn1 -0.00093 0.00032 -0.00047
Sn2 0.00012 -0.00086 -0.00047
Sn3 -0.00044 -0.00081 -0.00029
Sn4 -0.00120 0.00185 0.00023
Sn5 -0.03684 -0.00151 0.00045
Sn6 0.00004 0.00124 -0.00018
Sn7 -0.00023 0.00103 -0.00018
Sn8 -0.03624 0.00087 -0.00085

Y3 moved by 0.01370 -0.00611 0.00000
Zn1 -0.00034 -0.00136 0.00082
Zn2 -0.00181 0.00019 -0.00552
Y1 0.00101 -0.00014 -0.00041
Y2 -0.00044 0.00026 0.00230
Y3 -0.10996 0.01975 -0.00134
Y4 0.00292 0.00224 -0.00017
Y5 0.00412 -0.00744 0.00697
Y6 0.00102 0.00292 0.00080
Y7 0.00189 0.00391 0.00300
Y8 0.00971 -0.00810 0.01010
Y9 -0.00076 0.00398 -0.00226
Y10 0.00531 -0.00661 -0.00663
Y11 -0.00023 0.00320 -0.00143
Y12 -0.00069 0.00171 -0.00198
Y13 0.00338 -0.00219 -0.00021
Y14 0.00491 0.00210 0.00264
Y15 -0.00026 0.00003 0.00015
Y16 -0.00055 -0.00085 0.00139
Y17 0.00080 -0.00208 0.00017
Y18 -0.00052 0.00022 -0.00013
Y19 -0.00056 -0.00024 0.00096
Y20 -0.00025 -0.00038 -0.00008
Y21 -0.00018 0.00093 0.00097
Y22 -0.00018 -0.00249 -0.00318
Y23 0.00492 -0.00776 -0.00633
Y24 0.00005 -0.00044 0.00074
Sn1 0.00190 -0.00116 -0.00027
Sn2 -0.00087 0.00021 -0.00053
Sn3 -0.00043 -0.00007 -0.00080
Sn4 0.00160 0.00028 0.00023
Sn5 0.03612 -0.00065 0.00003
Sn6 -0.00048 -0.00059 0.00000
Sn7 -0.00076 -0.00049 -0.00008
Sn8 0.03960 0.00109 0.00008

Y3 moved by -0.00003 0.00608 -0.01371
Zn1 0.00059 -0.00027 0.00073
Zn2 -0.00084 -0.00118 -0.00358
Y1 0.00159 0.00014 0.00023
Y2 0.00027 -0.00033 0.00239
Y3 0.00145 -0.01922 0.10406
Y4 0.00058 -0.00492 -0.00273
Y5 -0.00812 0.00852 -0.00438
Y6 -0.00230 -0.00361 -0.00266
Y7 -0.00112 -0.00358 -0.00050
Y8 -0.00423 0.00907 -0.00289
Y9 0.00535 0.00881 -0.00476
Y10 0.00298 -0.00282 -0.00154
Y11 0.00538 0.00735 -0.00382
Y12 0.00021 0.00096 -0.00137
Y13 -0.00120 0.00068 -0.00061
Y14 0.00079 0.00088 0.00276
Y15 -0.00038 -0.00041 -0.00302
Y16 -0.00107 0.00280 -0.00454
Y17 0.00105 -0.00061 0.00077
Y18 -0.00056 0.00154 -0.00160
Y19 -0.00203 -0.00105 -0.00093
Y20 0.00120 -0.00141 0.00025
Y21 -0.00072 0.00116 0.00034
Y22 0.00035 -0.00123 -0.00200
Y23 0.00255 -0.00265 0.00030
Y24 -0.00201 -0.00135 0.00030
Sn1 0.00062 0.00041 -0.00027
Sn2 -0.00036 -0.00099 -0.03642
Sn3 -0.00046 -0.00056 -0.03272
Sn4 0.00020 0.00221 0.00062
Sn5 0.00008 -0.00127 0.00101
Sn6 -0.00015 0.00124 -0.00166
Sn7 -0.00040 0.00154 -0.00153
Sn8 0.00072 0.00014 -0.00022

Y3 moved by 0.00003 -0.00608 0.01371
Zn1 0.00048 -0.00004 0.00039
Zn2 -0.00209 0.00125 -0.00655
Y1 0.00111 -0.00061 -0.00150
Y2 0.00092 -0.00083 0.00196
Y3 -0.00058 0.02100 -0.10389
Y4 0.00043 0.00257 0.00227
Y5 0.00612 -0.00812 0.00483
Y6 0.00342 0.00299 -0.00066
Y7 0.00391 0.00399 0.00160
Y8 0.01052 -0.00774 0.00858
Y9 -0.00836 -0.00879 0.00519
Y10 -0.00273 0.00380 0.00051
Y11 -0.00731 -0.00778 0.00572
Y12 -0.00133 0.00108 -0.00047
Y13 -0.00003 -0.00089 0.00028
Y14 -0.00050 -0.00061 0.00256
Y15 -0.00136 0.00145 0.00387
Y16 0.00013 -0.00314 0.00642
Y17 -0.00054 -0.00286 0.00168
Y18 0.00011 0.00222 -0.00105
Y19 -0.00024 -0.00099 -0.00010
Y20 -0.00147 0.00063 0.00041
Y21 0.00023 0.00092 0.00024
Y22 -0.00078 -0.00151 -0.00181
Y23 -0.00164 0.00255 0.00091
Y24 0.00106 0.00142 0.00055
Sn1 0.00036 -0.00123 -0.00048
Sn2 -0.00041 0.00017 0.03339
Sn3 -0.00043 -0.00018 0.03359
Sn4 0.00018 -0.00009 -0.00016
Sn5 0.00128 -0.00071 -0.00051
Sn6 -0.00029 -0.00062 0.00148
Sn7 -0.00059 -0.00098 0.00128
Sn8 0.00042 0.00167 -0.00056

Y5 moved by -0.01370 0.00611 0.00000
Zn1 0.00023 -0.00020 -0.00032
Zn2 -0.00120 0.00036 -0.00469
Y1 0.00021 -0.00048 -0.00239
Y2 -0.00278 0.00119 -0.00143
Y3 -0.00488 0.00840 -0.00758
Y4 -0.00007 -0.00386 -0.00246
Y5 0.05989 -0.02587 -0.01232
Y6 0.00097 -0.00142 -0.00168
Y7 0.00150 0.00076 0.00077
Y8 0.00267 0.00042 0.00293
Y9 -0.00596 -0.00057 -0.00085
Y10 -0.00466 0.00101 0.00035
Y11 -0.00145 -0.00004 0.00093
Y12 -0.00092 0.00056 -0.00054
Y13 -0.01047 -0.00162 0.00570
Y14 -0.00052 0.00138 0.00477
Y15 -0.00143 0.00196 0.00043
Y16 -0.00387 -0.00162 0.00649
Y17 -0.00015 -0.00117 0.00109
Y18 0.00090 0.00456 -0.00115
Y19 -0.00142 -0.00018 -0.00021
Y20 -0.00176 0.00086 -0.00303
Y21 -0.00078 0.00046 0.00023
Y22 0.00051 -0.00466 -0.00255
Y23 0.00178 -0.00073 0.00081
Y24 0.00043 0.00064 0.00304
Sn1 -0.00485 0.00865 0.00702
Sn2 -0.00042 -0.00064 -0.00099
Sn3 -0.01337 0.01199 0.00582
Sn4 -0.00104 0.00050 -0.00008
Sn5 0.00040 -0.00041 0.00035
Sn6 -0.00507 -0.00227 0.00222
Sn7 -0.00083 0.00064 -0.00142
Sn8 -0.00161 0.00142 0.00073

Y5 moved by 0.01370 -0.00611 0.00000
Zn1 0.00085 -0.00012 0.00143
Zn2 -0.00175 -0.00028 -0.00544
Y1 0.00251 0.00001 0.00111
Y2 0.00428 -0.00236 0.00594
Y3 0.00563 -0.00651 0.00744
Y4 0.00107 0.00147 0.00199
Y5 -0.06175 0.02597 0.01273
Y6 0.00015 0.00083 -0.00158
Y7 0.00126 -0.00038 0.00029
Y8 0.00380 0.00079 0.00286
Y9 0.00294 0.00074 0.00124
Y10 0.00481 0.00004 -0.00129
Y11 -0.00063 -0.00051 0.00108
Y12 -0.00016 0.00146 -0.00130
Y13 0.00944 0.00146 -0.00621
Y14 0.00086 -0.00113 0.00052
Y15 -0.00033 -0.00088 0.00042
Y16 0.00285 0.00125 -0.00453
Y17 0.00060 -0.00227 0.00135
Y18 -0.00132 -0.00081 -0.00148
Y19 -0.00089 -0.00184 -0.00082
Y20 0.00151 -0.00168 0.00372
Y21 0.00026 0.00162 0.00037
Y22 -0.00085 0.00188 -0.00123
Y23 -0.00082 0.00057 0.00028
Y24 -0.00135 -0.00059 -0.00229
Sn1 0.00593 -0.00973 -0.00805
Sn2 -0.00034 -0.00002 -0.00012
Sn3 0.01187 -0.01215 -0.00639
Sn4 0.00142 0.00162 0.00053
Sn5 0.00082 -0.00157 0.00012
Sn6 0.00461 0.00291 -0.00235
Sn7 -0.00016 -0.00010 0.00113
Sn8 0.00286 0.00031 -0.00145

Y5 moved by -0.00003 0.00608 -0.01371
Zn1 -0.00017 -0.00019 -0.00016
Zn2 -0.00098 0.00035 -0.00548
Y1 0.00124 -0.00046 -0.00102
Y2 -0.00377 0.00119 -0.00313
Y3 -0.00661 0.00813 -0.00514
Y4 -0.00174 -0.00358 -0.00009
Y5 -0.01349 -0.02569 0.06488
Y6 -0.00135 -0.00141 -0.00111
Y7 0.00175 0.00075 0.00049
Y8 0.00325 0.00042 0.00253
Y9 -0.00101 -0.00058 0.00080
Y10 -0.00111 0.00100 -0.00066
Y11 -0.00119 -0.00004 -0.00086
Y12 0.00011 0.00166 -0.00124
Y13 0.00897 -0.00168 -0.00368
Y14 0.00047 0.00141 0.00192
Y15 -0.00003 0.00192 -0.00013
Y16 0.00348 -0.00158 -0.00394
Y17 0.00093 -0.00242 0.00068
Y18 0.00111 0.00243 -0.00061
Y19 -0.00039 -0.00127 -0.00089
Y20 -0.00320 0.00231 -0.00867
Y21 0.00028 0.00169 -0.00018
Y22 0.00069 -0.00250 -0.00202
Y23 -0.00046 -0.00074 -0.00373
Y24 -0.00105 -0.00086 -0.00273
Sn1 0.00184 -0.00240 -0.00381
Sn2 0.00029 -0.00010 -0.00087
Sn3 0.00023 0.00012 -0.00242
Sn4 -0.00134 0.00121 -0.00082
Sn5 0.00010 -0.00112 -0.00040
Sn6 0.00800 0.00901 -0.00577
Sn7 -0.00013 0.00011 -0.00126
Sn8 0.00530 0.01290 -0.01051

Y5 moved by 0.00003 -0.00608 0.01371
Zn1 0.00128 -0.00011 0.00128
Zn2 -0.00198 -0.00028 -0.00464
Y1 0.00145 0.00001 -0.00025
Y2 0.00519 -0.00234 0.00754
Y3 0.00723 -0.00621 0.00509
Y4 0.00274 0.00121 -0.00040
Y5 0.01134 0.02589 -0.06436
Y6 0.00248 0.00086 -0.00211
Y7 0.00102 -0.00039 0.00054
Y8 0.00322 0.00079 0.00324
Y9 -0.00188 0.00076 -0.00039
Y10 0.00128 0.00001 -0.00030
Y11 -0.00088 -0.00051 0.00282
Y12 -0.00120 0.00040 -0.00065
Y13 -0.01008 0.00139 0.00339
Y14 -0.00015 -0.00110 0.00339
Y15 -0.00170 -0.00088 0.00098
Y16 -0.00461 0.00127 0.00593
Y17 -0.00047 -0.00107 0.00175
Y18 -0.00157 0.00133 -0.00204
Y19 -0.00192 -0.00076 -0.00015
Y20 0.00306 -0.00331 0.00974
Y21 -0.00081 0.00038 0.00078
Y22 -0.00116 -0.00024 -0.00176
Y23 0.00139 0.00055 0.00466
Y24 0.00014 0.00103 0.00364
Sn1 -0.00082 0.00156 0.00305
Sn2 -0.00106 -0.00054 -0.00025
Sn3 -0.00103 -0.00110 0.00141
Sn4 0.00171 0.00090 0.00130
Sn5 0.00112 -0.00086 0.00089
Sn6 -0.00874 -0.00863 0.00569
Sn7 -0.00088 0.00043 0.00100
Sn8 -0.00370 -0.01044 0.00918

Y6 moved by -0.01370 0.00611 0.00000
Zn1 0.00089 0.00028 0.00107
Zn2 -0.00123 -0.00009 -0.00506
Y1 -0.00328 0.00110 -0.00474
Y2 0.00082 -0.00075 0.00264
Y3 0.00036 -0.00134 -0.00233
Y4 -0.00450 0.00565 -0.00765
Y5 -0.00067 -0.00086 -0.00173
Y6 0.06042 -0.02445 -0.01510
Y7 0.00084 -0.00004 0.00038
Y8 0.00329 0.00125 0.00301
Y9 -0.00344 0.00061 0.00002
Y10 -0.00322 -0.00034 -0.00121
Y11 -0.00056 -0.00096 0.00156
Y12 -0.00088 0.00149 -0.00065
Y13 -0.00125 0.00135 0.00066
Y14 -0.00568 -0.00142 0.00739
Y15 -0.00375 -0.00087 0.00990
Y16 -0.00112 0.00103 0.00144
Y17 -0.00020 -0.00189 0.00173
Y18 -0.00960 0.00491 -0.00461
Y19 -0.00174 -0.00134 -0.00015
Y20 0.00067 0.00033 0.00208
Y21 -0.00056 0.00175 0.00076
Y22 -0.00321 -0.00255 -0.00244
Y23 0.00016 0.00048 -0.00032
Y24 -0.00038 -0.00104 0.00120
Sn1 -0.00151 0.00024 0.00023
Sn2 -0.00126 -0.00022 -0.00181
Sn3 -0.00374 -0.00244 0.00078
Sn4 -0.00011 0.00128 0.00090
Sn5 -0.00062 -0.00125 0.00058
Sn6 -0.00971 0.01134 0.00456
Sn7 -0.00098 0.00018 -0.00037
Sn8 -0.00429 0.00858 0.00725

Y6 moved by 0.01370 -0.00611 0.00000
Zn1 0.00017 -0.00060 0.00003
Zn2 -0.00171 0.00017 -0.00504
Y1 0.00608 -0.00157 0.00368
Y2 0.00035 -0.00040 0.00168
Y3 0.00044 0.00309 0.00241
Y4 0.00539 -0.00787 0.00696
Y5 -0.00147 0.00143 0.00210
Y6 -0.05920 0.02355 0.01194
Y7 0.00190 0.00040 0.00066
Y8 0.00316 -0.00003 0.00278
Y9 0.00056 -0.00043 0.00038
Y10 0.00326 0.00134 0.00022
Y11 -0.00151 0.00040 0.00036
Y12 -0.00020 0.00054 -0.00122
Y13 0.00004 -0.00157 -0.00094
Y14 0.00609 0.00173 -0.00229
Y15 0.00203 0.00186 -0.00894
Y16 0.00016 -0.00133 0.00045
Y17 0.00068 -0.00161 0.00070
Y18 0.00957 -0.00139 0.00208
Y19 -0.00054 -0.00071 -0.00091
Y20 -0.00092 -0.00110 -0.00142
Y21 0.00001 0.00037 -0.00018
Y22 0.00285 -0.00009 -0.00133
Y23 0.00079 -0.00066 0.00143
Y24 -0.00054 0.00111 -0.00041
Sn1 0.00248 -0.00115 -0.00093
Sn2 0.00052 -0.00043 0.00069
Sn3 0.00287 0.00154 -0.00175
Sn4 0.00049 0.00085 -0.00046
Sn5 0.00187 -0.00073 -0.00009
Sn6 0.00873 -0.01008 -0.00441
Sn7 -0.00002 0.00036 0.00010
Sn8 0.00564 -0.00702 -0.00829

Y6 moved by -0.00003 0.00608 -0.01371
Zn1 0.00041 0.00029 0.00047
Zn2 -0.00194 -0.00009 -0.00508
Y1 -0.00048 0.00110 -0.00137
Y2 -0.00061 -0.00076 0.00157
Y3 -0.00188 -0.00200 -0.00078
Y4 -0.00678 0.00625 -0.00601
Y5 -0.00114 -0.00086 0.00069
Y6 -0.01282 -0.02440 0.05498
Y7 0.00128 -0.00004 -0.00001
Y8 0.00317 0.00124 0.00261
Y9 -0.00173 0.00061 0.00014
Y10 0.00065 -0.00032 0.00039
Y11 -0.00241 -0.00094 -0.00160
Y12 -0.00051 0.00052 -0.00171
Y13 -0.00057 0.00137 -0.00087
Y14 0.00652 -0.00145 -0.00137
Y15 0.00623 -0.00081 -0.00924
Y16 0.00169 0.00099 0.00030
Y17 0.00035 -0.00150 0.00085
Y18 -0.00428 0.00332 -0.00288
Y19 -0.00137 -0.00035 -0.00126
Y20 0.00000 0.00251 0.00096
Y21 0.00001 0.00133 -0.00011
Y22 0.00220 -0.00091 -0.00071
Y23 0.00108 0.00049 -0.00410
Y24 -0.00102 -0.00326 0.00014
Sn1 0.00581 0.01067 -0.01241
Sn2 -0.00055 -0.00094 -0.00160
Sn3 0.00624 0.00752 -0.00535
Sn4 -0.00017 0.00068 0.00031
Sn5 -0.00068 -0.00066 0.00000
Sn6 0.00073 0.00089 -0.00180
Sn7 -0.00026 0.00089 -0.00017
Sn8 0.00282 -0.00139 -0.00496

Y6 moved by 0.00003 -0.00608 0.01371
Zn1 0.00067 -0.00059 0.00064
Zn2 -0.00099 0.00017 -0.00502
Y1 0.00334 -0.00160 0.00036
Y2 0.00178 -0.00040 0.00277
Y3 0.00270 0.00373 0.00084
Y4 0.00757 -0.00848 0.00546
Y5 -0.00105 0.00138 -0.00033
Y6 0.01402 0.02341 -0.05787
Y7 0.00149 0.00039 0.00105
Y8 0.00335 -0.00001 0.00317
Y9 -0.00109 -0.00044 0.00023
Y10 -0.00048 0.00135 -0.00135
Y11 0.00032 0.00037 0.00348
Y12 -0.00056 0.00152 -0.00016
Y13 -0.00065 -0.00156 0.00057
Y14 -0.00613 0.00168 0.00658
Y15 -0.00819 0.00191 0.01028
Y16 -0.00265 -0.00135 0.00159
Y17 0.00014 -0.00198 0.00158
Y18 0.00385 0.00043 0.00023
Y19 -0.00093 -0.00166 0.00019
Y20 -0.00024 -0.00329 -0.00025
Y21 -0.00051 0.00074 0.00072
Y22 -0.00273 -0.00188 -0.00308
Y23 -0.00014 -0.00063 0.00518
Y24 0.00011 0.00330 0.00080
Sn1 -0.00444 -0.01079 0.01102
Sn2 -0.00022 0.00029 0.00050
Sn3 -0.00737 -0.00865 0.00445
Sn4 0.00054 0.00143 0.00015
Sn5 0.00190 -0.00131 0.00051
Sn6 -0.00112 -0.00030 0.00163
Sn7 -0.00076 -0.00035 -0.00010
Sn8 -0.00152 0.00318 0.00417

Y7 moved by -0.01370 0.00611 0.00000
Zn1 0.00469 0.00079 0.00251
Zn2 -0.00150 0.00041 -0.00615
Y1 0.00029 -0.00021 -0.00092
Y2 0.00124 -0.00087 0.00384
Y3 0.00046 -0.00161 -0.00190
Y4 -0.00463 0.00557 -0.00736
Y5 -0.00095 0.00085 0.00054
Y6 0.00004 -0.00051 -0.00173
Y7 0.05064 -0.02541 -0.01921
Y8 0.00343 -0.00265 0.00114
Y9 -0.00025 -0.00053 0.00143
Y10 -0.00016 0.00082 -0.00024
Y11 -0.00528 0.00033 0.00112
Y12 -0.00071 0.00140 -0.00074
Y13 -0.00118 0.00067 0.00167
Y14 -0.00812 -0.00147 0.01198
Y15 -0.00407 -0.00068 0.00535
Y16 -0.00099 0.00117 0.00057
Y17 0.00242 -0.00349 0.00166
Y18 -0.00119 0.00297 -0.00164
Y19 -0.00033 -0.00059 -0.00191
Y20 -0.00072 -0.00113 0.00117
Y21 -0.00115 0.00444 -0.00350
Y22 -0.00117 -0.00125 -0.00247
Y23 -0.00359 -0.00069 -0.00001
Y24 -0.00187 0.00091 0.00027
Sn1 0.00075 -0.00005 0.00018
Sn2 -0.00499 -0.00384 0.00214
Sn3 -0.00092 -0.00038 -0.00199
Sn4 -0.00112 0.00300 0.00069
Sn5 -0.00495 0.00722 0.00827
Sn6 -0.00026 0.00024 -0.00085
Sn7 -0.01373 0.01386 0.00671
Sn8 -0.00015 0.00071 -0.00063

Y7 moved by 0.01370 -0.00611 0.00000
Zn1 -0.00362 -0.00107 -0.00144
Zn2 -0.00143 -0.00032 -0.00396
Y1 0.00242 -0.00026 -0.00034
Y2 -0.00004 -0.00029 0.00056
Y3 0.00033 0.00335 0.00195
Y4 0.00570 -0.00808 0.00709
Y5 -0.00120 -0.00030 -0.00019
Y6 0.00110 -0.00006 -0.00151
Y7 -0.04860 0.02634 0.02009
Y8 0.00301 0.00383 0.00467
Y9 -0.00261 0.00068 -0.00097
Y10 0.00035 0.00021 -0.00070
Y11 0.00321 -0.00094 0.00088
Y12 -0.00041 0.00063 -0.00112
Y13 -0.00004 -0.00087 -0.00193
Y14 0.00831 0.00168 -0.00648
Y15 0.00242 0.00178 -0.00458
Y16 0.00005 -0.00155 0.00127
Y17 -0.00195 0.00004 0.00085
Y18 0.00075 0.00085 -0.00102
Y19 -0.00208 -0.00136 0.00079
Y20 0.00046 0.00034 -0.00051
Y21 0.00063 -0.00235 0.00412
Y22 0.00072 -0.00152 -0.00135
Y23 0.00470 0.00052 0.00111
Y24 0.00094 -0.00085 0.00052
Sn1 0.00024 -0.00077 -0.00092
Sn2 0.00425 0.00323 -0.00329
Sn3 0.00004 -0.00053 0.00101
Sn4 0.00155 -0.00081 -0.00028
Sn5 0.00612 -0.00892 -0.00747
Sn6 -0.00017 0.00043 0.00068
Sn7 0.01343 -0.01415 -0.00742
Sn8 0.00141 0.00110 -0.00014

Y7 moved by -0.00003 0.00608 -0.01371
Zn1 0.00128 0.00078 0.00027
Zn2 -0.00145 0.00040 -0.00465
Y1 0.00157 -0.00021 -0.00085
Y2 -0.00025 -0.00089 0.00280
Y3 -0.00151 -0.00159 -0.00042
Y4 -0.00653 0.00551 -0.00590
Y5 -0.00085 0.00083 0.00016
Y6 0.00043 -0.00049 -0.00214
Y7 -0.01827 -0.02539 0.05646
Y8 0.00265 -0.00265 0.00244
Y9 -0.00194 -0.00051 -0.00369
Y10 0.00096 0.00080 -0.00334
Y11 -0.00091 0.00034 0.00029
Y12 -0.00065 0.00085 0.00067
Y13 -0.00106 0.00063 -0.00138
Y14 0.00811 -0.00139 -0.00002
Y15 0.00202 -0.00070 -0.00272
Y16 -0.00014 0.00119 0.00004
Y17 0.00046 -0.00364 -0.00259
Y18 0.00021 0.00316 -0.00211
Y19 -0.00023 -0.00007 -0.00045
Y20 -0.00006 0.00068 0.00025
Y21 -0.00313 0.00461 -0.00782
Y22 0.00022 -0.00145 -0.00297
Y23 0.00097 -0.00068 0.00212
Y24 -0.00124 -0.00088 -0.00064
Sn1 0.00009 -0.00053 -0.00054
Sn2 0.01020 0.01002 -0.00612
Sn3 -0.00011 -0.00091 -0.00131
Sn4 0.00603 0.01354 -0.01004
Sn5 0.00244 -0.00389 -0.00296
Sn6 0.00054 0.00077 -0.00016
Sn7 0.00095 0.00057 -0.00131
Sn8 -0.00080 0.00120 -0.00136

Y7 moved by 0.00003 -0.00608 0.01371
Zn1 -0.00022 -0.00107 0.00081
Zn2 -0.00149 -0.00032 -0.00548
Y1 0.00113 -0.00026 -0.00042
Y2 0.00142 -0.00028 0.00157
Y3 0.00232 0.00331 0.00049
Y4 0.00773 -0.00804 0.00554
Y5 -0.00132 -0.00028 0.00022
Y6 0.00070 -0.00008 -0.00110
Y7 0.02088 0.02612 -0.05573
Y8 0.00379 0.00380 0.00334
Y9 -0.00088 0.00070 0.00431
Y10 -0.00078 0.00020 0.00241
Y11 -0.00115 -0.00090 0.00171
Y12 -0.00042 0.00121 -0.00254
Y13 -0.00016 -0.00089 0.00111
Y14 -0.00789 0.00174 0.00525
Y15 -0.00361 0.00173 0.00348
Y16 -0.00080 -0.00152 0.00181
Y17 0.00001 0.00006 0.00496
Y18 -0.00064 0.00061 -0.00048
Y19 -0.00204 -0.00195 -0.00060
Y20 -0.00017 -0.00147 0.00043
Y21 0.00249 -0.00234 0.00813
Y22 -0.00067 -0.00130 -0.00084
Y23 0.00003 0.00050 -0.00103
Y24 0.00030 0.00099 0.00143
Sn1 0.00091 -0.00029 -0.00020
Sn2 -0.01059 -0.01035 0.00493
Sn3 -0.00075 0.00002 0.00032
Sn4 -0.00602 -0.01217 0.01107
Sn5 -0.00121 0.00196 0.00344
Sn6 -0.00097 -0.00013 0.00001
Sn7 -0.00203 0.00008 0.00108
Sn8 0.00209 0.00061 0.00058

Y8 moved by -0.01370 0.00611 0.00000
Zn1 -0.00042 0.00011 0.00084
Zn2 -0.00605 0.00089 -0.01907
Y1 0.00093 -0.00055 -0.00100
Y2 0.00016 -0.00054 0.00186
Y3 -0.00641 0.00874 -0.00741
Y4 -0.00079 -0.00417 -0.00256
Y5 -0.00164 0.00011 0.00021
Y6 0.00063 0.00033 -0.00171
Y7 0.00158 -0.00308 -0.00006
Y8 0.06831 -0.02684 -0.00439
Y9 -0.00239 0.00057 -0.00024
Y10 0.00181 0.00000 -0.00012
Y11 -0.00398 -0.00047 -0.00014
Y12 -0.00831 0.00682 -0.00317
Y13 -0.00331 -0.00103 0.00276
Y14 -0.00131 0.00162 0.00354
Y15 -0.00096 0.00149 -0.00027
Y16 -0.00275 -0.00149 0.01003
Y17 -0.00065 -0.00290 0.00365
Y18 -0.00016 0.00257 -0.00126
Y19 -0.00505 -0.00454 0.00001
Y20 -0.00141 0.00041 0.00090
Y21 -0.00033 0.00293 0.00060
Y22 -0.00080 -0.00216 -0.00180
Y23 -0.00228 -0.00003 0.00084
Y24 -0.00126 0.00026 0.00116
Sn1 -0.00033 -0.00084 -0.00009
Sn2 -0.01108 0.01281 0.00491
Sn3 -0.00084 -0.00068 -0.00084
Sn4 -0.00539 0.01162 0.01051
Sn5 -0.00070 -0.00113 0.00174
Sn6 -0.00123 0.00061 -0.00132
Sn7 -0.00399 -0.00281 0.00147
Sn8 0.00040 0.00139 0.00044

Y8 moved by 0.01370 -0.00611 0.00000
Zn1 0.00152 -0.00041 0.00027
Zn2 0.00306 -0.00083 0.00866
Y1 0.00178 0.00006 -0.00029
Y2 0.00106 -0.00062 0.00249
Y3 0.00737 -0.00719 0.00773
Y4 0.00180 0.00179 0.00209
Y5 -0.00052 0.00045 0.00017
Y6 0.00051 -0.00091 -0.00153
Y7 0.00116 0.00339 0.00109
Y8 -0.06221 0.02847 0.01029
Y9 -0.00044 -0.00038 0.00063
Y10 -0.00165 0.00101 -0.00075
Y11 0.00208 -0.00007 0.00218
Y12 0.00694 -0.00459 0.00122
Y13 0.00205 0.00080 -0.00295
Y14 0.00160 -0.00134 0.00177
Y15 -0.00077 -0.00047 0.00111
Y16 0.00175 0.00122 -0.00825
Y17 0.00112 -0.00056 -0.00120
Y18 -0.00029 0.00118 -0.00137
Y19 0.00267 0.00243 -0.00108
Y20 0.00117 -0.00119 -0.00021
Y21 -0.00018 -0.00084 -0.00003
Y22 0.00032 -0.00056 -0.00202
Y23 0.00326 -0.00017 0.00027
Y24 0.00032 -0.00018 -0.00033
Sn1 0.00132 0.00001 -0.00065
Sn2 0.01093 -0.01421 -0.00640
Sn3 -0.00002 -0.00021 -0.00014
Sn4 0.00571 -0.00920 -0.00968
Sn5 0.00199 -0.00074 -0.00131
Sn6 0.00076 0.00004 0.00117
Sn7 0.00296 0.00338 -0.00176
Sn8 0.00087 0.00042 -0.00119

Y8 moved by -0.00003 0.00608 -0.01371
Zn1 0.00054 0.00011 -0.00033
Zn2 -0.01027 0.00086 -0.02529
Y1 0.00409 -0.00052 -0.00023
Y2 -0.00115 -0.00054 0.00109
Y3 -0.00737 0.00823 -0.00607
Y4 -0.00183 -0.00364 -0.00113
Y5 -0.00105 0.00009 -0.00017
Y6 0.00068 0.00035 -0.00189
Y7 -0.00037 -0.00302 0.00009
Y8 -0.00377 -0.02669 0.07638
Y9 -0.00112 0.00053 -0.00401
Y10 -0.00092 0.00001 -0.00434
Y11 -0.00005 -0.00051 0.00155
Y12 -0.00273 0.00402 -0.00180
Y13 0.00386 -0.00101 -0.00272
Y14 -0.00015 0.00159 0.00172
Y15 0.00139 0.00151 0.00017
Y16 0.00537 -0.00153 -0.00661
Y17 -0.00085 -0.00173 0.00342
Y18 0.00042 0.00102 -0.00197
Y19 0.00044 -0.00174 0.00132
Y20 -0.00088 0.00079 -0.00062
Y21 -0.00051 0.00176 0.00045
Y22 -0.00020 -0.00063 -0.00248
Y23 0.00035 -0.00001 0.00015
Y24 -0.00076 -0.00012 -0.00036
Sn1 -0.00075 -0.00036 -0.00070
Sn2 0.00067 0.00073 -0.00185
Sn3 -0.00005 0.00002 -0.00050
Sn4 0.00239 -0.00198 -0.00421
Sn5 0.00681 0.01184 -0.01240
Sn6 -0.00043 -0.00010 -0.00099
Sn7 0.00823 0.00976 -0.00551
Sn8 -0.00004 0.00092 -0.00017

Y8 moved by 0.00003 -0.00608 0.01371
Zn1 0.00056 -0.00041 0.00145
Zn2 0.00672 -0.00088 0.01403
Y1 -0.00139 0.00006 -0.00105
Y2 0.00236 -0.00060 0.00327
Y3 0.00844 -0.00665 0.00625
Y4 0.00283 0.00129 0.00070
Y5 -0.00111 0.00047 0.00055
Y6 0.00045 -0.00092 -0.00134
Y7 0.00314 0.00339 0.00097
Y8 0.01068 0.02839 -0.06992
Y9 -0.00172 -0.00041 0.00443
Y10 0.00110 0.00102 0.00354
Y11 -0.00198 -0.00008 0.00043
Y12 0.00164 -0.00196 -0.00003
Y13 -0.00515 0.00083 0.00248
Y14 0.00043 -0.00136 0.00361
Y15 -0.00308 -0.00043 0.00063
Y16 -0.00615 0.00115 0.00832
Y17 0.00127 -0.00169 -0.00112
Y18 -0.00089 0.00274 -0.00069
Y19 -0.00265 -0.00020 -0.00241
Y20 0.00064 -0.00155 0.00128
Y21 0.00000 0.00033 0.00008
Y22 -0.00029 -0.00213 -0.00134
Y23 0.00062 -0.00016 0.00096
Y24 -0.00019 0.00019 0.00117
Sn1 0.00176 -0.00047 -0.00005
Sn2 -0.00152 -0.00129 0.00075
Sn3 -0.00081 -0.00090 -0.00049
Sn4 -0.00205 0.00410 0.00467
Sn5 -0.00600 -0.01456 0.01353
Sn6 -0.00002 0.00074 0.00081
Sn7 -0.00894 -0.00894 0.00513
Sn8 0.00130 0.00090 -0.00060

Y9 moved by -0.01370 0.00611 0.00000
Zn1 0.00080 0.00020 -0.00027
Zn2 -0.00165 0.00076 -0.00604
Y1 0.00189 -0.00020 -0.00085
Y2 0.00122 -0.00128 0.00195
Y3 0.00049 -0.00150 0.00193
Y4 -0.00498 0.00591 0.00728
Y5 -0.00540 -0.00036 0.00064
Y6 -0.00142 0.00022 -0.00193
Y7 0.00254 -0.00043 -0.00004
Y8 0.00225 0.00109 0.00318
Y9 0.05968 -0.02493 0.01799
Y10 0.00053 -0.00176 0.00150
Y11 -0.00189 -0.00053 0.00073
Y12 -0.00154 0.00072 -0.00093
Y13 -0.00161 0.00122 -0.00058
Y14 -0.00470 -0.00129 -0.00030
Y15 -0.00215 0.00125 0.00055
Y16 -0.00371 -0.00167 -0.00675
Y17 0.00089 -0.00107 0.00078
Y18 -0.00456 -0.00009 -0.00123
Y19 -0.00180 -0.00026 -0.00070
Y20 -0.00072 0.00098 -0.00030
Y21 0.00097 0.00073 -0.00024
Y22 -0.01177 0.00264 0.00073
Y23 0.00068 0.00035 0.00071
Y24 -0.00116 -0.00048 -0.00001
Sn1 0.00032 0.00015 -0.00079
Sn2 -0.00163 -0.00001 0.00106
Sn3 -0.00361 -0.00273 -0.00224
Sn4 -0.00171 0.00184 -0.00071
Sn5 -0.00466 0.00777 -0.00910
Sn6 -0.01024 0.01224 -0.00594
Sn7 -0.00089 0.00005 0.00048
Sn8 -0.00048 0.00047 -0.00059

Y9 moved by 0.01370 -0.00611 0.00000
Zn1 0.00028 -0.00051 0.00137
Zn2 -0.00130 -0.00067 -0.00406
Y1 0.00086 -0.00027 -0.00039
Y2 -0.00003 0.00011 0.00235
Y3 0.00036 0.00323 -0.00183
Y4 0.00610 -0.00844 -0.00795
Y5 0.00348 0.00092 -0.00028
Y6 0.00259 -0.00081 -0.00129
Y7 0.00017 0.00078 0.00103
Y8 0.00420 0.00014 0.00257
Y9 -0.06266 0.02551 -0.01749
Y10 -0.00033 0.00272 -0.00245
Y11 -0.00020 -0.00003 0.00126
Y12 0.00044 0.00134 -0.00093
Y13 0.00038 -0.00143 0.00031
Y14 0.00483 0.00152 0.00539
Y15 0.00043 -0.00024 0.00032
Y16 0.00270 0.00139 0.00870
Y17 -0.00044 -0.00244 0.00161
Y18 0.00403 0.00370 -0.00137
Y19 -0.00051 -0.00177 -0.00036
Y20 0.00049 -0.00175 0.00096
Y21 -0.00150 0.00140 0.00080
Y22 0.01093 -0.00514 -0.00439
Y23 0.00025 -0.00052 0.00045
Y24 0.00021 0.00054 0.00082
Sn1 0.00069 -0.00097 0.00002
Sn2 0.00086 -0.00065 -0.00219
Sn3 0.00275 0.00189 0.00126
Sn4 0.00212 0.00038 0.00126
Sn5 0.00580 -0.00948 0.00929
Sn6 0.01035 -0.01230 0.00614
Sn7 -0.00010 0.00049 -0.00076
Sn8 0.00176 0.00135 -0.00020

Y9 moved by -0.00003 0.00608 -0.01371
Zn1 0.00036 0.00020 0.00061
Zn2 -0.00283 0.00073 0.00004
Y1 0.00001 -0.00017 0.00069
Y2 0.00069 -0.00127 0.00160
Y3 0.00780 0.00797 -0.00576
Y4 0.00220 -0.00342 -0.00030
Y5 -0.00210 -0.00036 0.00081
Y6 0.00039 0.00023 -0.00167
Y7 0.00256 -0.00043 -0.00358
Y8 0.00279 0.00111 -0.00134
Y9 0.01635 -0.02527 0.04851
Y10 0.00142 -0.00170 -0.00070
Y11 -0.00130 -0.00054 0.00013
Y12 -0.00092 0.00074 -0.00217
Y13 -0.00009 0.00124 -0.00036
Y14 -0.00567 -0.00129 -0.00113
Y15 -0.00286 0.00127 -0.00021
Y16 -0.00891 -0.00168 -0.00642
Y17 -0.00005 -0.00229 0.00160
Y18 0.00608 0.00421 -0.00109
Y19 -0.00121 -0.00028 -0.00194
Y20 0.00067 -0.00045 -0.00021
Y21 0.00000 0.00191 0.00060
Y22 -0.00090 -0.00174 0.00084
Y23 -0.00017 0.00035 0.00045
Y24 0.00026 0.00094 0.00009
Sn1 0.00221 -0.00030 -0.00080
Sn2 -0.00070 0.00028 -0.00037
Sn3 -0.00127 0.00140 -0.00237
Sn4 -0.00262 -0.00213 -0.00467
Sn5 -0.00570 0.01188 -0.01317
Sn6 -0.00794 0.00820 -0.00615
Sn7 0.00001 -0.00023 -0.00094
Sn8 0.00141 0.00091 -0.00061

Y9 moved by 0.00003 -0.00608 0.01371
Zn1 0.00070 -0.00050 0.00050
Zn2 -0.00012 -0.00068 -0.01023
Y1 0.00274 -0.00031 -0.00196
Y2 0.00051 0.00013 0.00274
Y3 -0.00676 -0.00608 0.00577
Y4 -0.00120 0.00104 -0.00014
Y5 0.00001 0.00094 -0.00040
Y6 0.00075 -0.00081 -0.00156
Y7 0.00016 0.00078 0.00443
Y8 0.00365 0.00014 0.00709
Y9 -0.01942 0.02494 -0.04737
Y10 -0.00119 0.00274 -0.00025
Y11 -0.00080 -0.00002 0.00187
Y12 -0.00017 0.00130 0.00033
Y13 -0.00114 -0.00142 0.00006
Y14 0.00587 0.00152 0.00634
Y15 0.00115 -0.00023 0.00107
Y16 0.00815 0.00140 0.00839
Y17 0.00052 -0.00119 0.00085
Y18 -0.00652 -0.00048 -0.00158
Y19 -0.00110 -0.00174 0.00088
Y20 -0.00094 -0.00031 0.00088
Y21 -0.00056 0.00015 0.00010
Y22 0.00052 -0.00102 -0.00462
Y23 0.00109 -0.00051 0.00067
Y24 -0.00121 -0.00091 0.00074
Sn1 -0.00119 -0.00052 0.00006
Sn2 -0.00004 -0.00092 -0.00074
Sn3 0.00034 -0.00236 0.00134
Sn4 0.00298 0.00421 0.00513
Sn5 0.00651 -0.01308 0.01301
Sn6 0.00782 -0.00785 0.00607
Sn7 -0.00100 0.00077 0.00069
Sn8 -0.00014 0.00090 -0.00017

Y10 moved by -0.01370 0.00611 0.00000
Zn1 0.00003 -0.00031 0.00141
Zn2 -0.00202 0.00014 -0.00421
Y1 0.00108 0.00014 0.00050
Y2 -0.00350 0.00143 0.00657
Y3 -0.00486 0.00780 0.00737
Y4 -0.00031 -0.00393 0.00236
Y5 -0.00579 0.00076 -0.00099
Y6 -0.00261 -0.00112 -0.00104
Y7 0.00111 0.00047 0.00139
Y8 0.00495 0.00009 0.00184
Y9 -0.00097 -0.00214 0.00147
Y10 0.06222 -0.02514 0.01180
Y11 -0.00142 0.00016 0.00187
Y12 -0.00143 0.00148 -0.00099
Y13 -0.01114 -0.00151 -0.00750
Y14 -0.00072 0.00151 0.00009
Y15 -0.00431 -0.00056 -0.00494
Y16 -0.00193 0.00124 0.00085
Y17 0.00161 -0.00128 -0.00118
Y18 0.00069 -0.00044 -0.00004
Y19 -0.00191 -0.00107 -0.00067
Y20 -0.00054 -0.00078 -0.00006
Y21 -0.00159 0.00295 0.00209
Y22 0.00068 0.00167 -0.00201
Y23 -0.00003 -0.00015 0.00079
Y24 -0.00090 0.00045 0.00025
Sn1 -0.00069 -0.00087 -0.00054
Sn2 -0.00047 -0.00055 -0.00007
Sn3 -0.01345 0.01190 -0.00654
Sn4 -0.00462 0.00914 -0.00663
Sn5 -0.00122 -0.00063 -0.00075
Sn6 -0.00521 -0.00284 -0.00244
Sn7 -0.00114 0.00062 0.00078
Sn8 0.00041 0.00134 -0.00086

Y10 moved by 0.01370 -0.00611 0.00000
Zn1 0.00103 0.00000 -0.00030
Zn2 -0.00092 -0.00006 -0.00591
Y1 0.00162 -0.00060 -0.00174
Y2 0.00437 -0.00255 -0.00203
Y3 0.00580 -0.00620 -0.00752
Y4 0.00133 0.00158 -0.00285
Y5 0.00366 -0.00024 0.00137
Y6 0.00387 0.00057 -0.00218
Y7 0.00163 -0.00012 -0.00035
Y8 0.00150 0.00112 0.00387
Y9 -0.00184 0.00232 -0.00114
Y10 -0.06236 0.02662 -0.01281
Y11 -0.00067 -0.00073 0.00016
Y12 0.00036 0.00056 -0.00088
Y13 0.00974 0.00123 0.00696
Y14 0.00099 -0.00121 0.00521
Y15 0.00264 0.00165 0.00590
Y16 0.00100 -0.00161 0.00103
Y17 -0.00114 -0.00215 0.00356
Y18 -0.00126 0.00427 -0.00255
Y19 -0.00040 -0.00095 -0.00039
Y20 0.00030 0.00000 0.00074
Y21 0.00110 -0.00083 -0.00147
Y22 -0.00116 -0.00444 -0.00182
Y23 0.00098 -0.00001 0.00034
Y24 -0.00001 -0.00039 0.00058
Sn1 0.00167 0.00005 -0.00021
Sn2 -0.00028 -0.00010 -0.00105
Sn3 0.01326 -0.01358 0.00597
Sn4 0.00493 -0.00681 0.00686
Sn5 0.00247 -0.00128 0.00131
Sn6 0.00478 0.00352 0.00232
Sn7 0.00013 -0.00010 -0.00107
Sn8 0.00086 0.00047 0.00007

Y10 moved by -0.00003 0.00608 -0.01371
Zn1 0.00079 -0.00030 0.00009
Zn2 -0.00138 0.00014 -0.00471
Y1 0.00221 0.00013 -0.00069
Y2 0.00457 0.00141 -0.00410
Y3 0.00256 -0.00116 -0.00044
Y4 0.00725 0.00515 -0.00558
Y5 -0.00026 0.00076 0.00001
Y6 -0.00012 -0.00111 -0.00073
Y7 0.00159 0.00050 -0.00239
Y8 0.00357 0.00010 -0.00115
Y9 0.00057 -0.00212 -0.00003
Y10 0.01251 -0.02537 0.05965
Y11 -0.00104 0.00016 0.00082
Y12 -0.00116 0.00143 -0.00152
Y13 -0.01006 -0.00151 -0.00206
Y14 -0.00039 0.00149 0.00237
Y15 -0.00474 -0.00057 -0.00365
Y16 -0.00147 0.00125 -0.00010
Y17 0.00342 0.00204 -0.00562
Y18 -0.00162 0.00295 -0.00099
Y19 -0.00165 -0.00101 -0.00118
Y20 -0.00007 -0.00119 0.00004
Y21 0.00024 -0.00051 -0.00254
Y22 -0.00164 -0.00175 -0.00289
Y23 0.00070 -0.00016 -0.00005
Y24 -0.00043 0.00086 0.00033
Sn1 0.00093 -0.00075 -0.00078
Sn2 -0.00068 -0.00042 -0.00143
Sn3 -0.00942 0.00841 -0.00607
Sn4 -0.00396 0.01203 -0.00854
Sn5 -0.00047 -0.00338 -0.00258
Sn6 -0.00107 0.00080 -0.00186
Sn7 -0.00133 0.00050 -0.00056
Sn8 0.00204 0.00122 -0.00109

Y10 moved by 0.00003 -0.00608 0.01371
Zn1 0.00027 0.00000 0.00101
Zn2 -0.00157 -0.00006 -0.00543
Y1 0.00049 -0.00061 -0.00058
Y2 -0.00359 -0.00257 0.00854
Y3 -0.00173 0.00290 0.00048
Y4 -0.00603 -0.00736 0.00498
Y5 -0.00188 -0.00022 0.00037
Y6 0.00132 0.00056 -0.00248
Y7 0.00112 -0.00012 0.00335
Y8 0.00293 0.00111 0.00674
Y9 -0.00339 0.00233 0.00042
Y10 -0.01235 0.02615 -0.06051
Y11 -0.00106 -0.00072 0.00118
Y12 0.00010 0.00063 -0.00038
Y13 0.00874 0.00122 0.00178
Y14 0.00068 -0.00119 0.00292
Y15 0.00315 0.00164 0.00459
Y16 0.00052 -0.00159 0.00197
Y17 -0.00302 -0.00579 0.00846
Y18 0.00117 0.00082 -0.00164
Y19 -0.00066 -0.00102 0.00013
Y20 -0.00016 0.00039 0.00065
Y21 -0.00077 0.00271 0.00326
Y22 0.00121 -0.00101 -0.00090
Y23 0.00024 -0.00001 0.00119
Y24 -0.00048 -0.00079 0.00048
Sn1 0.00007 -0.00006 0.00004
Sn2 -0.00007 -0.00023 0.00034
Sn3 0.00887 -0.00957 0.00517
Sn4 0.00403 -0.00930 0.00848
Sn5 0.00168 0.00138 0.00308
Sn6 0.00056 -0.00025 0.00167
Sn7 0.00035 0.00004 0.00030
Sn8 -0.00076 0.00060 0.00033

Y11 moved by -0.01370 0.00611 0.00000
Zn1 -0.00648 0.00107 0.00246
Zn2 -0.00123 0.00047 -0.00496
Y1 0.00154 -0.00109 0.00014
Y2 0.00123 -0.00115 -0.00065
Y3 0.00014 -0.00136 0.00202
Y4 -0.00484 0.00536 0.00673
Y5 -0.00149 0.00050 0.00003
Y6 0.00106 -0.00093 -0.00297
Y7 -0.00291 0.00083 0.00065
Y8 0.00013 0.00040 0.00387
Y9 -0.00226 -0.00018 -0.00006
Y10 -0.00026 0.00096 -0.00049
Y11 0.05590 -0.02395 0.01482
Y12 -0.00112 0.00193 -0.00163
Y13 -0.00117 0.00061 -0.00183
Y14 -0.00670 -0.00127 -0.00477
Y15 -0.00179 0.00200 0.00087
Y16 -0.00415 -0.00148 -0.00447
Y17 -0.00079 -0.00157 0.00185
Y18 -0.00077 0.00208 -0.00041
Y19 -0.00177 -0.00128 -0.00128
Y20 -0.00022 0.00271 0.00550
Y21 -0.00118 0.00111 0.00004
Y22 -0.00067 -0.00040 -0.00115
Y23 0.00075 -0.00238 0.00155
Y24 0.00195 -0.00120 -0.00114
Sn1 -0.00088 0.00178 -0.00088
Sn2 -0.00462 -0.00303 -0.00285
Sn3 -0.00058 -0.00008 0.00078
Sn4 0.00034 0.00153 0.00002
Sn5 -0.00045 -0.00148 0.00063
Sn6 -0.00011 -0.00005 0.00027
Sn7 -0.01236 0.01125 -0.00539
Sn8 -0.00423 0.00828 -0.00733

Y11 moved by 0.01370 -0.00611 0.00000
Zn1 0.00817 -0.00136 -0.00163
Zn2 -0.00170 -0.00039 -0.00519
Y1 0.00115 0.00063 -0.00142
Y2 -0.00001 -0.00001 0.00505
Y3 0.00071 0.00309 -0.00195
Y4 0.00577 -0.00759 -0.00698
Y5 -0.00066 0.00004 0.00035
Y6 0.00008 0.00038 -0.00024
Y7 0.00559 -0.00043 0.00039
Y8 0.00618 0.00080 0.00191
Y9 -0.00058 0.00034 0.00043
Y10 0.00048 0.00007 -0.00050
Y11 -0.05814 0.02299 -0.01274
Y12 0.00016 0.00008 -0.00028
Y13 -0.00002 -0.00085 0.00156
Y14 0.00711 0.00158 0.01021
Y15 0.00004 -0.00091 -0.00002
Y16 0.00311 0.00110 0.00626
Y17 0.00128 -0.00190 0.00055
Y18 0.00032 0.00170 -0.00223
Y19 -0.00048 -0.00078 0.00020
Y20 0.00000 -0.00350 -0.00477
Y21 0.00069 0.00097 0.00053
Y22 0.00022 -0.00238 -0.00267
Y23 0.00019 0.00221 -0.00038
Y24 -0.00281 0.00122 0.00208
Sn1 0.00186 -0.00266 0.00007
Sn2 0.00385 0.00236 0.00169
Sn3 -0.00027 -0.00081 -0.00175
Sn4 0.00005 0.00059 0.00046
Sn5 0.00170 -0.00049 -0.00013
Sn6 -0.00035 0.00070 -0.00043
Sn7 0.01074 -0.01006 0.00475
Sn8 0.00557 -0.00671 0.00683

Y11 moved by -0.00003 0.00608 -0.01371
Zn1 0.00604 0.00106 -0.00195
Zn2 -0.00237 0.00047 -0.00486
Y1 0.00101 -0.00110 0.00030
Y2 0.00033 -0.00117 0.00175
Y3 0.00737 0.00762 -0.00500
Y4 0.00258 -0.00379 -0.00047
Y5 -0.00114 0.00050 -0.00164
Y6 0.00117 -0.00093 -0.00408
Y7 0.00147 0.00081 -0.00019
Y8 0.00204 0.00041 0.00344
Y9 -0.00169 -0.00018 -0.00068
Y10 0.00096 0.00094 -0.00066
Y11 0.01284 -0.02343 0.06208
Y12 -0.00108 0.00162 -0.00026
Y13 -0.00053 0.00060 -0.00100
Y14 -0.00918 -0.00125 -0.00185
Y15 -0.00124 0.00198 -0.00100
Y16 -0.00255 -0.00146 -0.00367
Y17 0.00006 -0.00137 0.00124
Y18 -0.00099 0.00314 -0.00184
Y19 -0.00172 -0.00092 0.00006
Y20 -0.00056 -0.00336 -0.00362
Y21 -0.00032 0.00092 -0.00056
Y22 -0.00090 -0.00145 -0.00260
Y23 0.00194 -0.00239 0.00094
Y24 0.00161 0.00493 -0.01040
Sn1 -0.00127 -0.00280 -0.00396
Sn2 -0.00133 0.00027 -0.00201
Sn3 -0.00096 0.00001 -0.00047
Sn4 0.00153 0.00145 -0.00099
Sn5 0.00076 -0.00141 -0.00037
Sn6 -0.00048 -0.00014 -0.00099
Sn7 -0.00891 0.00775 -0.00444
Sn8 -0.00449 0.01265 -0.01027

Y11 moved by 0.00003 -0.00608 0.01371
Zn1 -0.00485 -0.00137 0.00302
Zn2 -0.00057 -0.00039 -0.00524
Y1 0.00166 0.00062 -0.00156
Y2 0.00087 0.00000 0.00261
Y3 -0.00674 -0.00605 0.00519
Y4 -0.00156 0.00142 0.00003
Y5 -0.00099 0.00003 0.00205
Y6 -0.00005 0.00038 0.00101
Y7 0.00126 -0.00044 0.00123
Y8 0.00437 0.00080 0.00229
Y9 -0.00115 0.00035 0.00107
Y10 -0.00074 0.00007 -0.00029
Y11 -0.01498 0.02326 -0.06021
Y12 -0.00002 0.00046 -0.00164
Y13 -0.00066 -0.00086 0.00073
Y14 0.00959 0.00159 0.00708
Y15 -0.00049 -0.00092 0.00185
Y16 0.00142 0.00109 0.00543
Y17 0.00042 -0.00211 0.00116
Y18 0.00054 0.00062 -0.00077
Y19 -0.00062 -0.00113 -0.00114
Y20 0.00036 0.00246 0.00422
Y21 -0.00018 0.00119 0.00112
Y22 0.00044 -0.00130 -0.00121
Y23 -0.00096 0.00219 0.00018
Y24 -0.00240 -0.00462 0.01085
Sn1 0.00227 0.00202 0.00321
Sn2 0.00066 -0.00083 0.00093
Sn3 0.00007 -0.00091 -0.00050
Sn4 -0.00117 0.00066 0.00144
Sn5 0.00047 -0.00057 0.00086
Sn6 0.00002 0.00079 0.00082
Sn7 0.00764 -0.00698 0.00410
Sn8 0.00608 -0.01153 0.01008

Y12 moved by 0.00000 -0.01500 0.00000
Zn1 0.00464 -0.03963 0.01436
Zn2 0.00028 0.00086 -0.00660
Y1 -0.00430 -0.00603 -0.01455
Y2 0.00039 0.00053 0.00161
Y3 -0.00041 0.00077 -0.00008
Y4 0.00143 -0.00131 -0.00013
Y5 -0.00177 -0.00020 0.00067
Y6 0.00100 -0.00047 -0.00225
Y7 0.00139 -0.00073 -0.00006
Y8 0.00830 -0.00209 0.00500
Y9 -0.00200 -0.00046 -0.00035
Y10 0.00038 0.00000 -0.00027
Y11 -0.00045 -0.00111 0.00130
Y12 0.00009 0.08366 -0.00337
Y13 -0.00061 -0.00469 0.00592
Y14 0.00088 -0.00705 -0.00810
Y15 -0.00202 0.00073 0.00114
Y16 -0.00037 -0.00061 0.00139
Y17 -0.00148 -0.00135 0.00398
Y18 -0.00046 0.00304 -0.00109
Y19 -0.00317 -0.00822 0.00205
Y20 -0.00094 -0.00047 0.00274
Y21 0.00047 -0.00042 -0.00066
Y22 -0.00019 -0.00305 -0.00283
Y23 -0.00148 -0.00296 0.00158
Y24 0.00077 -0.00066 0.00042
Sn1 -0.00039 -0.00218 0.00095
Sn2 -0.00075 -0.00050 -0.00049
Sn3 -0.00055 -0.00062 -0.00057
Sn4 -0.00099 -0.00098 -0.00126
Sn5 0.00126 -0.00286 0.00136
Sn6 0.00036 0.00008 -0.00031
Sn7 -0.00020 0.00074 -0.00022
Sn8 0.00088 -0.00174 -0.00128

Y12 moved by 0.00000 0.01500 0.00000
Zn1 -0.00379 0.04133 -0.01400
Zn2 -0.00317 -0.00082 -0.00365
Y1 0.00693 0.00568 0.01310
Y2 0.00086 -0.00170 0.00273
Y3 0.00120 0.00098 0.00014
Y4 -0.00040 -0.00104 -0.00033
Y5 -0.00036 0.00073 -0.00030
Y6 0.00013 -0.00009 -0.00099
Y7 0.00139 0.00112 0.00116
Y8 -0.00175 0.00336 0.00090
Y9 -0.00082 0.00064 0.00075
Y10 -0.00020 0.00098 -0.00071
Y11 -0.00172 0.00056 0.00077
Y12 -0.00082 -0.08362 0.00202
Y13 -0.00057 0.00452 -0.00617
Y14 -0.00057 0.00744 0.01360
Y15 0.00027 0.00032 -0.00026
Y16 -0.00057 0.00028 0.00050
Y17 0.00193 -0.00207 -0.00151
Y18 0.00001 0.00071 -0.00159
Y19 0.00083 0.00571 -0.00295
Y20 0.00072 -0.00028 -0.00203
Y21 -0.00098 0.00253 0.00126
Y22 -0.00026 0.00026 -0.00103
Y23 0.00234 0.00279 -0.00045
Y24 -0.00178 0.00073 0.00038
Sn1 0.00135 0.00136 -0.00167
Sn2 -0.00004 -0.00014 -0.00065
Sn3 -0.00032 -0.00027 -0.00040
Sn4 0.00132 0.00311 0.00167
Sn5 -0.00001 0.00090 -0.00084
Sn6 -0.00080 0.00056 0.00016
Sn7 -0.00079 -0.00020 -0.00007
Sn8 0.00043 0.00362 0.00048

Y12 moved by -0.01370 0.00611 0.00000
Zn1 -0.00001 0.02214 -0.00701
Zn2 -0.00447 -0.00116 -0.00286
Y1 0.00127 -0.00168 -0.00016
Y2 0.00108 -0.00192 0.00270
Y3 0.00093 0.00096 0.00088
Y4 -0.00034 -0.00138 -0.00105
Y5 -0.00112 0.00059 0.00070
Y6 -0.00008 -0.00050 -0.00147
Y7 0.00176 0.00174 0.00118
Y8 -0.00436 0.00577 0.00181
Y9 -0.00199 0.00069 0.00023
Y10 -0.00085 0.00086 -0.00112
Y11 -0.00200 0.00012 0.00039
Y12 0.04684 -0.03278 0.00698
Y13 0.00034 0.00152 -0.00107
Y14 0.00163 0.00382 0.00671
Y15 -0.00133 0.00026 0.00002
Y16 -0.00167 0.00011 0.00112
Y17 -0.00584 -0.00328 0.00624
Y18 -0.00016 0.00170 -0.00110
Y19 -0.00113 0.00363 -0.00187
Y20 -0.00482 -0.00065 -0.00435
Y21 -0.00100 0.00174 0.00091
Y22 -0.00080 -0.00008 -0.00173
Y23 -0.00377 -0.00421 0.00029
Y24 -0.00085 0.00047 -0.00082
Sn1 0.00076 -0.00040 -0.00017
Sn2 -0.00209 0.00011 -0.00067
Sn3 -0.00099 -0.00028 0.00011
Sn4 -0.00631 -0.00122 -0.00852
Sn5 -0.00028 0.00009 -0.00109
Sn6 -0.00088 0.00030 -0.00026
Sn7 -0.00220 -0.00029 -0.00043
Sn8 -0.00529 0.00322 0.00550

Y12 moved by 0.01370 -0.00611 0.00000
Zn1 0.00127 -0.02213 0.00805
Zn2 0.00168 0.00106 -0.00754
Y1 0.00147 0.00128 -0.00100
Y2 0.00017 0.00078 0.00164
Y3 -0.00009 0.00078 -0.00079
Y4 0.00137 -0.00098 0.00059
Y5 -0.00103 -0.00001 -0.00032
Y6 0.00121 -0.00009 -0.00178
Y7 0.00104 -0.00132 -0.00012
Y8 0.01124 -0.00484 0.00410
Y9 -0.00084 -0.00054 0.00018
Y10 0.00105 0.00015 0.00018
Y11 -0.00020 -0.00056 0.00167
Y12 -0.04843 0.03452 -0.00897
Y13 -0.00159 -0.00168 0.00065
Y14 -0.00126 -0.00362 -0.00148
Y15 -0.00042 0.00078 0.00084
Y16 0.00073 -0.00045 0.00073
Y17 0.00637 -0.00016 -0.00393
Y18 -0.00029 0.00204 -0.00157
Y19 -0.00118 -0.00567 0.00084
Y20 0.00436 -0.00009 0.00479
Y21 0.00048 0.00035 -0.00032
Y22 0.00036 -0.00266 -0.00210
Y23 0.00467 0.00395 0.00084
Y24 -0.00009 -0.00041 0.00164
Sn1 0.00021 -0.00039 -0.00056
Sn2 0.00132 -0.00075 -0.00045
Sn3 0.00011 -0.00060 -0.00107
Sn4 0.00685 0.00343 0.00929
Sn5 0.00150 -0.00207 0.00159
Sn6 0.00044 0.00035 0.00011
Sn7 0.00118 0.00085 0.00016
Sn8 0.00633 -0.00133 -0.00591

Y12 moved by -0.00003 0.00608 -0.01371
Zn1 -0.00189 0.03117 -0.00955
Zn2 -0.00266 0.00181 -0.00695
Y1 -0.00259 -0.01081 -0.00784
Y2 0.00001 -0.00166 0.00303
Y3 0.00179 0.00089 -0.00037
Y4 -0.00127 -0.00127 -0.00062
Y5 -0.00045 0.00036 -0.00034
Y6 0.00070 -0.00012 -0.00210
Y7 0.00076 -0.00118 0.00161
Y8 0.00038 0.00479 0.00254
Y9 -0.00125 0.00014 -0.00090
Y10 -0.00013 0.00060 -0.00119
Y11 -0.00202 -0.00004 0.00156
Y12 0.00622 -0.03565 0.06398
Y13 -0.00013 0.01255 -0.01512
Y14 0.00062 -0.00851 0.00027
Y15 -0.00055 0.00010 0.00016
Y16 -0.00156 -0.00026 0.00064
Y17 0.00721 -0.00154 -0.00788
Y18 -0.00032 0.00089 -0.00104
Y19 -0.00067 -0.00046 -0.00150
Y20 -0.00206 -0.00010 -0.00441
Y21 0.00035 0.00161 0.00117
Y22 0.00025 0.00063 0.00258
Y23 0.00328 0.00376 -0.00029
Y24 -0.00157 0.00195 -0.00056
Sn1 0.00142 0.00046 -0.00183
Sn2 -0.00059 -0.00069 -0.00032
Sn3 0.00006 -0.00019 -0.00068
Sn4 -0.00793 -0.00018 -0.00736
Sn5 -0.00053 -0.00002 -0.00088
Sn6 -0.00105 0.00017 -0.00040
Sn7 -0.00025 0.00023 0.00048
Sn8 0.00642 0.00058 -0.00588

Y12 moved by 0.00003 -0.00608 0.01371
Zn1 0.00292 -0.03055 0.01060
Zn2 -0.00027 -0.00180 -0.00326
Y1 0.00533 0.01029 0.00663
Y2 0.00123 0.00048 0.00130
Y3 -0.00096 0.00086 0.00046
Y4 0.00230 -0.00108 0.00017
Y5 -0.00169 0.00018 0.00072
Y6 0.00040 -0.00045 -0.00113
Y7 0.00192 0.00152 -0.00057
Y8 0.00612 -0.00361 0.00324
Y9 -0.00157 0.00002 0.00131
Y10 0.00031 0.00041 0.00022
Y11 -0.00007 -0.00055 0.00046
Y12 -0.00736 0.03708 -0.06641
Y13 -0.00110 -0.01303 0.01530
Y14 -0.00030 0.00878 0.00488
Y15 -0.00122 0.00096 0.00070
Y16 0.00063 -0.00007 0.00124
Y17 -0.00651 -0.00186 0.01013
Y18 -0.00013 0.00289 -0.00162
Y19 -0.00160 -0.00159 0.00050
Y20 0.00163 -0.00061 0.00493
Y21 -0.00083 0.00047 -0.00056
Y22 -0.00070 -0.00338 -0.00637
Y23 -0.00238 -0.00397 0.00139
Y24 0.00060 -0.00192 0.00140
Sn1 -0.00042 -0.00130 0.00108
Sn2 -0.00017 0.00003 -0.00081
Sn3 -0.00094 -0.00070 -0.00030
Sn4 0.00866 0.00239 0.00815
Sn5 0.00176 -0.00196 0.00136
Sn6 0.00062 0.00047 0.00025
Sn7 -0.00075 0.00029 -0.00075
Sn8 -0.00543 0.00131 0.00539

Y13 moved by -0.01370 0.00611 0.00000
Zn1 -0.00123 -0.00080 0.00060
Zn2 -0.00147 -0.00018 -0.00405
Y1 0.00053 -0.00044 0.00036
Y2 -0.00004 -0.00051 0.00230
Y3 -0.00383 0.00238 -0.00022
Y4 -0.00245 -0.00140 -0.00036
Y5 -0.01115 -0.00129 0.00983
Y6 -0.00008 0.00118 -0.00159
Y7 0.00080 0.00093 0.00007
Y8 0.00059 -0.00029 0.00732
Y9 -0.00241 0.00141 0.00071
Y10 -0.01024 -0.00084 -0.00975
Y11 -0.00160 0.00048 0.00107
Y12 0.00058 0.00283 -0.00524
Y13 0.08281 -0.04209 0.00000
Y14 0.00368 -0.00014 0.00248
Y15 -0.00041 0.00061 0.00083
Y16 -0.00031 -0.00013 0.00078
Y17 0.00031 -0.00182 0.00087
Y18 0.00223 0.00405 0.00309
Y19 -0.00036 0.00092 0.00490
Y20 -0.00007 0.00062 0.00006
Y21 -0.00014 0.00101 -0.00007
Y22 0.00156 0.00349 -0.00716
Y23 -0.00444 -0.00144 -0.00528
Y24 -0.00046 -0.00059 0.00021
Sn1 -0.00682 -0.00978 -0.00226
Sn2 0.00105 0.00001 -0.00026
Sn3 0.00188 -0.00040 -0.00026
Sn4 -0.00715 -0.00692 0.00192
Sn5 -0.01938 0.02101 0.00408
Sn6 0.00042 0.00009 0.00008
Sn7 -0.00012 0.00021 0.00012
Sn8 -0.02226 0.02784 -0.00517

Y13 moved by 0.01370 -0.00611 0.00000
Zn1 0.00227 0.00049 0.00054
Zn2 -0.00147 0.00025 -0.00605
Y1 0.00219 -0.00003 -0.00163
Y2 0.00123 -0.00066 0.00205
Y3 0.00464 -0.00064 0.00028
Y4 0.00345 -0.00096 -0.00011
Y5 0.00876 0.00179 -0.00925
Y6 0.00122 -0.00173 -0.00165
Y7 0.00195 -0.00061 0.00097
Y8 0.00596 0.00156 -0.00169
Y9 -0.00042 -0.00126 -0.00034
Y10 0.01064 0.00190 0.00899
Y11 -0.00046 -0.00100 0.00093
Y12 -0.00159 -0.00089 0.00356
Y13 -0.08372 0.04173 0.00001
Y14 -0.00339 0.00042 0.00278
Y15 -0.00133 0.00043 0.00001
Y16 -0.00063 -0.00020 0.00107
Y17 0.00018 -0.00164 0.00152
Y18 -0.00262 -0.00039 -0.00586
Y19 -0.00200 -0.00283 -0.00579
Y20 -0.00019 -0.00136 0.00059
Y21 -0.00037 0.00106 0.00065
Y22 -0.00212 -0.00615 0.00323
Y23 0.00522 0.00121 0.00624
Y24 -0.00048 0.00065 0.00059
Sn1 0.00785 0.00885 0.00152
Sn2 -0.00180 -0.00066 -0.00082
Sn3 -0.00275 -0.00049 -0.00072
Sn4 0.00749 0.00914 -0.00147
Sn5 0.02161 -0.02427 -0.00374
Sn6 -0.00087 0.00056 -0.00021
Sn7 -0.00088 0.00032 -0.00040
Sn8 0.02244 -0.02460 0.00422

Y13 moved by -0.00003 0.00608 -0.01371
Zn1 -0.00142 -0.00081 0.00097
Zn2 -0.00142 -0.00020 -0.00658
Y1 0.00019 -0.00044 0.00153
Y2 0.00074 -0.00047 -0.00458
Y3 -0.00009 0.00167 -0.00040
Y4 0.00127 -0.00070 -0.00056
Y5 0.00485 -0.00125 -0.00336
Y6 0.00137 0.00118 -0.00236
Y7 0.00316 0.00095 -0.00074
Y8 0.00612 -0.00033 0.00028
Y9 -0.00184 0.00141 -0.00002
Y10 -0.00715 -0.00083 -0.00241
Y11 -0.00271 0.00048 0.00014
Y12 0.00121 0.00854 -0.01871
Y13 -0.00044 -0.04191 0.05999
Y14 0.00023 -0.00014 0.00278
Y15 -0.00099 0.00062 0.00071
Y16 -0.00090 -0.00012 0.00109
Y17 0.00028 -0.00123 0.00080
Y18 0.00098 -0.00247 -0.00188
Y19 0.00036 -0.00470 -0.00844
Y20 0.00028 0.00069 0.00014
Y21 -0.00019 0.00041 -0.00017
Y22 0.00036 0.00979 -0.01196
Y23 -0.00414 -0.00142 -0.00331
Y24 -0.00014 -0.00067 0.00027
Sn1 0.00648 0.00636 0.00084
Sn2 0.00034 -0.00015 0.00007
Sn3 0.00073 -0.00036 -0.00119
Sn4 0.00761 0.00936 -0.00143
Sn5 -0.00515 0.00531 0.00076
Sn6 -0.00071 0.00003 -0.00086
Sn7 -0.00084 0.00036 0.00047
Sn8 -0.00841 0.01103 -0.00189

Y13 moved by 0.00003 -0.00608 0.01371
Zn1 0.00245 0.00048 0.00018
Zn2 -0.00151 0.00026 -0.00354
Y1 0.00256 -0.00004 -0.00271
Y2 0.00043 -0.00063 0.00944
Y3 0.00092 0.00006 0.00048
Y4 -0.00025 -0.00165 0.00010
Y5 -0.00703 0.00183 0.00370
Y6 -0.00024 -0.00173 -0.00091
Y7 -0.00043 -0.00056 0.00177
Y8 0.00042 0.00151 0.00547
Y9 -0.00096 -0.00124 0.00041
Y10 0.00737 0.00189 0.00143
Y11 0.00066 -0.00100 0.00186
Y12 -0.00225 -0.00624 0.01650
Y13 -0.00077 0.04146 -0.06028
Y14 0.00006 0.00041 0.00246
Y15 -0.00078 0.00044 0.00016
Y16 -0.00004 -0.00021 0.00077
Y17 0.00019 -0.00222 0.00159
Y18 -0.00141 0.00624 -0.00092
Y19 -0.00264 0.00264 0.00738
Y20 -0.00053 -0.00142 0.00048
Y21 -0.00031 0.00163 0.00071
Y22 -0.00084 -0.01297 0.00825
Y23 0.00497 0.00121 0.00438
Y24 -0.00082 0.00070 0.00050
Sn1 -0.00544 -0.00711 -0.00160
Sn2 -0.00107 -0.00052 -0.00119
Sn3 -0.00159 -0.00054 0.00022
Sn4 -0.00714 -0.00716 0.00198
Sn5 0.00635 -0.00722 -0.00028
Sn6 0.00027 0.00061 0.00073
Sn7 -0.00017 0.00018 -0.00075
Sn8 0.00955 -0.00911 0.00123

Y14 moved by -0.01370 0.00611 0.00000
Zn1 -0.00145 0.00046 0.00005
Zn2 -0.00211 -0.00015 -0.00591
Y1 0.00115 -0.00026 -0.00015
Y2 -0.00198 -0.00212 0.00232
Y3 -0.00369 0.00036 0.00013
Y4 -0.00601 0.00079 -0.00012
Y5 -0.00177 0.00154 0.00048
Y6 -0.00541 -0.00189 0.00481
Y7 -0.00679 -0.00137 0.00844
Y8 0.00178 0.00207 0.00261
Y9 -0.00611 -0.00130 -0.00547
Y10 -0.00075 0.00184 -0.00101
Y11 -0.00802 -0.00172 -0.00844
Y12 0.00080 0.00467 0.00505
Y13 0.00293 -0.00038 -0.00005
Y14 0.08497 -0.04116 0.00334
Y15 -0.00031 0.00053 -0.00032
Y16 0.00013 -0.00002 0.00164
Y17 0.00013 -0.00169 0.00156
Y18 0.00238 0.00282 -0.00752
Y19 0.00096 0.00125 -0.00487
Y20 0.00013 0.00061 -0.00022
Y21 -0.00007 0.00110 0.00107
Y22 0.00243 0.00129 0.00253
Y23 -0.00037 0.00160 0.00037
Y24 -0.00041 -0.00078 -0.00032
Sn1 -0.02211 0.02597 0.00290
Sn2 0.00007 -0.00047 -0.00059
Sn3 -0.00007 -0.00064 -0.00048
Sn4 -0.02006 0.02248 -0.00206
Sn5 -0.00642 -0.00792 -0.00036
Sn6 0.00109 0.00042 -0.00002
Sn7 0.00147 -0.00010 -0.00018
Sn8 -0.00650 -0.00781 0.00075

Y14 moved by 0.01370 -0.00611 0.00000
Zn1 0.00251 -0.00077 0.00109
Zn2 -0.00081 0.00023 -0.00423
Y1 0.00156 -0.00021 -0.00112
Y2 0.00318 0.00096 0.00200
Y3 0.00454 0.00138 -0.00007
Y4 0.00704 -0.00316 -0.00036
Y5 -0.00039 -0.00094 -0.00012
Y6 0.00637 0.00127 -0.00785
Y7 0.00964 0.00179 -0.00757
Y8 0.00468 -0.00088 0.00318
Y9 0.00342 0.00152 0.00604
Y10 0.00096 -0.00088 0.00004
Y11 0.00579 0.00112 0.01028
Y12 -0.00199 -0.00255 -0.00678
Y13 -0.00414 0.00017 -0.00021
Y14 -0.08441 0.04126 0.00170
Y15 -0.00142 0.00052 0.00119
Y16 -0.00106 -0.00031 0.00024
Y17 0.00034 -0.00180 0.00090
Y18 -0.00290 0.00106 0.00464
Y19 -0.00322 -0.00337 0.00397
Y20 -0.00038 -0.00139 0.00091
Y21 -0.00043 0.00100 -0.00046
Y22 -0.00290 -0.00411 -0.00658
Y23 0.00132 -0.00174 0.00079
Y24 -0.00054 0.00085 0.00116
Sn1 0.02196 -0.02529 -0.00351
Sn2 -0.00082 -0.00018 -0.00055
Sn3 -0.00079 -0.00025 -0.00049
Sn4 0.02150 -0.02175 0.00268
Sn5 0.00762 0.00609 0.00087
Sn6 -0.00153 0.00023 -0.00018
Sn7 -0.00248 0.00064 -0.00009
Sn8 0.00778 0.00950 -0.00152

Y14 moved by -0.00003 0.00608 -0.01371
Zn1 -0.00173 0.00046 -0.00470
Zn2 -0.00129 -0.00012 -0.00576
Y1 0.00146 -0.00028 0.00054
Y2 0.00023 -0.00211 0.00108
Y3 0.00158 0.00153 0.00010
Y4 -0.00073 -0.00039 -0.00015
Y5 0.00105 0.00151 -0.00056
Y6 0.00533 -0.00183 -0.00556
Y7 0.01059 -0.00141 -0.00209
Y8 0.00412 0.00209 0.00194
Y9 -0.00422 -0.00131 -0.00352
Y10 -0.00246 0.00184 -0.00074
Y11 -0.00856 -0.00172 -0.00342
Y12 -0.00121 -0.00601 -0.00241
Y13 -0.00076 -0.00038 0.00001
Y14 0.00116 -0.04077 0.07015
Y15 -0.00135 0.00053 0.00117
Y16 0.00017 -0.00003 0.00152
Y17 -0.00022 -0.00268 0.00037
Y18 -0.00164 0.01134 -0.02063
Y19 -0.00115 0.01206 -0.01243
Y20 0.00088 -0.00045 -0.00052
Y21 -0.00045 0.00210 -0.00013
Y22 -0.00164 -0.00737 -0.01078
Y23 -0.00014 0.00158 -0.00048
Y24 0.00033 0.00028 -0.00062
Sn1 -0.00601 0.00603 0.00050
Sn2 -0.00134 -0.00062 -0.00065
Sn3 -0.00090 -0.00057 -0.00017
Sn4 -0.00721 0.01034 -0.00116
Sn5 0.00687 0.00468 0.00066
Sn6 0.00025 0.00035 0.00032
Sn7 0.00006 0.00006 -0.00027
Sn8 0.00889 0.01127 -0.00163

Y14 moved by 0.00003 -0.00608 0.01371
Zn1 0.00270 -0.00076 0.00536
Zn2 -0.00164 0.00021 -0.00435
Y1 0.00131 -0.00022 -0.00190
Y2 0.00094 0.00097 0.00315
Y3 -0.00075 0.00021 -0.00004
Y4 0.00176 -0.00199 -0.00033
Y5 -0.00321 -0.00100 0.00093
Y6 -0.00434 0.00131 0.00238
Y7 -0.00783 0.00174 0.00319
Y8 0.00234 -0.00088 0.00382
Y9 0.00150 0.00151 0.00396
Y10 0.00266 -0.00087 -0.00021
Y11 0.00645 0.00111 0.00551
Y12 0.00012 0.00795 0.00071
Y13 -0.00047 0.00018 -0.00030
Y14 -0.00081 0.04122 -0.06493
Y15 -0.00040 0.00053 -0.00032
Y16 -0.00109 -0.00031 0.00035
Y17 0.00069 -0.00080 0.00210
Y18 0.00124 -0.00792 0.01831
Y19 -0.00116 -0.01366 0.01123
Y20 -0.00113 -0.00031 0.00124
Y21 -0.00010 0.00000 0.00076
Y22 0.00122 0.00477 0.00699
Y23 0.00109 -0.00176 0.00165
Y24 -0.00127 -0.00021 0.00146
Sn1 0.00700 -0.00690 -0.00119
Sn2 0.00059 -0.00003 -0.00049
Sn3 0.00004 -0.00032 -0.00079
Sn4 0.00763 -0.00831 0.00158
Sn5 -0.00564 -0.00668 -0.00010
Sn6 -0.00070 0.00031 -0.00046
Sn7 -0.00105 0.00047 -0.00004
Sn8 -0.00769 -0.00955 0.00079

Y15 moved by -0.01370 0.00611 0.00000
Zn1 -0.00057 -0.00038 0.00067
Zn2 -0.00135 -0.00041 -0.00390
Y1 -0.00143 -0.00008 -0.00068
Y2 0.00174 -0.00041 0.00142
Y3 -0.00020 0.00137 0.00117
Y4 -0.00022 -0.00042 -0.00049
Y5 -0.00165 0.00169 0.00102
Y6 -0.00234 -0.00163 0.00557
Y7 -0.00188 -0.00106 0.00337
Y8 0.00313 0.00159 0.00512
Y9 -0.00271 0.00085 -0.00179
Y10 -0.00341 -0.00062 -0.00446
Y11 -0.00196 0.00117 0.00063
Y12 -0.00142 -0.00012 -0.00089
Y13 -0.00015 -0.00002 -0.00026
Y14 0.00069 0.00014 0.00219
Y15 0.05452 -0.04118 0.00099
Y16 -0.00065 -0.00049 0.00113
Y17 -0.00659 -0.00421 0.00098
Y18 0.00004 0.00312 -0.00113
Y19 -0.00216 -0.00007 -0.00080
Y20 -0.00088 -0.00406 0.00110
Y21 -0.01624 0.00700 -0.00050
Y22 0.00013 -0.00234 -0.00186
Y23 -0.00248 -0.00142 -0.00604
Y24 -0.01077 0.01004 0.00060
Sn1 -0.00008 -0.00049 0.00040
Sn2 -0.00161 0.00928 0.00761
Sn3 0.00015 0.00533 0.00477
Sn4 0.00072 0.00096 0.00061
Sn5 0.00126 -0.00064 -0.00039
Sn6 -0.00194 0.00980 -0.00848
Sn7 0.00043 0.00705 -0.00637
Sn8 -0.00014 0.00067 -0.00128

Y15 moved by 0.01370 -0.00611 0.00000
Zn1 0.00166 0.00006 0.00046
Zn2 -0.00157 0.00047 -0.00623
Y1 0.00451 -0.00036 -0.00055
Y2 -0.00046 -0.00075 0.00296
Y3 0.00105 0.00037 -0.00108
Y4 0.00124 -0.00194 0.00003
Y5 -0.00054 -0.00112 -0.00065
Y6 0.00344 0.00110 -0.00884
Y7 0.00460 0.00139 -0.00226
Y8 0.00333 -0.00033 0.00067
Y9 -0.00013 -0.00066 0.00221
Y10 0.00355 0.00160 0.00340
Y11 -0.00012 -0.00172 0.00139
Y12 0.00026 0.00214 -0.00095
Y13 -0.00107 -0.00020 -0.00005
Y14 -0.00041 0.00014 0.00313
Y15 -0.05608 0.04202 -0.00010
Y16 -0.00034 0.00015 0.00072
Y17 0.00706 0.00072 0.00145
Y18 -0.00053 0.00068 -0.00153
Y19 -0.00021 -0.00194 -0.00027
Y20 0.00047 0.00332 -0.00044
Y21 0.01538 -0.00467 0.00107
Y22 -0.00063 -0.00043 -0.00198
Y23 0.00340 0.00128 0.00720
Y24 0.00995 -0.01040 0.00021
Sn1 0.00110 -0.00034 -0.00115
Sn2 0.00094 -0.00985 -0.00864
Sn3 -0.00103 -0.00616 -0.00572
Sn4 -0.00035 0.00114 -0.00013
Sn5 -0.00004 -0.00134 0.00087
Sn6 0.00159 -0.00904 0.00819
Sn7 -0.00146 -0.00646 0.00607
Sn8 0.00142 0.00114 0.00052

Y15 moved by -0.00003 0.00608 -0.01371
Zn1 0.00152 -0.00037 0.00064
Zn2 -0.00251 -0.00041 -0.00742
Y1 0.00031 -0.00009 -0.00175
Y2 0.00126 -0.00041 0.00149
Y3 0.00027 0.00042 -0.00319
Y4 0.00024 0.00051 -0.00485
Y5 -0.00108 0.00169 -0.00036
Y6 0.01009 -0.00168 -0.01150
Y7 0.00625 -0.00103 -0.00252
Y8 0.00254 0.00157 0.00266
Y9 -0.00129 0.00086 -0.00045
Y10 -0.00541 -0.00062 -0.00466
Y11 -0.00060 0.00116 -0.00042
Y12 -0.00060 0.00157 -0.00076
Y13 -0.00021 -0.00002 0.00014
Y14 -0.00061 0.00014 0.00341
Y15 -0.00009 -0.04085 0.08464
Y16 0.00066 -0.00048 0.00422
Y17 0.00418 -0.00212 0.00260
Y18 -0.00034 0.00218 -0.00108
Y19 -0.00134 -0.00174 -0.00067
Y20 0.00532 0.00167 0.00249
Y21 -0.00528 0.00477 0.00120
Y22 -0.00024 -0.00141 -0.00180
Y23 -0.00814 -0.00143 -0.00877
Y24 -0.00465 0.00448 0.00191
Sn1 0.00067 -0.00057 0.00170
Sn2 0.00091 -0.00887 -0.00852
Sn3 -0.00210 -0.00886 -0.00769
Sn4 0.00027 0.00124 0.00171
Sn5 0.00078 -0.00091 0.00075
Sn6 -0.00433 0.02445 -0.02133
Sn7 0.00292 0.02442 -0.02182
Sn8 0.00062 0.00075 0.00002

Y15 moved by 0.00003 -0.00608 0.01371
Zn1 -0.00042 0.00006 0.00047
Zn2 -0.00039 0.00049 -0.00268
Y1 0.00242 -0.00038 0.00053
Y2 -0.00006 -0.00074 0.00284
Y3 0.00056 0.00132 0.00327
Y4 0.00076 -0.00288 0.00439
Y5 -0.00108 -0.00112 0.00075
Y6 -0.00876 0.00105 0.00804
Y7 -0.00367 0.00144 0.00370
Y8 0.00393 -0.00038 0.00310
Y9 -0.00153 -0.00065 0.00083
Y10 0.00545 0.00158 0.00357
Y11 -0.00149 -0.00174 0.00243
Y12 -0.00050 0.00046 -0.00110
Y13 -0.00104 -0.00021 -0.00042
Y14 0.00089 0.00014 0.00191
Y15 -0.00138 0.04199 -0.08386
Y16 -0.00163 0.00015 -0.00235
Y17 -0.00352 -0.00127 -0.00021
Y18 -0.00014 0.00161 -0.00157
Y19 -0.00099 -0.00028 -0.00037
Y20 -0.00569 -0.00254 -0.00176
Y21 0.00490 -0.00278 -0.00054
Y22 -0.00025 -0.00135 -0.00201
Y23 0.00928 0.00129 0.01008
Y24 0.00358 -0.00431 -0.00118
Sn1 0.00034 -0.00025 -0.00244
Sn2 -0.00167 0.00833 0.00737
Sn3 0.00123 0.00786 0.00673
Sn4 0.00013 0.00087 -0.00125
Sn5 0.00043 -0.00108 -0.00025
Sn6 0.00371 -0.02249 0.02015
Sn7 -0.00407 -0.02530 0.02265
Sn8 0.00067 0.00107 -0.00079

Y16 moved by -0.01370 0.00611 0.00000
Zn1 -0.00087 -0.00039 -0.00003
Zn2 -0.00985 0.00050 -0.00075
Y1 0.00017 -0.00136 0.00078
Y2 0.00150 -0.00056 0.00186
Y3 0.00059 0.00175 -0.00148
Y4 0.00060 -0.00057 0.00023
Y5 -0.00441 -0.00114 0.00418
Y6 -0.00006 0.00088 0.00055
Y7 0.00086 0.00153 0.00085
Y8 0.00103 -0.00074 0.00863
Y9 -0.00459 -0.00148 -0.00833
Y10 -0.00135 0.00193 -0.00146
Y11 -0.00464 -0.00154 -0.00091
Y12 -0.00174 0.00129 -0.00186
Y13 -0.00045 -0.00007 -0.00059
Y14 0.00073 0.00026 0.00328
Y15 -0.00102 0.00021 0.00158
Y16 0.06954 -0.04018 -0.00044
Y17 -0.01175 0.01183 0.00199
Y18 0.00006 0.00109 -0.00115
Y19 -0.00228 -0.00090 -0.00170
Y20 -0.01949 0.00883 0.00013
Y21 -0.00222 -0.00689 0.00003
Y22 0.00021 -0.00059 -0.00152
Y23 -0.00048 0.00088 -0.00172
Y24 -0.00928 -0.00529 -0.00068
Sn1 0.00083 -0.00056 -0.00080
Sn2 -0.00132 0.00842 -0.00771
Sn3 -0.00025 0.00575 -0.00680
Sn4 -0.00005 0.00104 -0.00082
Sn5 0.00027 -0.00122 0.00072
Sn6 -0.00206 0.00970 0.00766
Sn7 0.00082 0.00648 0.00612
Sn8 0.00094 0.00110 0.00016

Y16 moved by 0.01370 -0.00611 0.00000
Zn1 0.00195 0.00010 0.00117
Zn2 0.00629 -0.00044 -0.00920
Y1 0.00249 0.00093 -0.00202
Y2 -0.00040 -0.00061 0.00252
Y3 0.00024 -0.00002 0.00158
Y4 0.00040 -0.00180 -0.00070
Y5 0.00232 0.00174 -0.00391
Y6 0.00121 -0.00148 -0.00379
Y7 0.00191 -0.00119 0.00019
Y8 0.00552 0.00194 -0.00289
Y9 0.00182 0.00160 0.00870
Y10 0.00157 -0.00093 0.00052
Y11 0.00261 0.00102 0.00305
Y12 0.00066 0.00074 -0.00001
Y13 -0.00077 -0.00015 0.00027
Y14 -0.00044 0.00000 0.00203
Y15 -0.00071 0.00084 -0.00071
Y16 -0.07047 0.03998 0.00223
Y17 0.01207 -0.01488 0.00039
Y18 -0.00046 0.00268 -0.00152
Y19 -0.00001 -0.00112 0.00063
Y20 0.01959 -0.00993 0.00054
Y21 0.00185 0.00889 0.00053
Y22 -0.00062 -0.00215 -0.00228
Y23 0.00143 -0.00109 0.00286
Y24 0.00838 0.00551 0.00151
Sn1 0.00018 -0.00025 0.00005
Sn2 0.00051 -0.00917 0.00666
Sn3 -0.00056 -0.00666 0.00581
Sn4 0.00039 0.00107 0.00127
Sn5 0.00092 -0.00076 -0.00023
Sn6 0.00156 -0.00914 -0.00789
Sn7 -0.00177 -0.00599 -0.00641
Sn8 0.00034 0.00072 -0.00096

Y16 moved by -0.00003 0.00608 -0.01371
Zn1 -0.00026 -0.00041 0.00079
Zn2 0.00042 0.00052 -0.00801
Y1 0.00026 -0.00136 -0.00323
Y2 0.00087 -0.00055 0.00201
Y3 0.00063 0.00305 -0.00580
Y4 0.00065 -0.00188 -0.00409
Y5 0.00452 -0.00118 -0.00483
Y6 0.00105 0.00091 -0.00226
Y7 0.00104 0.00153 -0.00037
Y8 0.01230 -0.00071 -0.00450
Y9 -0.00923 -0.00146 -0.00726
Y10 0.00003 0.00194 -0.00151
Y11 -0.00632 -0.00153 -0.00346
Y12 -0.00021 0.00161 -0.00094
Y13 -0.00074 -0.00007 0.00002
Y14 0.00084 0.00027 0.00324
Y15 -0.00066 0.00022 0.00371
Y16 -0.00181 -0.04016 0.08330
Y17 -0.00472 -0.00061 0.00351
Y18 -0.00070 0.00227 -0.00132
Y19 -0.00075 -0.00124 -0.00077
Y20 -0.00539 -0.00056 0.00314
Y21 0.00465 0.00535 0.00147
Y22 -0.00056 -0.00176 -0.00172
Y23 0.00045 0.00087 -0.00034
Y24 0.00494 0.00418 0.00238
Sn1 0.00027 -0.00059 0.00006
Sn2 -0.00387 0.02151 -0.02061
Sn3 0.00247 0.02339 -0.02233
Sn4 0.00015 0.00072 0.00090
Sn5 0.00050 -0.00091 0.00243
Sn6 0.00067 -0.00731 -0.00733
Sn7 -0.00186 -0.00719 -0.00730
Sn8 0.00037 0.00112 0.00103

Y16 moved by 0.00003 -0.00608 0.01371
Zn1 0.00133 0.00009 0.00033
Zn2 -0.00336 -0.00042 -0.00212
Y1 0.00243 0.00087 0.00199
Y2 0.00032 -0.00060 0.00233
Y3 0.00021 -0.00131 0.00587
Y4 0.00035 -0.00049 0.00363
Y5 -0.00649 0.00169 0.00506
Y6 0.00007 -0.00143 -0.00097
Y7 0.00174 -0.00119 0.00139
Y8 -0.00600 0.00198 0.01044
Y9 0.00623 0.00158 0.00753
Y10 0.00021 -0.00089 0.00057
Y11 0.00443 0.00102 0.00563
Y12 -0.00087 0.00044 -0.00094
Y13 -0.00046 -0.00016 -0.00031
Y14 -0.00055 0.00001 0.00207
Y15 -0.00107 0.00084 -0.00287
Y16 0.00060 0.03967 -0.08134
Y17 0.00533 -0.00296 -0.00104
Y18 0.00028 0.00150 -0.00133
Y19 -0.00153 -0.00078 -0.00028
Y20 0.00492 -0.00011 -0.00251
Y21 -0.00501 -0.00319 -0.00097
Y22 0.00011 -0.00100 -0.00211
Y23 0.00048 -0.00108 0.00149
Y24 -0.00610 -0.00418 -0.00152
Sn1 0.00073 -0.00023 -0.00081
Sn2 0.00327 -0.02350 0.02052
Sn3 -0.00319 -0.02285 0.02025
Sn4 0.00019 0.00139 -0.00044
Sn5 0.00073 -0.00106 -0.00193
Sn6 -0.00111 0.00780 0.00718
Sn7 0.00087 0.00784 0.00701
Sn8 0.00086 0.00070 -0.00181

Y17 moved by 0.00000 -0.01500 0.00000
Zn1 0.00000 -0.00014 0.00170
Zn2 -0.01453 -0.04292 0.00587
Y1 0.00147 -0.00073 -0.00014
Y2 0.01248 -0.00706 0.00828
Y3 0.00073 0.00076 0.00120
Y4 0.00048 -0.00142 -0.00024
Y5 -0.00046 0.00031 -0.00054
Y6 0.00011 -0.00094 -0.00164
Y7 -0.00142 -0.00183 -0.00238
Y8 0.00160 -0.00028 0.00256
Y9 -0.00082 -0.00034 -0.00060
Y10 -0.00068 -0.00232 0.00249
Y11 -0.00099 -0.00056 0.00129
Y12 -0.00208 0.00135 -0.00062
Y13 -0.00064 0.00003 0.00045
Y14 0.00015 -0.00002 0.00155
Y15 -0.00541 -0.00361 -0.00182
Y16 0.01126 -0.00691 -0.00078
Y17 0.00743 0.08245 -0.01267
Y18 0.00044 0.00193 -0.00065
Y19 -0.00128 -0.00249 -0.00048
Y20 0.00102 -0.00140 0.00031
Y21 -0.00411 -0.00339 0.00213
Y22 -0.00468 -0.00217 -0.00365
Y23 0.00003 -0.00053 0.00031
Y24 -0.00067 0.00137 -0.00010
Sn1 0.00064 -0.00095 -0.00050
Sn2 -0.00182 -0.00226 -0.00163
Sn3 0.00145 -0.00405 -0.00116
Sn4 0.00046 0.00150 0.00006
Sn5 0.00080 -0.00076 0.00091
Sn6 -0.00112 -0.00176 0.00060
Sn7 -0.00042 -0.00165 0.00010
Sn8 0.00059 0.00079 -0.00024

Y17 moved by 0.00000 0.01500 0.00000
Zn1 0.00112 -0.00009 -0.00058
Zn2 0.01092 0.04089 -0.01557
Y1 0.00120 0.00023 -0.00115
Y2 -0.01136 0.00574 -0.00392
Y3 0.00009 0.00097 -0.00117
Y4 0.00054 -0.00094 -0.00021
Y5 -0.00170 0.00024 0.00092
Y6 0.00101 0.00039 -0.00157
Y7 0.00423 0.00216 0.00343
Y8 0.00495 0.00146 0.00337
Y9 -0.00196 0.00047 0.00096
Y10 0.00091 0.00336 -0.00355
Y11 -0.00110 0.00001 0.00075
Y12 0.00102 0.00063 -0.00129
Y13 -0.00056 -0.00025 -0.00075
Y14 0.00016 0.00029 0.00374
Y15 0.00366 0.00462 0.00274
Y16 -0.01201 0.00651 0.00266
Y17 -0.00666 -0.08377 0.01458
Y18 -0.00088 0.00187 -0.00202
Y19 -0.00105 0.00040 -0.00054
Y20 -0.00132 0.00065 0.00038
Y21 0.00372 0.00593 -0.00153
Y22 0.00424 -0.00062 -0.00016
Y23 0.00091 0.00034 0.00079
Y24 -0.00033 -0.00130 0.00093
Sn1 0.00037 0.00012 -0.00024
Sn2 0.00110 0.00160 0.00054
Sn3 -0.00235 0.00313 0.00021
Sn4 -0.00011 0.00059 0.00042
Sn5 0.00042 -0.00122 -0.00043
Sn6 0.00071 0.00243 -0.00079
Sn7 -0.00058 0.00213 -0.00039
Sn8 0.00069 0.00103 -0.00053

Y17 moved by -0.01370 0.00611 0.00000
Zn1 0.00285 -0.00210 -0.00147
Zn2 0.00135 0.00481 -0.00643
Y1 0.00205 -0.00048 -0.00029
Y2 -0.01712 0.01160 -0.00824
Y3 -0.00031 0.00080 0.00029
Y4 0.00028 -0.00073 -0.00087
Y5 -0.00176 0.00009 0.00111
Y6 0.00039 0.00014 -0.00143
Y7 0.00315 -0.00247 0.00038
Y8 0.00344 0.00183 0.00243
Y9 -0.00069 0.00087 0.00050
Y10 0.00041 -0.00138 0.00014
Y11 -0.00203 -0.00003 0.00079
Y12 -0.00676 -0.00070 0.00518
Y13 -0.00050 -0.00013 -0.00034
Y14 0.00020 0.00053 0.00278
Y15 -0.01027 -0.00779 0.00076
Y16 -0.01209 0.01346 0.00155
Y17 0.05217 -0.02907 0.00971
Y18 -0.00103 0.00096 -0.00134
Y19 -0.00153 -0.00111 0.00033
Y20 0.00354 -0.00125 -0.00009
Y21 0.00110 0.00656 -0.00013
Y22 -0.00441 -0.00202 -0.00599
Y23 0.00043 0.00028 0.00078
Y24 -0.00070 -0.00022 0.00011
Sn1 0.00015 0.00015 -0.00057
Sn2 -0.00009 0.00010 -0.00054
Sn3 -0.00745 0.00286 0.00620
Sn4 0.00035 0.00112 0.00080
Sn5 0.00096 -0.00088 -0.00054
Sn6 -0.00049 0.00089 0.00034
Sn7 -0.00609 0.00258 -0.00602
Sn8 0.00051 0.00070 0.00010

Y17 moved by 0.01370 -0.00611 0.00000
Zn1 -0.00177 0.00184 0.00259
Zn2 -0.00434 -0.00461 -0.00375
Y1 0.00070 0.00002 -0.00098
Y2 0.01801 -0.01259 0.01236
Y3 0.00115 0.00094 -0.00024
Y4 0.00073 -0.00165 0.00042
Y5 -0.00036 0.00045 -0.00074
Y6 0.00077 -0.00071 -0.00181
Y7 -0.00044 0.00281 0.00063
Y8 0.00303 -0.00071 0.00340
Y9 -0.00214 -0.00075 -0.00013
Y10 -0.00026 0.00241 -0.00112
Y11 -0.00004 -0.00055 0.00125
Y12 0.00558 0.00271 -0.00691
Y13 -0.00070 -0.00010 0.00003
Y14 0.00011 -0.00026 0.00251
Y15 0.00866 0.00899 0.00008
Y16 0.01133 -0.01414 0.00034
Y17 -0.05230 0.02577 -0.00699
Y18 0.00059 0.00281 -0.00128
Y19 -0.00074 -0.00094 -0.00140
Y20 -0.00378 0.00049 0.00079
Y21 -0.00162 -0.00438 0.00074
Y22 0.00389 -0.00079 0.00204
Y23 0.00052 -0.00045 0.00035
Y24 -0.00029 0.00031 0.00071
Sn1 0.00086 -0.00096 -0.00016
Sn2 -0.00066 -0.00079 -0.00057
Sn3 0.00695 -0.00381 -0.00750
Sn4 0.00003 0.00100 -0.00034
Sn5 0.00028 -0.00108 0.00104
Sn6 0.00005 -0.00027 -0.00050
Sn7 0.00543 -0.00212 0.00604
Sn8 0.00078 0.00110 -0.00089

Y17 moved by -0.00003 0.00608 -0.01371
Zn1 -0.00029 0.00148 0.00053
Zn2 0.00659 0.02597 -0.01091
Y1 0.00162 0.00088 -0.00106
Y2 -0.00875 0.00546 -0.00383
Y3 0.00125 0.00075 -0.00098
Y4 -0.00021 -0.00090 -0.00025
Y5 -0.00142 0.00035 -0.00002
Y6 0.00126 -0.00005 -0.00199
Y7 0.00081 -0.00372 -0.00418
Y8 0.00531 -0.00144 0.00437
Y9 -0.00211 0.00010 0.00080
Y10 0.00018 0.00650 -0.00692
Y11 -0.00086 -0.00116 0.00050
Y12 0.00616 0.00336 -0.00886
Y13 -0.00094 -0.00021 -0.00080
Y14 0.00070 0.00069 0.00244
Y15 0.00039 0.00155 0.00250
Y16 -0.00498 0.00144 0.00339
Y17 0.00042 -0.04757 0.05268
Y18 -0.00111 0.00202 -0.00119
Y19 -0.00090 0.00042 -0.00006
Y20 -0.00123 0.00037 -0.00009
Y21 0.00166 0.00129 -0.00105
Y22 -0.00447 -0.00228 -0.00846
Y23 -0.00001 0.00037 -0.00008
Y24 -0.00063 -0.00058 0.00071
Sn1 0.00019 0.00010 -0.00095
Sn2 -0.00025 -0.00004 -0.00036
Sn3 0.00487 -0.00053 -0.00620
Sn4 -0.00002 0.00125 -0.00111
Sn5 0.00086 -0.00148 -0.00223
Sn6 0.00104 0.00178 -0.00056
Sn7 -0.00618 0.00307 -0.00483
Sn8 0.00106 0.00076 -0.00097

Y17 moved by 0.00003 -0.00608 0.01371
Zn1 0.00138 -0.00177 0.00062
Zn2 -0.00972 -0.02655 0.00058
Y1 0.00104 -0.00137 -0.00022
Y2 0.00976 -0.00658 0.00821
Y3 -0.00041 0.00098 0.00103
Y4 0.00125 -0.00146 -0.00020
Y5 -0.00073 0.00023 0.00040
Y6 -0.00010 -0.00051 -0.00124
Y7 0.00192 0.00414 0.00522
Y8 0.00120 0.00254 0.00160
Y9 -0.00071 0.00003 -0.00046
Y10 0.00011 -0.00514 0.00547
Y11 -0.00122 0.00059 0.00152
Y12 -0.00749 -0.00136 0.00720
Y13 -0.00028 -0.00001 0.00051
Y14 -0.00041 -0.00041 0.00286
Y15 -0.00224 -0.00055 -0.00162
Y16 0.00392 -0.00169 -0.00151
Y17 0.00030 0.04469 -0.05002
Y18 0.00066 0.00174 -0.00145
Y19 -0.00141 -0.00245 -0.00099
Y20 0.00096 -0.00114 0.00076
Y21 -0.00213 0.00082 0.00164
Y22 0.00387 -0.00054 0.00452
Y23 0.00096 -0.00056 0.00120
Y24 -0.00034 0.00067 0.00014
Sn1 0.00083 -0.00092 0.00022
Sn2 -0.00049 -0.00063 -0.00074
Sn3 -0.00552 -0.00040 0.00510
Sn4 0.00041 0.00085 0.00159
Sn5 0.00037 -0.00051 0.00274
Sn6 -0.00149 -0.00113 0.00041
Sn7 0.00552 -0.00262 0.00474
Sn8 0.00021 0.00105 0.00020

Y18 moved by 0.00000 -0.01500 0.00000
Zn1 0.00088 -0.00077 0.00212
Zn2 -0.00160 0.00072 -0.00423
Y1 0.00660 -0.00704 -0.01247
Y2 0.00129 -0.02530 0.01352
Y3 0.00222 0.00089 -0.00033
Y4 -0.00059 -0.00142 -0.00029
Y5 0.00213 0.00094 0.00108
Y6 0.00290 -0.00263 -0.00109
Y7 0.00186 -0.00128 0.00127
Y8 0.00405 0.00075 0.00202
Y9 -0.00453 -0.00233 0.00166
Y10 -0.00281 -0.00041 0.00028
Y11 -0.00149 -0.00174 0.00174
Y12 -0.00021 0.00220 -0.00151
Y13 -0.00201 -0.00884 -0.00886
Y14 -0.00083 -0.00430 0.01115
Y15 0.00032 0.00022 0.00059
Y16 -0.00135 -0.00017 0.00136
Y17 -0.00077 -0.00172 0.00138
Y18 -0.00532 0.07116 -0.01018
Y19 -0.00182 -0.00268 -0.00199
Y20 0.00203 -0.00042 -0.00054
Y21 0.00074 0.00027 0.00158
Y22 0.00050 -0.00642 0.00256
Y23 -0.00064 0.00012 0.00004
Y24 -0.00140 -0.00164 0.00185
Sn1 0.00177 -0.00294 0.00051
Sn2 -0.00072 -0.00037 -0.00037
Sn3 0.00052 -0.00007 -0.00074
Sn4 0.00171 -0.00071 -0.00097
Sn5 -0.00079 -0.00376 0.00196
Sn6 -0.00103 0.00084 -0.00033
Sn7 -0.00084 0.00013 -0.00024
Sn8 -0.00076 -0.00130 -0.00255

Y18 moved by 0.00000 0.01500 0.00000
Zn1 0.00020 0.00045 -0.00103
Zn2 -0.00135 -0.00061 -0.00596
Y1 -0.00390 0.00641 0.01132
Y2 -0.00009 0.02378 -0.00884
Y3 -0.00144 0.00086 0.00040
Y4 0.00165 -0.00095 -0.00018
Y5 -0.00438 -0.00046 -0.00073
Y6 -0.00189 0.00211 -0.00214
Y7 0.00085 0.00166 -0.00022
Y8 0.00240 0.00046 0.00378
Y9 0.00179 0.00254 -0.00132
Y10 0.00312 0.00133 -0.00130
Y11 -0.00059 0.00119 0.00028
Y12 -0.00088 -0.00013 -0.00036
Y13 0.00082 0.00842 0.00832
Y14 0.00118 0.00451 -0.00601
Y15 -0.00207 0.00084 0.00026
Y16 0.00040 -0.00017 0.00051
Y17 0.00123 -0.00178 0.00104
Y18 0.00494 -0.06722 0.00751
Y19 -0.00049 0.00068 0.00100
Y20 -0.00226 -0.00036 0.00122
Y21 -0.00126 0.00178 -0.00099
Y22 -0.00095 0.00432 -0.00636
Y23 0.00157 -0.00031 0.00109
Y24 0.00046 0.00173 -0.00105
Sn1 -0.00081 0.00212 -0.00129
Sn2 -0.00003 -0.00028 -0.00076
Sn3 -0.00139 -0.00083 -0.00024
Sn4 -0.00140 0.00286 0.00154
Sn5 0.00204 0.00177 -0.00150
Sn6 0.00058 -0.00020 0.00018
Sn7 -0.00015 0.00039 -0.00004
Sn8 0.00209 0.00310 0.00187

Y18 moved by -0.01370 0.00611 0.00000
Zn1 0.00051 0.00011 0.00012
Zn2 -0.00078 0.00072 -0.00473
Y1 -0.00358 0.00560 0.00932
Y2 -0.00099 0.00863 -0.00195
Y3 -0.00006 0.00077 -0.00019
Y4 0.00095 -0.00111 0.00036
Y5 -0.00155 -0.00051 0.00094
Y6 -0.00696 0.00820 -0.00266
Y7 0.00021 0.00080 0.00065
Y8 0.00264 -0.00013 0.00359
Y9 -0.00790 -0.00676 0.00239
Y10 0.00234 0.00070 -0.00223
Y11 -0.00135 0.00043 -0.00002
Y12 -0.00070 0.00034 -0.00088
Y13 0.00208 0.00277 0.00427
Y14 0.00322 0.00194 -0.00224
Y15 -0.00101 0.00076 0.00031
Y16 0.00021 0.00001 0.00034
Y17 0.00011 -0.00114 0.00054
Y18 0.04410 -0.03110 -0.00425
Y19 -0.00145 -0.00035 0.00060
Y20 -0.00174 -0.00121 0.00148
Y21 -0.00653 0.00541 -0.00607
Y22 -0.00343 0.00018 -0.00327
Y23 0.00075 0.00023 0.00056
Y24 -0.00342 -0.00070 0.00305
Sn1 0.00009 0.00113 -0.00150
Sn2 -0.00079 -0.00056 -0.00131
Sn3 -0.00234 -0.00112 -0.00041
Sn4 -0.00633 0.00489 0.00789
Sn5 0.00076 -0.00036 0.00050
Sn6 -0.00061 0.00072 -0.00011
Sn7 -0.00111 0.00050 0.00031
Sn8 -0.00536 0.00021 -0.00541

Y18 moved by 0.01370 -0.00611 0.00000
Zn1 0.00056 -0.00043 0.00100
Zn2 -0.00214 -0.00063 -0.00542
Y1 0.00634 -0.00609 -0.01043
Y2 0.00212 -0.00977 0.00631
Y3 0.00089 0.00097 0.00027
Y4 0.00008 -0.00125 -0.00084
Y5 -0.00067 0.00105 -0.00057
Y6 0.00761 -0.00842 -0.00065
Y7 0.00253 -0.00046 0.00038
Y8 0.00380 0.00137 0.00217
Y9 0.00516 0.00703 -0.00202
Y10 -0.00196 0.00013 0.00126
Y11 -0.00072 -0.00099 0.00201
Y12 -0.00036 0.00172 -0.00096
Y13 -0.00333 -0.00291 -0.00451
Y14 -0.00290 -0.00169 0.00763
Y15 -0.00070 0.00029 0.00055
Y16 -0.00117 -0.00033 0.00152
Y17 0.00038 -0.00233 0.00191
Y18 -0.04443 0.03463 0.00160
Y19 -0.00087 -0.00167 -0.00160
Y20 0.00147 0.00043 -0.00083
Y21 0.00620 -0.00337 0.00689
Y22 0.00297 -0.00286 -0.00057
Y23 0.00019 -0.00036 0.00057
Y24 0.00238 0.00073 -0.00211
Sn1 0.00089 -0.00195 0.00075
Sn2 0.00002 -0.00011 0.00019
Sn3 0.00148 0.00023 -0.00058
Sn4 0.00689 -0.00282 -0.00772
Sn5 0.00048 -0.00166 0.00001
Sn6 0.00014 -0.00008 -0.00006
Sn7 0.00013 0.00004 -0.00059
Sn8 0.00651 0.00156 0.00442

Y18 moved by -0.00003 0.00608 -0.01371
Zn1 0.00018 0.00122 -0.00150
Zn2 0.00015 0.00208 -0.00333
Y1 0.00696 -0.00967 -0.01091
Y2 0.00073 0.02283 -0.00984
Y3 -0.00161 0.00070 -0.00017
Y4 0.00225 -0.00112 -0.00031
Y5 -0.00266 -0.00095 0.00013
Y6 -0.00241 0.00382 -0.00198
Y7 0.00073 0.00050 -0.00071
Y8 0.00300 0.00065 0.00265
Y9 0.00119 0.00385 0.00110
Y10 0.00191 -0.00062 -0.00116
Y11 -0.00003 0.00014 0.00009
Y12 -0.00034 0.00080 -0.00031
Y13 -0.00036 -0.00743 -0.00188
Y14 -0.00022 0.01395 -0.01521
Y15 -0.00123 0.00049 0.00053
Y16 0.00016 0.00002 0.00085
Y17 0.00089 -0.00109 0.00157
Y18 -0.00460 -0.03420 0.06977
Y19 -0.00107 0.00046 0.00417
Y20 -0.00179 0.00138 0.00012
Y21 -0.00529 0.00290 -0.00733
Y22 -0.00007 -0.00318 -0.00561
Y23 0.00087 -0.00022 0.00042
Y24 0.00073 0.00144 -0.00337
Sn1 -0.00108 0.00099 -0.00150
Sn2 -0.00070 0.00001 -0.00104
Sn3 -0.00044 -0.00033 0.00001
Sn4 0.00799 0.00000 -0.00776
Sn5 0.00211 0.00062 -0.00078
Sn6 -0.00005 0.00027 0.00030
Sn7 -0.00012 -0.00027 -0.00092
Sn8 -0.00576 -0.00004 -0.00610

Y18 moved by 0.00003 -0.00608 0.01371
Zn1 0.00092 -0.00149 0.00260
Zn2 -0.00316 -0.00204 -0.00685
Y1 -0.00422 0.00933 0.00962
Y2 0.00046 -0.02449 0.01441
Y3 0.00242 0.00103 0.00022
Y4 -0.00119 -0.00126 -0.00017
Y5 0.00049 0.00150 0.00026
Y6 0.00348 -0.00435 -0.00120
Y7 0.00200 -0.00015 0.00175
Y8 0.00347 0.00058 0.00313
Y9 -0.00396 -0.00366 -0.00065
Y10 -0.00169 0.00164 0.00015
Y11 -0.00206 -0.00071 0.00192
Y12 -0.00074 0.00129 -0.00156
Y13 -0.00082 0.00725 0.00172
Y14 0.00047 -0.01350 0.02010
Y15 -0.00052 0.00056 0.00032
Y16 -0.00110 -0.00037 0.00101
Y17 -0.00042 -0.00233 0.00089
Y18 0.00416 0.03809 -0.07216
Y19 -0.00122 -0.00251 -0.00525
Y20 0.00155 -0.00215 0.00053
Y21 0.00498 -0.00089 0.00813
Y22 -0.00037 0.00058 0.00181
Y23 0.00003 0.00004 0.00071
Y24 -0.00182 -0.00144 0.00440
Sn1 0.00207 -0.00179 0.00075
Sn2 -0.00007 -0.00066 -0.00008
Sn3 -0.00043 -0.00056 -0.00100
Sn4 -0.00731 0.00205 0.00796
Sn5 -0.00088 -0.00258 0.00129
Sn6 -0.00041 0.00039 -0.00047
Sn7 -0.00088 0.00080 0.00064
Sn8 0.00676 0.00180 0.00507

Y20 moved by 0.00000 -0.01500 0.00000
Zn1 0.00078 0.00141 0.00052
Zn2 0.00045 -0.00083 -0.00558
Y1 0.01125 -0.02223 -0.00064
Y2 -0.01201 -0.00831 0.00846
Y3 0.00039 0.00084 -0.00106
Y4 -0.00001 -0.00121 0.00129
Y5 -0.00072 -0.00202 0.00218
Y6 0.00153 0.00014 0.00171
Y7 0.00049 0.00001 0.00162
Y8 0.00357 -0.00062 0.00362
Y9 -0.00038 -0.00098 -0.00035
Y10 -0.00034 0.00047 -0.00136
Y11 0.00130 -0.00258 -0.00314
Y12 -0.00091 0.00091 -0.00070
Y13 0.00026 -0.00056 0.00081
Y14 0.00115 -0.00009 0.00247
Y15 -0.00861 -0.00759 -0.00080
Y16 0.00757 -0.00505 -0.00146
Y17 -0.00115 -0.00275 0.00159
Y18 -0.00113 0.00186 0.00059
Y19 -0.00133 -0.00177 -0.00234
Y20 -0.00773 0.06373 -0.00335
Y21 -0.00058 0.00236 0.00039
Y22 0.00131 -0.00305 -0.00275
Y23 0.00118 -0.00023 -0.00266
Y24 0.00422 -0.00445 0.00253
Sn1 0.00052 0.00014 0.00081
Sn2 -0.00157 -0.00168 0.00062
Sn3 0.00047 -0.00320 0.00050
Sn4 0.00040 0.00109 0.00034
Sn5 0.00046 -0.00124 -0.00008
Sn6 -0.00196 -0.00141 -0.00109
Sn7 0.00062 -0.00245 -0.00141
Sn8 0.00052 0.00135 -0.00126

Y20 moved by 0.00000 0.01500 0.00000
Zn1 0.00028 -0.00167 0.00058
Zn2 -0.00341 0.00091 -0.00457
Y1 -0.00832 0.02144 -0.00066
Y2 0.01335 0.00705 -0.00410
Y3 0.00044 0.00090 0.00119
Y4 0.00102 -0.00115 -0.00181
Y5 -0.00144 0.00261 -0.00191
Y6 -0.00045 -0.00077 -0.00503
Y7 0.00225 0.00034 -0.00059
Y8 0.00294 0.00188 0.00216
Y9 -0.00242 0.00115 0.00075
Y10 0.00054 0.00054 0.00040
Y11 -0.00345 0.00203 0.00528
Y12 -0.00021 0.00109 -0.00117
Y13 -0.00150 0.00035 -0.00109
Y14 -0.00085 0.00035 0.00282
Y15 0.00662 0.00847 0.00168
Y16 -0.00863 0.00466 0.00338
Y17 0.00168 -0.00070 0.00084
Y18 0.00068 0.00191 -0.00325
Y19 -0.00100 -0.00032 0.00122
Y20 0.00747 -0.06446 0.00413
Y21 0.00005 -0.00027 0.00020
Y22 -0.00177 0.00033 -0.00108
Y23 -0.00028 -0.00001 0.00388
Y24 -0.00507 0.00521 -0.00166
Sn1 0.00049 -0.00096 -0.00156
Sn2 0.00091 0.00104 -0.00180
Sn3 -0.00137 0.00232 -0.00152
Sn4 -0.00003 0.00102 0.00011
Sn5 0.00076 -0.00075 0.00058
Sn6 0.00160 0.00205 0.00097
Sn7 -0.00165 0.00298 0.00116
Sn8 0.00075 0.00046 0.00047

Y20 moved by -0.01370 0.00611 0.00000
Zn1 -0.00119 0.00113 0.00041
Zn2 -0.00335 0.00173 -0.00460
Y1 -0.00900 0.02324 0.00010
Y2 -0.00860 -0.00821 0.00765
Y3 0.00043 0.00060 0.00172
Y4 0.00015 -0.00110 -0.00243
Y5 -0.00157 0.00408 -0.00254
Y6 0.00061 -0.00124 -0.00322
Y7 0.00072 -0.00066 -0.00027
Y8 0.00207 0.00165 0.00208
Y9 -0.00247 0.00042 0.00119
Y10 -0.00015 0.00050 -0.00012
Y11 -0.00085 0.00344 0.00351
Y12 -0.00524 0.00028 -0.00313
Y13 -0.00094 0.00000 -0.00016
Y14 -0.00010 -0.00001 0.00362
Y15 -0.00322 -0.00704 0.00164
Y16 -0.01818 0.01391 0.00214
Y17 0.00493 -0.00026 0.00044
Y18 -0.00060 0.00385 -0.00290
Y19 -0.00093 -0.00187 -0.00040
Y20 0.06896 -0.03343 -0.00564
Y21 -0.00042 0.00067 0.00005
Y22 -0.00402 0.00014 -0.00072
Y23 0.00003 -0.00113 0.00207
Y24 -0.00353 -0.00213 0.00027
Sn1 0.00120 -0.00050 -0.00079
Sn2 -0.00734 -0.00161 0.00673
Sn3 -0.00159 0.00119 -0.00186
Sn4 -0.00016 0.00131 -0.00053
Sn5 -0.00032 -0.00142 0.00065
Sn6 -0.00482 -0.00050 -0.00575
Sn7 -0.00132 0.00200 0.00149
Sn8 0.00082 0.00094 -0.00070

Y20 moved by 0.01370 -0.00611 0.00000
Zn1 0.00230 -0.00144 0.00070
Zn2 0.00041 -0.00162 -0.00555
Y1 0.01184 -0.02419 -0.00142
Y2 0.00977 0.00718 -0.00323
Y3 0.00040 0.00112 -0.00162
Y4 0.00083 -0.00126 0.00195
Y5 -0.00054 -0.00350 0.00285
Y6 0.00052 0.00069 -0.00002
Y7 0.00200 0.00104 0.00133
Y8 0.00442 -0.00044 0.00371
Y9 -0.00035 -0.00026 -0.00079
Y10 0.00035 0.00052 -0.00090
Y11 -0.00118 -0.00400 -0.00146
Y12 0.00432 0.00172 0.00140
Y13 -0.00027 -0.00022 -0.00013
Y14 0.00041 0.00027 0.00168
Y15 0.00161 0.00814 -0.00078
Y16 0.01679 -0.01407 -0.00025
Y17 -0.00450 -0.00323 0.00201
Y18 0.00012 -0.00009 0.00027
Y19 -0.00137 -0.00015 -0.00067
Y20 -0.06891 0.03266 0.00632
Y21 -0.00011 0.00142 0.00053
Y22 0.00377 -0.00294 -0.00325
Y23 0.00088 0.00097 -0.00092
Y24 0.00261 0.00239 0.00058
Sn1 -0.00021 -0.00030 0.00003
Sn2 0.00634 0.00089 -0.00757
Sn3 0.00074 -0.00207 0.00088
Sn4 0.00055 0.00081 0.00098
Sn5 0.00155 -0.00055 -0.00016
Sn6 0.00412 0.00110 0.00533
Sn7 0.00034 -0.00145 -0.00177
Sn8 0.00044 0.00088 -0.00008

Y20 moved by -0.00003 0.00608 -0.01371
Zn1 -0.00065 0.00034 -0.00080
Zn2 -0.00236 -0.00013 -0.00511
Y1 -0.00271 0.01044 -0.00073
Y2 0.01181 0.00665 -0.00330
Y3 0.00089 0.00097 0.00046
Y4 0.00035 -0.00114 -0.00101
Y5 -0.00161 0.00816 -0.00709
Y6 0.00144 -0.00154 -0.00287
Y7 0.00208 -0.00081 -0.00049
Y8 0.00375 0.00132 0.00173
Y9 -0.00236 0.00074 -0.00001
Y10 0.00000 0.00080 -0.00031
Y11 -0.00022 -0.00686 -0.00455
Y12 -0.00392 0.00322 -0.00466
Y13 -0.00120 0.00016 -0.00064
Y14 -0.00091 0.00002 0.00176
Y15 0.00271 0.00313 0.00275
Y16 -0.00440 0.00082 0.00430
Y17 0.00037 -0.00135 0.00063
Y18 0.00093 0.00109 -0.00267
Y19 -0.00229 -0.00076 -0.00076
Y20 -0.00441 -0.02997 0.04460
Y21 -0.00063 0.00098 0.00035
Y22 0.00237 -0.00204 -0.00491
Y23 -0.00055 -0.00040 0.00291
Y24 -0.00165 0.00013 -0.00240
Sn1 0.00058 -0.00117 -0.00217
Sn2 0.00715 0.00345 -0.00727
Sn3 -0.00154 0.00156 -0.00079
Sn4 -0.00056 0.00095 -0.00043
Sn5 0.00135 -0.00082 -0.00030
Sn6 -0.00445 -0.00040 -0.00509
Sn7 -0.00003 0.00110 0.00000
Sn8 0.00068 0.00135 -0.00112

Y20 moved by 0.00003 -0.00608 0.01371
Zn1 0.00171 -0.00064 0.00193
Zn2 -0.00058 0.00021 -0.00501
Y1 0.00540 -0.01091 -0.00064
Y2 -0.01044 -0.00777 0.00770
Y3 -0.00006 0.00077 -0.00036
Y4 0.00066 -0.00122 0.00054
Y5 -0.00061 -0.00728 0.00698
Y6 -0.00032 0.00096 -0.00040
Y7 0.00063 0.00117 0.00152
Y8 0.00271 -0.00011 0.00404
Y9 -0.00047 -0.00058 0.00042
Y10 0.00021 0.00025 -0.00065
Y11 -0.00183 0.00640 0.00660
Y12 0.00302 -0.00121 0.00293
Y13 -0.00002 -0.00037 0.00039
Y14 0.00121 0.00025 0.00354
Y15 -0.00440 -0.00201 -0.00193
Y16 0.00353 -0.00118 -0.00243
Y17 0.00012 -0.00212 0.00180
Y18 -0.00139 0.00266 0.00001
Y19 -0.00001 -0.00128 -0.00027
Y20 0.00417 0.02886 -0.04374
Y21 0.00014 0.00112 0.00024
Y22 -0.00270 -0.00071 0.00100
Y23 0.00148 0.00007 -0.00164
Y24 0.00071 0.00006 0.00323
Sn1 0.00041 0.00035 0.00143
Sn2 -0.00820 -0.00414 0.00635
Sn3 0.00069 -0.00245 -0.00019
Sn4 0.00093 0.00114 0.00089
Sn5 -0.00013 -0.00116 0.00082
Sn6 0.00382 0.00100 0.00482
Sn7 -0.00096 -0.00059 -0.00026
Sn8 0.00058 0.00044 0.00034

Y23 moved by -0.01370 0.00611 0.00000
Zn1 -0.00095 0.00018 0.00136
Zn2 -0.00347 0.00010 -0.00409
Y1 -0.00361 0.00181 0.00158
Y2 0.00028 -0.00011 0.00230
Y3 -0.00441 0.00774 0.00641
Y4 0.00051 -0.00350 0.00172
Y5 0.00024 -0.00035 -0.00070
Y6 0.00025 0.00028 -0.00100
Y7 -0.00289 -0.00044 0.00100
Y8 0.00043 0.00068 0.00274
Y9 -0.00120 0.00052 -0.00044
Y10 -0.00040 0.00042 -0.00025
Y11 -0.00076 -0.00255 0.00245
Y12 -0.00316 0.00048 -0.00008
Y13 -0.00539 -0.00143 -0.00460
Y14 -0.00069 0.00180 0.00203
Y15 -0.00381 -0.00087 -0.00833
Y16 -0.00142 0.00083 0.00090
Y17 -0.00007 -0.00197 0.00043
Y18 -0.00055 0.00078 -0.00132
Y19 -0.00831 0.00178 0.00270
Y20 0.00025 0.00032 -0.00025
Y21 -0.00042 0.00164 -0.00024
Y22 -0.00023 -0.00045 -0.00192
Y23 0.06368 -0.02798 0.01542
Y24 -0.00106 -0.00060 -0.00040
Sn1 -0.00532 0.00879 -0.00915
Sn2 -0.01040 0.01271 -0.00576
Sn3 -0.00096 -0.00076 -0.00012
Sn4 -0.00070 0.00094 -0.00032
Sn5 0.00034 -0.00066 -0.00067
Sn6 -0.00114 0.00075 0.00141
Sn7 -0.00361 -0.00228 -0.00161
Sn8 -0.00108 0.00138 -0.00121

Y23 moved by 0.01370 -0.00611 0.00000
Zn1 0.00206 -0.00049 -0.00024
Zn2 0.00053 -0.00001 -0.00607
Y1 0.00638 -0.00229 -0.00311
Y2 0.00091 -0.00106 0.00203
Y3 0.00513 -0.00584 -0.00614
Y4 0.00047 0.00114 -0.00219
Y5 -0.00238 0.00092 0.00115
Y6 0.00088 -0.00085 -0.00221
Y7 0.00541 0.00078 0.00006
Y8 0.00598 0.00056 0.00301
Y9 -0.00163 -0.00035 0.00081
Y10 0.00061 0.00059 -0.00071
Y11 -0.00132 0.00203 -0.00045
Y12 0.00215 0.00163 -0.00179
Y13 0.00427 0.00123 0.00449
Y14 0.00100 -0.00154 0.00326
Y15 0.00208 0.00186 0.00906
Y16 0.00049 -0.00113 0.00093
Y17 0.00054 -0.00153 0.00201
Y18 0.00012 0.00297 -0.00130
Y19 0.00637 -0.00404 -0.00382
Y20 -0.00047 -0.00111 0.00094
Y21 -0.00015 0.00048 0.00085
Y22 -0.00023 -0.00231 -0.00186
Y23 -0.06254 0.02748 -0.01426
Y24 0.00014 0.00069 0.00125
Sn1 0.00640 -0.00988 0.00872
Sn2 0.00907 -0.01267 0.00429
Sn3 0.00009 -0.00013 -0.00086
Sn4 0.00109 0.00117 0.00079
Sn5 0.00089 -0.00132 0.00119
Sn6 0.00071 -0.00010 -0.00155
Sn7 0.00261 0.00278 0.00132
Sn8 0.00231 0.00034 0.00038

Y23 moved by -0.00003 0.00608 -0.01371
Zn1 0.00103 0.00018 -0.00036
Zn2 -0.00043 0.00010 -0.00483
Y1 0.00516 0.00181 -0.00317
Y2 0.00104 -0.00011 0.00165
Y3 0.00271 -0.00170 -0.00026
Y4 0.00747 0.00578 -0.00478
Y5 -0.00080 -0.00037 -0.00393
Y6 -0.00030 0.00026 -0.00623
Y7 0.00078 -0.00042 0.00210
Y8 0.00351 0.00067 0.00248
Y9 -0.00126 0.00052 0.00007
Y10 0.00033 0.00044 -0.00110
Y11 -0.00009 -0.00255 0.00138
Y12 0.00193 0.00313 -0.00255
Y13 -0.00633 -0.00141 -0.00395
Y14 -0.00006 0.00178 0.00158
Y15 -0.00762 -0.00087 -0.00910
Y16 -0.00276 0.00083 0.00001
Y17 0.00027 -0.00177 0.00035
Y18 -0.00061 0.00132 -0.00165
Y19 -0.00337 -0.00075 0.00025
Y20 0.00055 -0.00331 0.00136
Y21 -0.00006 0.00142 -0.00032
Y22 -0.00027 -0.00098 -0.00227
Y23 0.01543 -0.02746 0.06096
Y24 -0.00078 0.00307 0.00124
Sn1 -0.00583 0.01224 -0.01331
Sn2 -0.00807 0.00916 -0.00609
Sn3 -0.00038 -0.00092 -0.00158
Sn4 0.00077 0.00091 0.00006
Sn5 0.00179 -0.00063 -0.00030
Sn6 -0.00056 0.00091 -0.00006
Sn7 -0.00143 0.00104 -0.00207
Sn8 -0.00174 -0.00232 -0.00556

Y23 moved by 0.00003 -0.00608 0.01371
Zn1 0.00003 -0.00048 0.00148
Zn2 -0.00250 -0.00002 -0.00528
Y1 -0.00231 -0.00225 0.00161
Y2 0.00017 -0.00104 0.00270
Y3 -0.00189 0.00346 0.00034
Y4 -0.00666 -0.00829 0.00440
Y5 -0.00133 0.00093 0.00446
Y6 0.00145 -0.00086 0.00304
Y7 0.00192 0.00076 -0.00106
Y8 0.00295 0.00054 0.00330
Y9 -0.00153 -0.00036 0.00028
Y10 -0.00012 0.00058 0.00014
Y11 -0.00203 0.00202 0.00062
Y12 -0.00300 -0.00106 0.00071
Y13 0.00522 0.00122 0.00374
Y14 0.00037 -0.00155 0.00373
Y15 0.00566 0.00187 0.00977
Y16 0.00182 -0.00114 0.00182
Y17 0.00020 -0.00169 0.00208
Y18 0.00017 0.00246 -0.00097
Y19 0.00102 -0.00124 -0.00130
Y20 -0.00075 0.00257 -0.00079
Y21 -0.00045 0.00066 0.00091
Y22 -0.00018 -0.00179 -0.00150
Y23 -0.01452 0.02774 -0.06026
Y24 -0.00016 -0.00299 -0.00043
Sn1 0.00725 -0.01384 0.01325
Sn2 0.00703 -0.00955 0.00490
Sn3 -0.00049 0.00002 0.00058
Sn4 -0.00039 0.00120 0.00042
Sn5 -0.00058 -0.00135 0.00079
Sn6 0.00010 -0.00026 -0.00010
Sn7 0.00049 -0.00043 0.00182
Sn8 0.00304 0.00415 0.00480

Sn1 moved by 0.00000 -0.01500 0.00000
Zn1 0.00181 -0.00094 -0.00011
Zn2 -0.00145 -0.00017 -0.00530
Y1 0.00129 -0.00055 0.00164
Y2 -0.00011 0.00069 0.00111
Y3 0.00021 -0.00139 -0.00007
Y4 -0.00008 0.00054 -0.00017
Y5 0.00353 -0.01150 -0.00707
Y6 -0.00344 -0.01091 0.00576
Y7 0.00167 -0.00004 0.00028
Y8 0.00273 0.00053 0.00290
Y9 -0.00086 -0.00006 0.00025
Y10 -0.00038 0.00055 -0.00083
Y11 -0.00404 -0.01239 -0.00715
Y12 -0.00133 -0.00075 -0.00075
Y13 -0.01960 -0.02045 -0.00186
Y14 0.01938 -0.02109 0.00039
Y15 -0.00078 0.00092 0.00043
Y16 -0.00066 -0.00020 0.00072
Y17 0.00061 -0.00228 0.00153
Y18 0.00034 -0.00065 -0.00092
Y19 -0.00248 -0.00369 0.00108
Y20 0.00001 0.00015 -0.00025
Y21 0.00002 0.00094 0.00052
Y22 0.00144 -0.00354 0.00005
Y23 0.00516 -0.01195 0.00918
Y24 -0.00069 0.00049 -0.00028
Sn1 -0.00214 0.10468 -0.00171
Sn2 -0.00055 -0.00073 -0.00063
Sn3 -0.00056 -0.00078 -0.00043
Sn4 0.00039 -0.00103 0.00084
Sn5 0.00069 -0.00110 0.00034
Sn6 -0.00080 0.00021 0.00025
Sn7 -0.00001 0.00013 0.00000
Sn8 0.00068 -0.00364 0.00025

Sn1 moved by 0.00000 0.01500 0.00000
Zn1 -0.00074 0.00064 0.00122
Zn2 -0.00149 0.00024 -0.00482
Y1 0.00143 0.00007 -0.00290
Y2 0.00130 -0.00184 0.00324
Y3 0.00061 0.00313 0.00014
Y4 0.00123 -0.00289 -0.00031
Y5 -0.00592 0.01242 0.00789
Y6 0.00433 0.00991 -0.00850
Y7 0.00107 0.00039 0.00074
Y8 0.00374 0.00070 0.00285
Y9 -0.00196 0.00022 0.00014
Y10 0.00058 0.00046 -0.00012
Y11 0.00174 0.01148 0.00870
Y12 0.00026 0.00279 -0.00111
Y13 0.01929 0.02099 0.00170
Y14 -0.01816 0.02057 0.00481
Y15 -0.00095 0.00014 0.00043
Y16 -0.00029 -0.00013 0.00114
Y17 -0.00013 -0.00121 0.00089
Y18 -0.00077 0.00441 -0.00171
Y19 0.00012 0.00164 -0.00207
Y20 -0.00026 -0.00095 0.00093
Y21 -0.00052 0.00117 0.00008
Y22 -0.00197 0.00083 -0.00391
Y23 -0.00449 0.01225 -0.00859
Y24 -0.00025 -0.00040 0.00110
Sn1 0.00225 -0.10554 0.00100
Sn2 -0.00021 0.00007 -0.00049
Sn3 -0.00031 -0.00011 -0.00055
Sn4 0.00000 0.00314 -0.00037
Sn5 0.00046 -0.00088 0.00016
Sn6 0.00038 0.00044 -0.00043
Sn7 -0.00096 0.00041 -0.00026
Sn8 0.00060 0.00545 -0.00102

Sn1 moved by -0.01370 0.00611 0.00000
Zn1 -0.00033 0.00113 0.00158
Zn2 -0.00177 0.00002 -0.00493
Y1 0.00218 -0.00029 -0.00140
Y2 0.00081 -0.00171 0.00229
Y3 -0.00096 0.00166 0.00015
Y4 -0.03797 -0.00239 0.00015
Y5 -0.00683 0.00883 0.00629
Y6 -0.00132 0.00067 -0.00092
Y7 0.00099 -0.00090 -0.00031
Y8 0.00289 0.00131 0.00192
Y9 -0.00230 -0.00090 0.00140
Y10 -0.00040 0.00158 0.00058
Y11 -0.00297 0.00068 0.00076
Y12 -0.00030 0.00095 -0.00043
Y13 -0.00752 -0.00841 -0.00088
Y14 -0.02152 0.02457 0.00441
Y15 -0.00160 0.00015 0.00050
Y16 -0.00007 -0.00018 0.00078
Y17 -0.00021 -0.00141 0.00082
Y18 -0.00033 0.00409 -0.00254
Y19 -0.00626 -0.00011 0.00472
Y20 0.00053 -0.00061 0.00067
Y21 -0.00052 0.00113 0.00060
Y22 -0.00733 0.00082 -0.00935
Y23 -0.00530 0.00968 -0.00767
Y24 -0.00023 -0.00004 0.00069
Sn1 0.11435 -0.04489 0.00183
Sn2 -0.00053 -0.00009 -0.00057
Sn3 -0.00053 -0.00040 -0.00040
Sn4 -0.00273 0.00223 -0.00010
Sn5 -0.00709 -0.00106 0.00033
Sn6 -0.00219 0.00030 0.00181
Sn7 -0.00329 0.00086 -0.00221
Sn8 0.00066 0.00272 -0.00058

Sn1 moved by 0.01370 -0.00611 0.00000
Zn1 0.00139 -0.00143 -0.00047
Zn2 -0.00117 0.00006 -0.00520
Y1 0.00052 -0.00019 0.00015
Y2 0.00038 0.00057 0.00203
Y3 0.00182 0.00008 -0.00008
Y4 0.03697 -0.00018 -0.00061
Y5 0.00463 -0.00802 -0.00562
Y6 0.00248 -0.00114 -0.00239
Y7 0.00176 0.00126 0.00135
Y8 0.00355 -0.00008 0.00386
Y9 -0.00055 0.00108 -0.00102
Y10 0.00060 -0.00056 -0.00154
Y11 0.00094 -0.00114 0.00133
Y12 -0.00079 0.00109 -0.00142
Y13 0.00631 0.00835 0.00061
Y14 0.02295 -0.02577 0.00075
Y15 -0.00015 0.00091 0.00036
Y16 -0.00087 -0.00017 0.00108
Y17 0.00069 -0.00209 0.00161
Y18 -0.00012 -0.00033 -0.00011
Y19 0.00410 -0.00186 -0.00603
Y20 -0.00078 -0.00018 0.00001
Y21 0.00001 0.00096 0.00000
Y22 0.00711 -0.00357 0.00593
Y23 0.00619 -0.00952 0.00847
Y24 -0.00072 0.00013 0.00011
Sn1 -0.11286 0.04476 -0.00257
Sn2 -0.00023 -0.00056 -0.00054
Sn3 -0.00033 -0.00049 -0.00059
Sn4 0.00311 -0.00013 0.00057
Sn5 0.00841 -0.00093 0.00018
Sn6 0.00173 0.00035 -0.00194
Sn7 0.00229 -0.00032 0.00194
Sn8 0.00061 -0.00091 -0.00019

Sn1 moved by -0.00003 0.00608 -0.01371
Zn1 0.00093 -0.00115 -0.00041
Zn2 -0.00142 0.00035 -0.00500
Y1 0.00199 0.00024 -0.00396
Y2 0.00052 -0.00151 0.00233
Y3 0.00044 0.00188 0.00022
Y4 0.00048 -0.00215 0.00004
Y5 0.00130 -0.00205 -0.00340
Y6 0.00612 0.01160 -0.01232
Y7 0.00141 -0.00064 0.00004
Y8 0.00398 0.00126 0.00281
Y9 -0.00194 0.00037 -0.00015
Y10 -0.00001 0.00016 -0.00089
Y11 -0.00368 -0.00292 -0.00269
Y12 0.00051 0.00295 -0.00193
Y13 0.00393 0.00510 0.00044
Y14 -0.00532 0.00628 0.00332
Y15 -0.00098 -0.00151 0.00167
Y16 -0.00033 0.00094 0.00194
Y17 -0.00017 -0.00165 0.00045
Y18 -0.00120 0.00371 -0.00224
Y19 0.00489 0.00089 -0.00734
Y20 -0.00010 0.00047 -0.00076
Y21 0.00020 0.00096 -0.00031
Y22 -0.00656 0.00152 -0.00898
Y23 -0.00657 0.01439 -0.01261
Y24 -0.00104 0.00066 -0.00037
Sn1 0.00323 -0.04428 0.05540
Sn2 -0.00107 -0.00043 -0.00060
Sn3 0.00032 -0.00033 -0.00067
Sn4 0.00011 0.00172 -0.00006
Sn5 0.00055 -0.00091 0.00069
Sn6 0.00270 0.00081 -0.00229
Sn7 -0.00394 0.00108 -0.00241
Sn8 0.00070 0.00217 0.00004

Sn1 moved by 0.00003 -0.00608 0.01371
Zn1 0.00014 0.00084 0.00154
Zn2 -0.00152 -0.00027 -0.00513
Y1 0.00074 -0.00072 0.00269
Y2 0.00066 0.00037 0.00199
Y3 0.00040 -0.00014 -0.00015
Y4 0.00078 -0.00020 -0.00051
Y5 -0.00349 0.00269 0.00382
Y6 -0.00537 -0.01296 0.00974
Y7 0.00135 0.00098 0.00099
Y8 0.00249 -0.00002 0.00296
Y9 -0.00089 -0.00022 0.00054
Y10 0.00023 0.00087 -0.00006
Y11 0.00157 0.00226 0.00464
Y12 -0.00159 -0.00088 0.00007
Y13 -0.00518 -0.00534 -0.00066
Y14 0.00562 -0.00602 0.00190
Y15 -0.00078 0.00256 -0.00081
Y16 -0.00061 -0.00128 -0.00007
Y17 0.00064 -0.00185 0.00198
Y18 0.00077 0.00002 -0.00040
Y19 -0.00682 -0.00290 0.00592
Y20 -0.00015 -0.00125 0.00140
Y21 -0.00071 0.00113 0.00092
Y22 0.00649 -0.00431 0.00557
Y23 0.00710 -0.01371 0.01306
Y24 0.00010 -0.00058 0.00123
Sn1 -0.00232 0.04345 -0.05612
Sn2 0.00031 -0.00022 -0.00052
Sn3 -0.00118 -0.00056 -0.00031
Sn4 0.00026 0.00039 0.00053
Sn5 0.00062 -0.00107 -0.00019
Sn6 -0.00319 -0.00016 0.00216
Sn7 0.00290 -0.00054 0.00211
Sn8 0.00059 -0.00036 -0.00081

Sn2 moved by 0.00000 -0.01500 0.00000
Zn1 -0.00050 -0.00005 0.00074
Zn2 -0.00034 -0.00058 -0.00347
Y1 0.00297 0.00082 -0.00183
Y2 0.00068 -0.00120 0.00174
Y3 0.00037 0.00206 -0.00012
Y4 0.00080 -0.00372 -0.00048
Y5 -0.00144 0.00020 0.00039
Y6 0.00068 -0.00029 -0.00229
Y7 -0.00852 -0.01293 0.00613
Y8 0.01208 -0.01197 -0.00157
Y9 -0.00112 -0.00003 0.00080
Y10 -0.00023 0.00034 -0.00066
Y11 -0.00811 -0.00981 -0.00258
Y12 -0.00016 0.00085 -0.00140
Y13 -0.00040 -0.00045 -0.00009
Y14 0.00027 0.00076 0.00260
Y15 0.00072 -0.01989 -0.01832
Y16 0.00087 -0.01828 0.01693
Y17 -0.00014 -0.00366 0.00067
Y18 -0.00048 0.00183 -0.00098
Y19 -0.00074 -0.00056 -0.00070
Y20 -0.00213 -0.00177 0.00393
Y21 -0.00196 -0.00085 -0.00195
Y22 -0.00041 -0.00151 -0.00126
Y23 0.00904 -0.01271 0.00538
Y24 -0.00114 -0.00266 0.00068
Sn1 0.00058 -0.00081 -0.00066
Sn2 0.00024 0.10263 -0.00114
Sn3 -0.00086 -0.00246 -0.00057
Sn4 0.00025 0.00046 0.00036
Sn5 0.00032 -0.00116 0.00092
Sn6 -0.00032 0.00017 0.00001
Sn7 -0.00093 -0.00353 0.00003
Sn8 0.00004 0.00076 -0.00121

Sn2 moved by 0.00000 0.01500 0.00000
Zn1 0.00158 -0.00026 0.00038
Zn2 -0.00259 0.00065 -0.00665
Y1 -0.00026 -0.00130 0.00058
Y2 0.00052 0.00005 0.00260
Y3 0.00046 -0.00034 0.00007
Y4 0.00020 0.00135 0.00004
Y5 -0.00070 0.00035 -0.00002
Y6 0.00046 -0.00028 -0.00094
Y7 0.01070 0.01279 -0.00479
Y8 -0.00611 0.01357 0.00760
Y9 -0.00172 0.00020 -0.00041
Y10 0.00042 0.00067 -0.00031
Y11 0.00650 0.00968 0.00482
Y12 -0.00093 0.00122 -0.00046
Y13 -0.00082 0.00023 -0.00019
Y14 0.00002 -0.00049 0.00269
Y15 -0.00236 0.02020 0.01829
Y16 -0.00191 0.01867 -0.01590
Y17 0.00061 0.00020 0.00174
Y18 0.00005 0.00192 -0.00167
Y19 -0.00155 -0.00149 -0.00034
Y20 0.00183 0.00095 -0.00318
Y21 0.00150 0.00295 0.00261
Y22 -0.00005 -0.00123 -0.00256
Y23 -0.00763 0.01219 -0.00402
Y24 0.00018 0.00273 0.00012
Sn1 0.00042 -0.00001 -0.00008
Sn2 -0.00089 -0.10320 0.00071
Sn3 0.00000 0.00158 -0.00042
Sn4 0.00012 0.00166 0.00011
Sn5 0.00093 -0.00081 -0.00045
Sn6 -0.00012 0.00048 -0.00009
Sn7 -0.00006 0.00406 -0.00031
Sn8 0.00121 0.00104 0.00042

Sn2 moved by -0.01370 0.00611 0.00000
Zn1 0.00067 -0.00008 0.00050
Zn2 -0.00365 0.00119 -0.00676
Y1 -0.00007 -0.00029 0.00101
Y2 0.00054 -0.00076 0.00210
Y3 0.00083 0.00015 -0.00009
Y4 0.00066 -0.00020 -0.00001
Y5 -0.00111 -0.00002 0.00063
Y6 -0.00015 0.00018 -0.00130
Y7 -0.00382 -0.00466 0.00426
Y8 -0.00803 0.01467 0.00982
Y9 -0.00236 0.00110 0.00004
Y10 -0.00014 -0.00003 -0.00098
Y11 -0.00594 -0.00447 -0.00209
Y12 -0.00256 0.00078 -0.00109
Y13 0.00021 -0.00114 0.00001
Y14 0.00131 0.00161 0.00248
Y15 -0.00173 0.01110 0.01019
Y16 -0.00079 0.00991 -0.00830
Y17 0.00008 -0.00228 0.00096
Y18 -0.00066 0.00158 -0.00191
Y19 -0.00287 -0.00148 -0.00008
Y20 -0.00653 -0.00092 0.00592
Y21 -0.00541 0.00170 -0.00473
Y22 -0.00093 -0.00101 -0.00193
Y23 -0.00905 0.01203 -0.00539
Y24 -0.00058 0.00010 0.00121
Sn1 0.00025 -0.00040 -0.00102
Sn2 0.05552 -0.04177 -0.00356
Sn3 -0.00017 0.00068 -0.00049
Sn4 0.00001 0.00125 0.00106
Sn5 -0.00190 -0.00152 0.00331
Sn6 0.00023 0.00024 -0.00007
Sn7 -0.00019 0.00222 -0.00045
Sn8 -0.00172 0.00053 -0.00325

Sn2 moved by 0.01370 -0.00611 0.00000
Zn1 0.00042 -0.00023 0.00063
Zn2 0.00069 -0.00109 -0.00338
Y1 0.00277 -0.00018 -0.00229
Y2 0.00065 -0.00041 0.00226
Y3 0.00001 0.00158 0.00000
Y4 0.00034 -0.00217 -0.00046
Y5 -0.00104 0.00058 -0.00026
Y6 0.00129 -0.00078 -0.00195
Y7 0.00654 0.00492 -0.00320
Y8 0.01386 -0.01264 -0.00363
Y9 -0.00048 -0.00091 0.00033
Y10 0.00033 0.00103 0.00001
Y11 0.00390 0.00399 0.00412
Y12 0.00145 0.00128 -0.00077
Y13 -0.00142 0.00092 -0.00031
Y14 -0.00102 -0.00133 0.00284
Y15 -0.00014 -0.01019 -0.00949
Y16 -0.00005 -0.01011 0.01001
Y17 0.00040 -0.00118 0.00146
Y18 0.00022 0.00218 -0.00073
Y19 0.00062 -0.00057 -0.00097
Y20 0.00655 0.00024 -0.00554
Y21 0.00462 0.00032 0.00503
Y22 0.00047 -0.00173 -0.00187
Y23 0.01060 -0.01295 0.00692
Y24 -0.00037 -0.00003 -0.00040
Sn1 0.00075 -0.00042 0.00026
Sn2 -0.05628 0.04105 0.00258
Sn3 -0.00070 -0.00158 -0.00049
Sn4 0.00037 0.00086 -0.00060
Sn5 0.00311 -0.00046 -0.00276
Sn6 -0.00068 0.00041 -0.00004
Sn7 -0.00080 -0.00168 0.00015
Sn8 0.00300 0.00128 0.00252

Sn2 moved by -0.00003 0.00608 -0.01371
Zn1 0.00068 -0.00016 0.00068
Zn2 -0.00290 0.00104 -0.00625
Y1 0.00115 -0.00127 -0.00022
Y2 0.00068 -0.00036 0.00244
Y3 0.00019 -0.00020 -0.03419
Y4 0.00032 -0.00015 -0.00155
Y5 -0.00178 -0.00063 -0.00061
Y6 -0.00022 0.00085 -0.00189
Y7 0.00996 0.01008 -0.00503
Y8 0.00320 0.00121 0.00141
Y9 -0.00040 -0.00098 -0.00037
Y10 0.00096 0.00108 -0.00107
Y11 -0.00181 0.00046 -0.00038
Y12 -0.00078 0.00118 -0.00045
Y13 -0.00042 0.00000 0.00045
Y14 0.00006 -0.00016 0.00258
Y15 -0.00053 -0.00752 -0.00725
Y16 -0.00157 0.02312 -0.02012
Y17 -0.00003 -0.00195 0.00117
Y18 -0.00078 0.00208 -0.00186
Y19 -0.00164 -0.00115 0.00013
Y20 0.00851 0.00127 -0.00754
Y21 -0.00562 0.00157 -0.00350
Y22 0.00025 -0.00123 -0.00300
Y23 -0.00602 0.00885 -0.00503
Y24 0.00089 0.00231 -0.00009
Sn1 0.00042 -0.00031 -0.00033
Sn2 -0.00396 -0.04315 0.10770
Sn3 -0.00020 0.00051 -0.00334
Sn4 0.00030 0.00135 0.00006
Sn5 0.00303 -0.00067 -0.00263
Sn6 -0.00025 0.00044 -0.00757
Sn7 -0.00055 0.00165 -0.00010
Sn8 -0.00115 0.00084 -0.00227

Sn2 moved by 0.00003 -0.00608 0.01371
Zn1 0.00038 -0.00016 0.00043
Zn2 -0.00004 -0.00098 -0.00386
Y1 0.00154 0.00078 -0.00104
Y2 0.00051 -0.00080 0.00191
Y3 0.00067 0.00213 0.03613
Y4 0.00068 -0.00222 0.00106
Y5 -0.00038 0.00118 0.00100
Y6 0.00136 -0.00142 -0.00134
Y7 -0.00758 -0.01006 0.00612
Y8 0.00334 -0.00011 0.00431
Y9 -0.00242 0.00115 0.00075
Y10 -0.00074 -0.00007 0.00012
Y11 -0.00034 -0.00111 0.00235
Y12 -0.00030 0.00088 -0.00139
Y13 -0.00079 -0.00021 -0.00074
Y14 0.00023 0.00043 0.00273
Y15 -0.00119 0.00842 0.00808
Y16 0.00047 -0.02210 0.02093
Y17 0.00052 -0.00152 0.00125
Y18 0.00034 0.00168 -0.00078
Y19 -0.00067 -0.00090 -0.00118
Y20 -0.00836 -0.00204 0.00798
Y21 0.00487 0.00046 0.00401
Y22 -0.00071 -0.00151 -0.00082
Y23 0.00726 -0.00928 0.00621
Y24 -0.00184 -0.00223 0.00091
Sn1 0.00057 -0.00051 -0.00043
Sn2 0.00321 0.04200 -0.10927
Sn3 -0.00067 -0.00138 0.00236
Sn4 0.00008 0.00076 0.00040
Sn5 -0.00181 -0.00132 0.00313
Sn6 -0.00019 0.00020 0.00733
Sn7 -0.00044 -0.00111 -0.00018
Sn8 0.00243 0.00096 0.00150

Sn3 moved by 0.00000 -0.01500 0.00000
Zn1 0.00024 -0.00036 0.00048
Zn2 -0.00191 -0.00032 -0.00422
Y1 0.00043 0.00048 -0.00196
Y2 0.00277 -0.00093 0.00227
Y3 0.00045 0.00186 0.00034
Y4 0.00051 -0.00345 -0.00025
Y5 0.00721 -0.01157 -0.00445
Y6 -0.00617 -0.01082 0.00239
Y7 0.00146 0.00020 0.00002
Y8 0.00294 0.00054 0.00335
Y9 -0.00963 -0.01232 -0.00327
Y10 0.00855 -0.01098 0.00400
Y11 -0.00063 -0.00028 0.00151
Y12 -0.00044 0.00086 -0.00072
Y13 -0.00046 0.00014 0.00007
Y14 -0.00001 0.00027 0.00257
Y15 -0.00281 -0.01773 -0.01655
Y16 -0.00228 -0.01972 0.01815
Y17 0.00231 -0.00535 -0.00049
Y18 -0.00079 0.00226 -0.00102
Y19 -0.00101 -0.00126 -0.00025
Y20 0.00044 -0.00315 0.00131
Y21 0.00006 -0.00105 -0.00036
Y22 -0.00090 -0.00086 -0.00207
Y23 0.00008 -0.00022 -0.00001
Y24 0.00114 -0.00168 0.00191
Sn1 0.00040 -0.00074 -0.00040
Sn2 -0.00004 -0.00235 -0.00041
Sn3 -0.00364 0.10257 -0.00176
Sn4 0.00005 0.00050 0.00015
Sn5 0.00092 -0.00108 0.00087
Sn6 0.00039 -0.00437 -0.00009
Sn7 -0.00034 0.00011 -0.00023
Sn8 0.00071 0.00081 -0.00086

Sn3 moved by 0.00000 0.01500 0.00000
Zn1 0.00084 0.00006 0.00064
Zn2 -0.00103 0.00039 -0.00590
Y1 0.00229 -0.00096 0.00071
Y2 -0.00157 -0.00023 0.00208
Y3 0.00037 -0.00014 -0.00013
Y4 0.00049 0.00108 -0.00023
Y5 -0.00886 0.01168 0.00456
Y6 0.00774 0.01060 -0.00583
Y7 0.00127 0.00016 0.00102
Y8 0.00351 0.00068 0.00240
Y9 0.00633 0.01211 0.00341
Y10 -0.00888 0.01248 -0.00523
Y11 -0.00144 -0.00029 0.00050
Y12 -0.00064 0.00120 -0.00113
Y13 -0.00076 -0.00035 -0.00035
Y14 0.00030 0.00000 0.00273
Y15 0.00119 0.01949 0.01825
Y16 0.00125 0.01865 -0.01541
Y17 -0.00178 0.00183 0.00285
Y18 0.00035 0.00149 -0.00162
Y19 -0.00130 -0.00078 -0.00079
Y20 -0.00068 0.00237 -0.00063
Y21 -0.00057 0.00315 0.00097
Y22 0.00043 -0.00188 -0.00175
Y23 0.00088 0.00005 0.00113
Y24 -0.00213 0.00179 -0.00116
Sn1 0.00060 -0.00007 -0.00036
Sn2 -0.00071 0.00169 -0.00068
Sn3 0.00281 -0.10342 0.00006
Sn4 0.00032 0.00161 0.00030
Sn5 0.00033 -0.00091 -0.00035
Sn6 -0.00083 0.00502 -0.00006
Sn7 -0.00066 0.00042 -0.00011
Sn8 0.00055 0.00101 0.00011

Sn3 moved by -0.01370 0.00611 0.00000
Zn1 0.00043 0.00012 0.00069
Zn2 -0.00205 -0.00098 -0.00491
Y1 0.00114 -0.00080 -0.00080
Y2 -0.00305 0.00040 0.00215
Y3 0.00036 0.00040 -0.00001
Y4 0.00075 -0.00025 -0.00016
Y5 -0.01276 0.01332 0.00633
Y6 -0.00283 -0.00250 0.00057
Y7 0.00107 0.00067 0.00126
Y8 0.00264 -0.00003 0.00279
Y9 -0.00491 -0.00295 -0.00278
Y10 -0.01296 0.01508 -0.00752
Y11 -0.00122 0.00001 0.00042
Y12 -0.00118 0.00099 -0.00057
Y13 0.00081 -0.00207 0.00009
Y14 0.00104 0.00113 0.00268
Y15 -0.00062 0.00545 0.00467
Y16 -0.00063 0.00544 -0.00405
Y17 -0.00721 0.00146 0.00807
Y18 -0.00153 0.00259 -0.00105
Y19 -0.00164 -0.00144 -0.00123
Y20 -0.00114 0.00156 -0.00079
Y21 -0.00102 0.00275 0.00147
Y22 -0.00063 -0.00084 -0.00198
Y23 -0.00008 -0.00047 0.00067
Y24 -0.00615 0.00236 -0.00488
Sn1 0.00039 -0.00039 0.00033
Sn2 -0.00042 0.00010 -0.00055
Sn3 0.05642 -0.04535 0.00053
Sn4 0.00006 0.00099 -0.00058
Sn5 -0.00167 -0.00036 -0.00299
Sn6 0.00033 0.00167 -0.00017
Sn7 -0.00015 0.00043 -0.00020
Sn8 -0.00160 0.00148 0.00250

Sn3 moved by 0.01370 -0.00611 0.00000
Zn1 0.00065 -0.00043 0.00042
Zn2 -0.00088 0.00105 -0.00522
Y1 0.00155 0.00032 -0.00047
Y2 0.00423 -0.00154 0.00221
Y3 0.00047 0.00134 0.00029
Y4 0.00026 -0.00212 -0.00031
Y5 0.01125 -0.01357 -0.00636
Y6 0.00402 0.00202 -0.00383
Y7 0.00167 -0.00029 -0.00022
Y8 0.00381 0.00123 0.00299
Y9 0.00205 0.00304 0.00314
Y10 0.01249 -0.01322 0.00616
Y11 -0.00085 -0.00059 0.00159
Y12 0.00009 0.00106 -0.00130
Y13 -0.00203 0.00185 -0.00040
Y14 -0.00075 -0.00086 0.00263
Y15 -0.00107 -0.00439 -0.00382
Y16 -0.00041 -0.00579 0.00592
Y17 0.00731 -0.00493 -0.00524
Y18 0.00105 0.00116 -0.00159
Y19 -0.00067 -0.00060 0.00017
Y20 0.00089 -0.00237 0.00148
Y21 0.00051 -0.00064 -0.00086
Y22 0.00023 -0.00190 -0.00182
Y23 0.00103 0.00031 0.00048
Y24 0.00558 -0.00231 0.00605
Sn1 0.00061 -0.00043 -0.00108
Sn2 -0.00033 -0.00076 -0.00057
Sn3 -0.05724 0.04446 -0.00154
Sn4 0.00031 0.00113 0.00104
Sn5 0.00288 -0.00162 0.00345
Sn6 -0.00077 -0.00103 0.00004
Sn7 -0.00085 0.00011 -0.00011
Sn8 0.00289 0.00033 -0.00332

Sn3 moved by -0.00003 0.00608 -0.01371
Zn1 0.00073 0.00005 0.00033
Zn2 -0.00055 0.00101 -0.00598
Y1 0.00127 -0.00086 -0.00029
Y2 -0.00023 -0.00053 0.00279
Y3 0.00086 0.00079 -0.03396
Y4 0.00047 -0.00040 -0.00173
Y5 -0.00019 0.00077 -0.00178
Y6 0.00638 0.00776 -0.00661
Y7 0.00020 0.00099 0.00026
Y8 0.00255 -0.00038 0.00224
Y9 -0.00205 0.00027 -0.00240
Y10 -0.00793 0.00981 -0.00607
Y11 -0.00039 -0.00131 0.00034
Y12 -0.00003 0.00102 -0.00123
Y13 -0.00048 -0.00031 -0.00098
Y14 0.00026 0.00018 0.00304
Y15 -0.00160 -0.00712 -0.00649
Y16 0.00092 0.02272 -0.01959
Y17 0.00584 -0.00088 -0.00397
Y18 -0.00001 0.00150 -0.00104
Y19 -0.00151 -0.00071 -0.00105
Y20 -0.00132 0.00165 0.00006
Y21 0.00033 0.00125 0.00037
Y22 -0.00010 -0.00134 -0.00155
Y23 0.00156 0.00121 0.00027
Y24 -0.00694 0.00167 -0.00549
Sn1 0.00066 -0.00022 -0.00052
Sn2 -0.00054 0.00042 -0.00350
Sn3 0.00166 -0.04275 0.10669
Sn4 0.00014 0.00130 0.00009
Sn5 -0.00148 -0.00073 -0.00253
Sn6 -0.00058 0.00224 0.00005
Sn7 -0.00054 0.00028 -0.00751
Sn8 0.00262 0.00064 -0.00227

Sn3 moved by 0.00003 -0.00608 0.01371
Zn1 0.00034 -0.00035 0.00079
Zn2 -0.00240 -0.00093 -0.00415
Y1 0.00143 0.00040 -0.00098
Y2 0.00143 -0.00065 0.00156
Y3 0.00000 0.00082 0.03220
Y4 0.00053 -0.00196 0.00128
Y5 -0.00204 -0.00012 0.00219
Y6 -0.00497 -0.00809 0.00333
Y7 0.00255 -0.00064 0.00075
Y8 0.00392 0.00160 0.00353
Y9 -0.00071 0.00000 0.00285
Y10 0.00781 -0.00846 0.00505
Y11 -0.00168 0.00075 0.00165
Y12 -0.00105 0.00103 -0.00063
Y13 -0.00074 0.00010 0.00068
Y14 0.00003 0.00009 0.00226
Y15 -0.00012 0.00831 0.00736
Y16 -0.00199 -0.02446 0.02257
Y17 -0.00563 -0.00255 0.00653
Y18 -0.00043 0.00226 -0.00161
Y19 -0.00080 -0.00133 0.00001
Y20 0.00105 -0.00244 0.00062
Y21 -0.00083 0.00085 0.00023
Y22 -0.00039 -0.00139 -0.00227
Y23 -0.00061 -0.00139 0.00086
Y24 0.00635 -0.00159 0.00652
Sn1 0.00034 -0.00060 -0.00023
Sn2 -0.00021 -0.00108 0.00237
Sn3 -0.00248 0.04244 -0.10731
Sn4 0.00024 0.00081 0.00037
Sn5 0.00269 -0.00125 0.00303
Sn6 0.00015 -0.00159 -0.00020
Sn7 -0.00045 0.00026 0.00731
Sn8 -0.00133 0.00117 0.00149

Sn4 moved by 0.00000 -0.01500 0.00000
Zn1 0.00133 -0.00057 0.00078
Zn2 -0.00203 0.00012 -0.00607
Y1 0.00137 -0.00065 -0.00032
Y2 -0.00048 0.00039 0.00299
Y3 0.00029 -0.00136 0.00030
Y4 0.00049 -0.00029 -0.00033
Y5 -0.00170 0.00025 0.00035
Y6 0.00082 -0.00022 -0.00199
Y7 -0.00188 -0.01187 0.00892
Y8 0.00919 -0.01216 -0.00628
Y9 -0.00559 -0.01115 -0.00809
Y10 0.00439 -0.00985 0.00687
Y11 -0.00051 -0.00025 0.00144
Y12 -0.00395 -0.00100 -0.00320
Y13 -0.01780 -0.01836 0.00103
Y14 0.01566 -0.01803 0.00456
Y15 -0.00111 0.00019 0.00048
Y16 -0.00035 0.00016 0.00071
Y17 0.00051 -0.00129 0.00163
Y18 0.00325 0.00007 -0.00327
Y19 -0.00150 -0.00290 -0.00076
Y20 0.00016 -0.00035 0.00025
Y21 -0.00048 0.00129 0.00072
Y22 0.00028 -0.00413 -0.00243
Y23 0.00023 -0.00036 0.00028
Y24 0.00011 -0.00021 0.00034
Sn1 0.00085 -0.00249 -0.00057
Sn2 -0.00043 -0.00093 -0.00050
Sn3 -0.00075 -0.00100 -0.00047
Sn4 -0.00125 0.10095 0.00428
Sn5 0.00081 -0.00509 -0.00050
Sn6 -0.00089 0.00023 -0.00034
Sn7 0.00015 0.00010 -0.00040
Sn8 0.00079 0.00079 -0.00043

Sn4 moved by 0.00000 0.01500 0.00000
Zn1 -0.00025 0.00026 0.00033
Zn2 -0.00092 -0.00004 -0.00405
Y1 0.00134 0.00018 -0.00093
Y2 0.00166 -0.00155 0.00136
Y3 0.00056 0.00310 -0.00024
Y4 0.00035 -0.00207 -0.00015
Y5 -0.00044 0.00030 0.00003
Y6 0.00030 -0.00034 -0.00123
Y7 0.00487 0.01260 -0.00836
Y8 -0.00243 0.01290 0.01151
Y9 0.00304 0.01180 0.00901
Y10 -0.00398 0.01055 -0.00739
Y11 -0.00157 -0.00031 0.00055
Y12 0.00296 0.00308 0.00142
Y13 0.01578 0.01748 -0.00122
Y14 -0.01622 0.01902 0.00066
Y15 -0.00062 0.00086 0.00037
Y16 -0.00061 -0.00050 0.00116
Y17 -0.00003 -0.00221 0.00080
Y18 -0.00360 0.00364 0.00056
Y19 -0.00082 0.00087 -0.00029
Y20 -0.00042 -0.00043 0.00043
Y21 -0.00004 0.00082 -0.00014
Y22 -0.00075 0.00139 -0.00139
Y23 0.00072 0.00018 0.00084
Y24 -0.00106 0.00029 0.00047
Sn1 0.00013 0.00167 -0.00018
Sn2 -0.00031 0.00028 -0.00061
Sn3 -0.00010 0.00011 -0.00051
Sn4 0.00225 -0.09894 -0.00378
Sn5 0.00041 0.00311 0.00100
Sn6 0.00042 0.00040 0.00016
Sn7 -0.00118 0.00044 0.00015
Sn8 0.00055 0.00102 -0.00035

Sn4 moved by -0.01370 0.00611 0.00000
Zn1 -0.00004 0.00080 -0.00018
Zn2 -0.00111 -0.00014 -0.00438
Y1 0.00144 0.00010 -0.00090
Y2 0.00109 -0.00153 0.00213
Y3 -0.00102 0.00160 -0.00014
Y4 -0.03528 -0.00091 -0.00095
Y5 -0.00154 0.00143 -0.00089
Y6 -0.00030 -0.00135 -0.00227
Y7 -0.00073 0.00039 0.00097
Y8 -0.00255 0.01026 0.01065
Y9 -0.00325 0.00097 -0.00081
Y10 -0.00489 0.00784 -0.00578
Y11 -0.00172 -0.00165 0.00156
Y12 -0.00624 0.00076 -0.00888
Y13 -0.00768 -0.00764 0.00026
Y14 -0.02080 0.02380 0.00125
Y15 -0.00019 0.00078 0.00052
Y16 -0.00079 -0.00042 0.00096
Y17 0.00040 -0.00168 0.00094
Y18 -0.00771 0.00403 0.00794
Y19 -0.00164 -0.00084 -0.00129
Y20 -0.00052 -0.00021 -0.00028
Y21 0.00025 0.00078 0.00044
Y22 -0.00086 0.00105 -0.00079
Y23 0.00000 0.00072 0.00158
Y24 -0.00171 0.00028 0.00111
Sn1 -0.00248 0.00062 -0.00028
Sn2 -0.00051 -0.00002 -0.00044
Sn3 -0.00048 -0.00034 -0.00060
Sn4 0.11298 -0.04152 -0.00195
Sn5 0.00051 0.00050 0.00053
Sn6 -0.00211 0.00008 -0.00193
Sn7 -0.00339 0.00061 0.00227
Sn8 -0.00716 0.00084 -0.00033

Sn4 moved by 0.01370 -0.00611 0.00000
Zn1 0.00112 -0.00112 0.00129
Zn2 -0.00183 0.00021 -0.00574
Y1 0.00127 -0.00057 -0.00035
Y2 0.00010 0.00037 0.00219
Y3 0.00183 0.00014 0.00021
Y4 0.03823 -0.00131 0.00051
Y5 -0.00061 -0.00088 0.00127
Y6 0.00145 0.00078 -0.00096
Y7 0.00340 -0.00014 0.00015
Y8 0.00907 -0.00938 -0.00523
Y9 0.00039 -0.00091 0.00112
Y10 0.00514 -0.00705 0.00508
Y11 -0.00036 0.00109 0.00044
Y12 0.00505 0.00121 0.00672
Y13 0.00645 0.00729 -0.00052
Y14 0.01999 -0.02215 0.00394
Y15 -0.00156 0.00029 0.00033
Y16 -0.00014 0.00007 0.00091
Y17 0.00007 -0.00183 0.00147
Y18 0.00704 -0.00026 -0.01018
Y19 -0.00067 -0.00120 0.00025
Y20 0.00026 -0.00057 0.00097
Y21 -0.00076 0.00132 0.00016
Y22 0.00042 -0.00379 -0.00303
Y23 0.00096 -0.00089 -0.00043
Y24 0.00076 -0.00020 -0.00030
Sn1 0.00349 -0.00143 -0.00047
Sn2 -0.00025 -0.00063 -0.00067
Sn3 -0.00039 -0.00055 -0.00038
Sn4 -0.11307 0.04310 0.00247
Sn5 0.00071 -0.00248 -0.00002
Sn6 0.00167 0.00056 0.00179
Sn7 0.00239 -0.00008 -0.00255
Sn8 0.00835 0.00098 -0.00044

Sn4 moved by -0.00003 0.00608 -0.01371
Zn1 -0.00019 0.00099 -0.00029
Zn2 -0.00126 -0.00007 -0.00553
Y1 0.00171 -0.00064 -0.00104
Y2 0.00202 -0.00060 0.00160
Y3 0.00041 0.00165 0.00026
Y4 0.00058 -0.00165 0.00062
Y5 -0.00092 0.00075 -0.00073
Y6 0.00096 -0.00069 -0.00156
Y7 0.00712 0.01382 -0.01016
Y8 0.00668 -0.00396 -0.00223
Y9 -0.00475 -0.00444 -0.00532
Y10 -0.00532 0.01070 -0.00876
Y11 -0.00118 0.00039 -0.00010
Y12 -0.00885 0.00045 -0.00850
Y13 0.00889 0.00954 -0.00126
Y14 -0.00789 0.00969 0.00141
Y15 -0.00089 -0.00045 0.00140
Y16 -0.00080 0.00142 0.00245
Y17 0.00063 -0.00209 -0.00034
Y18 0.00552 0.00151 -0.00876
Y19 -0.00191 -0.00125 -0.00111
Y20 -0.00095 -0.00030 -0.00024
Y21 -0.00069 0.00036 -0.00209
Y22 0.00051 -0.00183 -0.00202
Y23 -0.00018 -0.00040 0.00031
Y24 -0.00045 0.00045 -0.00026
Sn1 0.00025 0.00099 -0.00034
Sn2 0.00052 0.00004 -0.00070
Sn3 -0.00114 -0.00029 -0.00066
Sn4 0.00070 -0.03584 0.05804
Sn5 0.00049 0.00137 0.00095
Sn6 -0.00291 -0.00020 -0.00251
Sn7 0.00257 -0.00029 -0.00264
Sn8 0.00070 0.00087 0.00011

Sn4 moved by 0.00003 -0.00608 0.01371
Zn1 0.00124 -0.00129 0.00139
Zn2 -0.00167 0.00013 -0.00461
Y1 0.00100 0.00018 -0.00023
Y2 -0.00084 -0.00055 0.00274
Y3 0.00042 0.00009 -0.00019
Y4 0.00026 -0.00070 -0.00110
Y5 -0.00125 -0.00023 0.00111
Y6 0.00016 0.00014 -0.00167
Y7 -0.00398 -0.01268 0.01059
Y8 -0.00022 0.00510 0.00798
Y9 0.00197 0.00472 0.00573
Y10 0.00588 -0.01038 0.00837
Y11 -0.00091 -0.00093 0.00209
Y12 0.00740 0.00149 0.00633
Y13 -0.01028 -0.00991 0.00086
Y14 0.00808 -0.00934 0.00397
Y15 -0.00085 0.00150 -0.00054
Y16 -0.00013 -0.00175 -0.00059
Y17 -0.00015 -0.00140 0.00284
Y18 -0.00629 0.00235 0.00643
Y19 -0.00040 -0.00077 0.00006
Y20 0.00071 -0.00048 0.00092
Y21 0.00018 0.00175 0.00267
Y22 -0.00098 -0.00093 -0.00180
Y23 0.00111 0.00022 0.00081
Y24 -0.00049 -0.00037 0.00108
Sn1 0.00073 -0.00181 -0.00041
Sn2 -0.00128 -0.00068 -0.00041
Sn3 0.00027 -0.00060 -0.00032
Sn4 -0.00005 0.03784 -0.05747
Sn5 0.00073 -0.00335 -0.00044
Sn6 0.00251 0.00085 0.00237
Sn7 -0.00352 0.00082 0.00235
Sn8 0.00063 0.00095 -0.00088
```

### The stretched cell

Its vectors, as rows in Å, are:

```
  0.0000   -9.2396    0.0000
-10.3805    4.6198   -0.0056
 -0.0259    4.6198  -10.4452
```

It returned this stress in GPa, positive in tension:

```
 0.6393  -0.0001  -0.0006
-0.0001   0.6382   0.0004
-0.0006   0.0004   0.6398
```

So its pressure is -0.6390 GPa from the relaxed cell's -0.0001, at a volume +1.20% from it. The largest force left on an atom is 5.4 meV/Å. Its displaced cells returned these forces in eV/Å, with the shifts in Å:

```
at rest
Zn1 0.00077 -0.00014 0.00043
Zn2 -0.00150 0.00017 -0.00519
Y1 0.00132 -0.00027 -0.00071
Y2 0.00066 -0.00057 0.00212
Y3 0.00044 0.00092 0.00004
Y4 0.00048 -0.00111 -0.00029
Y5 -0.00106 0.00018 0.00019
Y6 0.00058 -0.00023 -0.00160
Y7 0.00120 0.00015 0.00047
Y8 0.00318 0.00061 0.00288
Y9 -0.00145 0.00010 0.00023
Y10 0.00005 0.00054 -0.00046
Y11 -0.00107 -0.00024 0.00099
Y12 -0.00047 0.00092 -0.00085
Y13 -0.00060 -0.00019 -0.00012
Y14 0.00017 0.00004 0.00269
Y15 -0.00080 0.00048 0.00042
Y16 -0.00043 -0.00012 0.00092
Y17 0.00017 -0.00160 0.00123
Y18 -0.00021 0.00173 -0.00138
Y19 -0.00122 -0.00095 -0.00041
Y20 -0.00006 -0.00044 0.00035
Y21 -0.00026 0.00088 0.00026
Y22 -0.00023 -0.00138 -0.00177
Y23 0.00050 -0.00014 0.00053
Y24 -0.00050 0.00014 0.00049
Sn1 0.00063 -0.00037 -0.00041
Sn2 -0.00036 -0.00034 -0.00063
Sn3 -0.00040 -0.00042 -0.00034
Sn4 0.00008 0.00108 0.00025
Sn5 0.00048 -0.00098 0.00024
Sn6 -0.00028 0.00032 0.00002
Sn7 -0.00050 0.00021 -0.00022
Sn8 0.00069 0.00100 -0.00035

Zn1 moved by -0.01370 0.00610 -0.00001
Zn1 0.01442 -0.03418 -0.00053
Zn2 -0.00236 0.00027 -0.00541
Y1 0.00163 0.00097 -0.00109
Y2 -0.00077 -0.00110 0.00727
Y3 0.00081 0.00099 0.00021
Y4 0.00192 -0.00118 -0.00022
Y5 -0.00137 0.00016 -0.00059
Y6 0.00088 0.00022 -0.00178
Y7 0.00559 0.00100 0.00129
Y8 0.00251 0.00081 0.00294
Y9 -0.00121 0.00041 0.00019
Y10 -0.00045 0.00038 -0.00028
Y11 -0.01046 0.00096 0.00784
Y12 -0.00296 0.02085 -0.00804
Y13 -0.00250 -0.00083 -0.00194
Y14 -0.00192 0.00070 0.00027
Y15 -0.00180 0.00029 0.00124
Y16 -0.00175 -0.00038 0.00009
Y17 0.00340 -0.00222 -0.00064
Y18 -0.00018 0.00224 -0.00211
Y19 0.00211 0.00945 0.00456
Y20 -0.00255 -0.00122 -0.00136
Y21 0.00122 0.00142 -0.00024
Y22 -0.00018 -0.00138 -0.00149
Y23 -0.00068 0.00018 0.00115
Y24 -0.00143 -0.00051 -0.00029
Sn1 -0.00010 0.00116 0.00113
Sn2 -0.00075 -0.00124 -0.00100
Sn3 -0.00067 -0.00058 -0.00035
Sn4 -0.00055 0.00193 -0.00061
Sn5 0.00056 -0.00149 0.00021
Sn6 -0.00041 0.00068 0.00015
Sn7 -0.00079 0.00104 -0.00055
Sn8 0.00081 0.00018 -0.00003

Zn1 moved by 0.01370 -0.00610 0.00001
Zn1 -0.01206 0.03436 0.00099
Zn2 -0.00064 0.00006 -0.00498
Y1 0.00099 -0.00152 -0.00035
Y2 0.00209 -0.00007 -0.00283
Y3 0.00008 0.00086 -0.00013
Y4 -0.00096 -0.00104 -0.00036
Y5 -0.00075 0.00020 0.00097
Y6 0.00029 -0.00068 -0.00143
Y7 -0.00316 -0.00072 -0.00035
Y8 0.00388 0.00041 0.00284
Y9 -0.00169 -0.00022 0.00028
Y10 0.00054 0.00069 -0.00065
Y11 0.00769 -0.00145 -0.00546
Y12 0.00185 -0.01935 0.00645
Y13 0.00126 0.00045 0.00169
Y14 0.00224 -0.00062 0.00506
Y15 0.00021 0.00068 -0.00042
Y16 0.00092 0.00012 0.00176
Y17 -0.00305 -0.00096 0.00311
Y18 -0.00025 0.00122 -0.00066
Y19 -0.00447 -0.01145 -0.00540
Y20 0.00239 0.00023 0.00202
Y21 -0.00170 0.00035 0.00074
Y22 -0.00029 -0.00136 -0.00206
Y23 0.00173 -0.00045 -0.00009
Y24 0.00028 0.00091 0.00115
Sn1 0.00136 -0.00189 -0.00195
Sn2 0.00001 0.00056 -0.00027
Sn3 -0.00013 -0.00025 -0.00034
Sn4 0.00072 0.00023 0.00111
Sn5 0.00039 -0.00046 0.00026
Sn6 -0.00014 -0.00003 -0.00011
Sn7 -0.00023 -0.00061 0.00009
Sn8 0.00057 0.00182 -0.00068

Zn1 moved by -0.00003 0.00607 -0.01372
Zn1 -0.00008 -0.03372 0.06436
Zn2 -0.00191 0.00028 -0.00413
Y1 0.00202 0.00096 0.00074
Y2 0.00438 -0.00116 -0.03821
Y3 -0.00042 0.00085 0.00021
Y4 0.00069 -0.00104 -0.00020
Y5 -0.00196 0.00016 -0.00063
Y6 0.00109 0.00022 -0.00170
Y7 0.00326 0.00101 0.00044
Y8 0.00348 0.00081 0.00212
Y9 -0.00225 0.00043 0.00034
Y10 0.00090 0.00038 -0.00083
Y11 0.00138 0.00095 -0.00158
Y12 -0.00534 0.02780 -0.01138
Y13 -0.00050 -0.00081 0.00028
Y14 -0.00045 0.00073 -0.00105
Y15 -0.00071 0.00028 0.00047
Y16 -0.00102 -0.00037 0.00121
Y17 -0.00055 -0.00061 0.00110
Y18 -0.00003 0.00343 -0.00328
Y19 -0.00051 0.00208 0.00119
Y20 -0.00099 -0.00121 -0.00170
Y21 -0.00276 -0.00020 0.00151
Y22 -0.00002 -0.00258 -0.00266
Y23 0.00134 0.00017 -0.00036
Y24 0.00012 -0.00048 -0.00066
Sn1 0.00092 -0.00068 -0.00108
Sn2 -0.00037 -0.00016 -0.00047
Sn3 -0.00038 -0.00037 -0.00067
Sn4 -0.00087 0.00143 -0.00089
Sn5 0.00024 -0.00100 -0.00008
Sn6 -0.00011 0.00047 -0.00018
Sn7 -0.00041 -0.00004 -0.00002
Sn8 0.00182 0.00201 -0.00222

Zn1 moved by 0.00003 -0.00607 0.01372
Zn1 0.00144 0.03447 -0.06236
Zn2 -0.00108 0.00006 -0.00625
Y1 0.00061 -0.00149 -0.00217
Y2 -0.00280 -0.00016 0.04077
Y3 0.00131 0.00100 -0.00014
Y4 0.00026 -0.00118 -0.00038
Y5 -0.00019 0.00020 0.00104
Y6 0.00007 -0.00069 -0.00150
Y7 -0.00082 -0.00072 0.00052
Y8 0.00286 0.00041 0.00365
Y9 -0.00064 -0.00023 0.00011
Y10 -0.00081 0.00069 -0.00010
Y11 -0.00369 -0.00142 0.00358
Y12 0.00452 -0.02681 0.00973
Y13 -0.00071 0.00046 -0.00051
Y14 0.00084 -0.00061 0.00692
Y15 -0.00090 0.00069 0.00037
Y16 0.00018 0.00012 0.00064
Y17 0.00092 -0.00260 0.00134
Y18 -0.00039 0.00001 0.00050
Y19 -0.00195 -0.00409 -0.00202
Y20 0.00086 0.00031 0.00244
Y21 0.00227 0.00199 -0.00102
Y22 -0.00044 -0.00016 -0.00088
Y23 -0.00032 -0.00045 0.00141
Y24 -0.00124 0.00085 0.00158
Sn1 0.00034 -0.00006 0.00027
Sn2 -0.00035 -0.00052 -0.00079
Sn3 -0.00043 -0.00046 -0.00002
Sn4 0.00105 0.00072 0.00140
Sn5 0.00073 -0.00094 0.00056
Sn6 -0.00043 0.00018 0.00023
Sn7 -0.00060 0.00046 -0.00042
Sn8 -0.00045 -0.00002 0.00153

Zn2 moved by -0.01370 0.00610 -0.00001
Zn1 -0.00009 -0.00003 0.00003
Zn2 0.06623 -0.03439 0.00306
Y1 -0.03679 -0.00101 -0.00768
Y2 0.00113 0.00094 0.00218
Y3 0.00077 0.00082 0.00119
Y4 0.00080 -0.00123 -0.00014
Y5 -0.00078 0.00046 0.00065
Y6 0.00088 -0.00036 -0.00208
Y7 0.00126 0.00040 0.00059
Y8 -0.00166 0.00150 -0.00616
Y9 -0.00145 0.00072 -0.00107
Y10 -0.00056 0.00063 -0.00035
Y11 -0.00089 0.00014 0.00014
Y12 -0.00275 0.00235 -0.00235
Y13 -0.00057 -0.00040 -0.00006
Y14 -0.00045 -0.00011 0.00289
Y15 -0.00068 0.00002 -0.00061
Y16 -0.00668 0.00046 0.00259
Y17 0.00284 0.00332 0.00006
Y18 0.00004 0.00124 -0.00088
Y19 -0.00410 -0.00304 -0.00003
Y20 -0.00180 0.00165 0.00041
Y21 -0.00790 0.02728 0.00746
Y22 0.00077 -0.00149 0.00053
Y23 -0.00153 -0.00004 0.00153
Y24 -0.00109 -0.00123 0.00014
Sn1 0.00039 -0.00024 -0.00047
Sn2 -0.00254 0.00103 -0.00192
Sn3 -0.00062 -0.00067 0.00001
Sn4 0.00027 0.00050 0.00022
Sn5 0.00056 -0.00049 0.00012
Sn6 -0.00150 0.00083 0.00111
Sn7 -0.00186 -0.00059 -0.00086
Sn8 0.00033 0.00104 -0.00024

Zn2 moved by 0.01370 -0.00610 0.00001
Zn1 0.00163 -0.00025 0.00085
Zn2 -0.06819 0.03553 -0.01313
Y1 0.03784 0.00027 0.00578
Y2 0.00024 -0.00204 0.00207
Y3 0.00011 0.00104 -0.00111
Y4 0.00015 -0.00098 -0.00043
Y5 -0.00136 -0.00009 -0.00026
Y6 0.00028 -0.00011 -0.00111
Y7 0.00114 -0.00010 0.00032
Y8 0.00806 -0.00023 0.01230
Y9 -0.00143 -0.00052 0.00152
Y10 0.00065 0.00045 -0.00057
Y11 -0.00125 -0.00063 0.00185
Y12 0.00167 -0.00035 0.00080
Y13 -0.00063 0.00003 -0.00018
Y14 0.00080 0.00019 0.00248
Y15 -0.00093 0.00095 0.00146
Y16 0.00646 -0.00065 -0.00090
Y17 -0.00248 -0.00662 0.00239
Y18 -0.00046 0.00221 -0.00190
Y19 0.00165 0.00110 -0.00073
Y20 0.00166 -0.00256 0.00032
Y21 0.00734 -0.02629 -0.00718
Y22 -0.00124 -0.00126 -0.00409
Y23 0.00256 -0.00023 -0.00046
Y24 0.00007 0.00154 0.00083
Sn1 0.00088 -0.00049 -0.00035
Sn2 0.00182 -0.00170 0.00065
Sn3 -0.00019 -0.00015 -0.00070
Sn4 -0.00009 0.00166 0.00027
Sn5 0.00040 -0.00146 0.00035
Sn6 0.00096 -0.00020 -0.00107
Sn7 0.00086 0.00101 0.00041
Sn8 0.00104 0.00095 -0.00045

Zn2 moved by -0.00003 0.00607 -0.01372
Zn1 0.00055 -0.00004 0.00150
Zn2 0.00639 -0.03498 0.02449
Y1 -0.00943 -0.00091 -0.00294
Y2 0.00132 0.00091 0.00335
Y3 0.00081 0.00067 0.00182
Y4 0.00083 -0.00109 0.00050
Y5 -0.00079 0.00047 -0.00023
Y6 0.00070 -0.00035 -0.00163
Y7 0.00030 0.00041 0.00100
Y8 -0.01159 0.00149 -0.01813
Y9 -0.00230 0.00072 0.00488
Y10 0.00079 0.00064 -0.00005
Y11 -0.00090 0.00013 0.00114
Y12 0.00151 -0.00094 -0.00429
Y13 0.00031 -0.00040 -0.00148
Y14 -0.00061 -0.00010 0.00208
Y15 0.00028 0.00002 -0.00175
Y16 0.00354 0.00043 -0.00195
Y17 0.00855 0.02483 -0.00526
Y18 0.00005 0.00205 -0.00029
Y19 0.00004 0.00011 -0.00184
Y20 -0.00046 -0.00046 0.00034
Y21 -0.00224 0.00644 0.00219
Y22 0.00078 -0.00229 0.00111
Y23 0.00152 -0.00002 0.00077
Y24 0.00024 0.00086 0.00007
Sn1 0.00072 -0.00050 -0.00051
Sn2 -0.00180 0.00135 -0.00138
Sn3 0.00057 0.00046 -0.00130
Sn4 0.00039 0.00014 -0.00064
Sn5 0.00070 -0.00013 -0.00074
Sn6 -0.00032 -0.00029 -0.00020
Sn7 -0.00115 -0.00091 -0.00032
Sn8 0.00067 0.00130 -0.00030

Zn2 moved by 0.00003 -0.00607 0.01372
Zn1 0.00098 -0.00026 -0.00062
Zn2 -0.01012 0.03460 -0.03641
Y1 0.01206 0.00036 0.00152
Y2 0.00007 -0.00204 0.00095
Y3 0.00007 0.00118 -0.00173
Y4 0.00012 -0.00113 -0.00106
Y5 -0.00134 -0.00009 0.00064
Y6 0.00046 -0.00011 -0.00156
Y7 0.00208 -0.00009 -0.00009
Y8 0.01866 -0.00021 0.02505
Y9 -0.00061 -0.00050 -0.00438
Y10 -0.00070 0.00044 -0.00087
Y11 -0.00124 -0.00061 0.00082
Y12 -0.00250 0.00284 0.00267
Y13 -0.00150 0.00002 0.00120
Y14 0.00095 0.00019 0.00328
Y15 -0.00187 0.00094 0.00254
Y16 -0.00437 -0.00067 0.00379
Y17 -0.00798 -0.02744 0.00778
Y18 -0.00048 0.00144 -0.00247
Y19 -0.00270 -0.00223 0.00126
Y20 0.00035 -0.00044 0.00038
Y21 0.00171 -0.00450 -0.00168
Y22 -0.00123 -0.00050 -0.00463
Y23 -0.00051 -0.00025 0.00027
Y24 -0.00123 -0.00057 0.00090
Sn1 0.00054 -0.00023 -0.00031
Sn2 0.00106 -0.00201 0.00010
Sn3 -0.00136 -0.00128 0.00062
Sn4 -0.00023 0.00203 0.00113
Sn5 0.00027 -0.00182 0.00123
Sn6 -0.00024 0.00094 0.00025
Sn7 0.00012 0.00132 -0.00015
Sn8 0.00071 0.00069 -0.00041

Y1 moved by -0.01370 0.00610 -0.00001
Zn1 0.00110 0.00111 0.00114
Zn2 -0.03804 -0.00040 -0.01559
Y1 0.07309 -0.02382 0.00277
Y2 0.00092 -0.00534 0.00223
Y3 0.00066 0.00077 -0.00003
Y4 0.00078 -0.00120 0.00019
Y5 -0.00219 -0.00001 -0.00008
Y6 -0.00364 0.00112 -0.00284
Y7 0.00014 0.00025 0.00062
Y8 0.00255 0.00030 0.00497
Y9 -0.00084 0.00016 -0.00100
Y10 -0.00023 0.00094 0.00039
Y11 -0.00089 -0.00103 0.00085
Y12 -0.00100 -0.00152 -0.00123
Y13 -0.00133 -0.00038 -0.00129
Y14 0.00006 -0.00001 0.00299
Y15 -0.00221 0.00071 -0.00052
Y16 -0.00142 -0.00124 -0.00007
Y17 0.00102 -0.00108 0.00109
Y18 -0.00405 0.00875 0.01089
Y19 -0.00494 0.00623 -0.01164
Y20 -0.01258 0.01657 -0.00038
Y21 0.00050 0.00074 0.00087
Y22 -0.00171 -0.00305 0.00043
Y23 -0.00413 0.00185 0.00358
Y24 -0.00068 -0.00009 0.00110
Sn1 0.00148 -0.00031 0.00001
Sn2 -0.00131 0.00068 0.00018
Sn3 -0.00095 -0.00153 -0.00067
Sn4 0.00007 0.00126 0.00092
Sn5 0.00060 -0.00087 0.00036
Sn6 -0.00112 0.00093 -0.00064
Sn7 -0.00112 -0.00165 0.00001
Sn8 0.00140 0.00115 0.00042

Y1 moved by 0.01370 -0.00610 0.00001
Zn1 0.00047 -0.00138 -0.00028
Zn2 0.03658 0.00088 0.00571
Y1 -0.07127 0.02290 -0.00454
Y2 0.00036 0.00424 0.00196
Y3 0.00023 0.00108 0.00011
Y4 0.00018 -0.00102 -0.00075
Y5 0.00008 0.00036 0.00049
Y6 0.00470 -0.00156 -0.00054
Y7 0.00227 0.00004 0.00032
Y8 0.00382 0.00093 0.00086
Y9 -0.00207 0.00004 0.00149
Y10 0.00034 0.00012 -0.00135
Y11 -0.00124 0.00055 0.00112
Y12 0.00003 0.00330 -0.00057
Y13 0.00011 0.00001 0.00107
Y14 0.00026 0.00007 0.00240
Y15 0.00030 0.00024 0.00134
Y16 0.00064 0.00096 0.00188
Y17 -0.00068 -0.00211 0.00138
Y18 0.00361 -0.00536 -0.01384
Y19 0.00246 -0.00813 0.01097
Y20 0.01215 -0.01704 0.00106
Y21 -0.00097 0.00096 -0.00036
Y22 0.00123 0.00029 -0.00387
Y23 0.00504 -0.00212 -0.00234
Y24 -0.00035 0.00037 -0.00013
Sn1 -0.00023 -0.00043 -0.00085
Sn2 0.00060 -0.00135 -0.00148
Sn3 0.00018 0.00071 -0.00001
Sn4 0.00010 0.00090 -0.00045
Sn5 0.00036 -0.00107 0.00011
Sn6 0.00061 -0.00031 0.00069
Sn7 0.00012 0.00206 -0.00049
Sn8 -0.00003 0.00086 -0.00112

Y1 moved by -0.00003 0.00607 -0.01372
Zn1 0.00041 0.00110 0.00191
Zn2 -0.00840 -0.00045 -0.00745
Y1 0.00511 -0.02350 0.05960
Y2 0.00093 -0.00536 0.00186
Y3 0.00034 0.00103 0.00062
Y4 0.00049 -0.00146 0.00082
Y5 -0.00270 -0.00001 -0.00004
Y6 -0.00297 0.00111 -0.00153
Y7 0.00091 0.00027 0.00024
Y8 0.00282 0.00030 0.00319
Y9 -0.00165 0.00017 0.00152
Y10 0.00127 0.00093 -0.00060
Y11 -0.00020 -0.00101 0.00193
Y12 -0.00358 -0.00903 -0.00772
Y13 0.00028 -0.00041 0.00182
Y14 0.00065 0.00001 0.00378
Y15 -0.00070 0.00072 -0.00095
Y16 0.00101 -0.00123 -0.00157
Y17 0.00088 -0.00099 0.00045
Y18 0.00302 -0.00594 -0.01085
Y19 -0.00734 0.01363 -0.01797
Y20 -0.00561 0.00803 -0.00053
Y21 0.00038 0.00065 0.00024
Y22 0.00546 0.01178 -0.02159
Y23 0.00205 0.00182 -0.00075
Y24 0.00609 0.00816 0.00088
Sn1 0.00086 0.00171 -0.00293
Sn2 0.00063 -0.00184 -0.00047
Sn3 -0.00102 -0.00190 -0.00040
Sn4 -0.00017 0.00159 0.00028
Sn5 0.00037 -0.00119 -0.00027
Sn6 -0.00120 0.00130 -0.00036
Sn7 0.00084 0.00088 -0.00064
Sn8 0.00078 -0.00088 -0.00252

Y1 moved by 0.00003 -0.00607 0.01372
Zn1 0.00115 -0.00135 -0.00101
Zn2 0.00525 0.00082 -0.00298
Y1 -0.00249 0.02299 -0.06088
Y2 0.00041 0.00417 0.00238
Y3 0.00055 0.00081 -0.00055
Y4 0.00051 -0.00076 -0.00139
Y5 0.00059 0.00036 0.00047
Y6 0.00395 -0.00154 -0.00193
Y7 0.00147 0.00004 0.00065
Y8 0.00354 0.00092 0.00256
Y9 -0.00129 0.00003 -0.00103
Y10 -0.00117 0.00016 -0.00032
Y11 -0.00190 0.00057 0.00002
Y12 0.00263 0.01097 0.00601
Y13 -0.00152 0.00000 -0.00215
Y14 -0.00035 0.00012 0.00167
Y15 -0.00081 0.00025 0.00178
Y16 -0.00182 0.00097 0.00340
Y17 -0.00055 -0.00221 0.00202
Y18 -0.00341 0.00929 0.00798
Y19 0.00518 -0.01587 0.01762
Y20 0.00542 -0.00892 0.00126
Y21 -0.00088 0.00105 0.00029
Y22 -0.00567 -0.01418 0.01753
Y23 -0.00120 -0.00213 0.00213
Y24 -0.00717 -0.00791 0.00004
Sn1 0.00039 -0.00244 0.00211
Sn2 -0.00135 0.00117 -0.00078
Sn3 0.00023 0.00106 -0.00029
Sn4 0.00033 0.00057 0.00022
Sn5 0.00057 -0.00075 0.00075
Sn6 0.00065 -0.00066 0.00042
Sn7 -0.00184 -0.00047 0.00018
Sn8 0.00060 0.00287 0.00182

Y2 moved by -0.01370 0.00610 -0.00001
Zn1 -0.00064 -0.00064 0.00390
Zn2 -0.00105 0.00166 -0.00460
Y1 0.00158 -0.00510 -0.00047
Y2 0.06536 -0.02648 -0.00292
Y3 0.00166 0.00062 -0.00053
Y4 0.00100 -0.00104 -0.00059
Y5 -0.00364 0.00193 -0.00358
Y6 0.00091 -0.00037 -0.00267
Y7 0.00188 -0.00013 -0.00032
Y8 0.00272 0.00068 0.00111
Y9 -0.00079 -0.00055 0.00037
Y10 -0.00277 0.00251 0.00310
Y11 -0.00063 -0.00083 0.00083
Y12 0.00012 0.00028 -0.00117
Y13 -0.00161 -0.00002 -0.00007
Y14 -0.00241 -0.00149 0.00218
Y15 0.00016 0.00061 0.00098
Y16 0.00046 -0.00009 0.00125
Y17 -0.01598 0.01151 -0.00382
Y18 -0.00118 0.01193 -0.00665
Y19 -0.00125 -0.00115 -0.00158
Y20 -0.00924 -0.00863 0.00416
Y21 -0.00846 -0.00697 -0.00209
Y22 -0.00215 0.00735 0.00414
Y23 0.00009 0.00035 0.00099
Y24 -0.01885 0.01458 0.00775
Sn1 0.00084 -0.00150 -0.00061
Sn2 -0.00011 0.00004 -0.00047
Sn3 -0.00351 0.00161 -0.00025
Sn4 0.00035 -0.00034 0.00114
Sn5 0.00021 -0.00032 0.00149
Sn6 -0.00262 -0.00144 0.00007
Sn7 -0.00067 0.00029 -0.00007
Sn8 0.00026 0.00115 -0.00101

Y2 moved by 0.01370 -0.00610 0.00001
Zn1 0.00219 0.00034 -0.00324
Zn2 -0.00195 -0.00131 -0.00585
Y1 0.00102 0.00451 -0.00098
Y2 -0.06398 0.02540 0.00715
Y3 -0.00077 0.00122 0.00064
Y4 -0.00005 -0.00117 0.00001
Y5 0.00120 -0.00155 0.00379
Y6 0.00029 -0.00010 -0.00048
Y7 0.00053 0.00043 0.00123
Y8 0.00365 0.00054 0.00471
Y9 -0.00213 0.00079 0.00012
Y10 0.00322 -0.00148 -0.00428
Y11 -0.00148 0.00034 0.00112
Y12 -0.00108 0.00153 -0.00048
Y13 0.00042 -0.00036 -0.00009
Y14 0.00276 0.00158 0.00319
Y15 -0.00184 0.00033 -0.00016
Y16 -0.00124 -0.00012 0.00056
Y17 0.01679 -0.01503 0.00656
Y18 0.00078 -0.00843 0.00381
Y19 -0.00121 -0.00070 0.00082
Y20 0.00904 0.00767 -0.00338
Y21 0.00799 0.00879 0.00265
Y22 0.00166 -0.01016 -0.00780
Y23 0.00093 -0.00062 0.00005
Y24 0.01739 -0.01397 -0.00646
Sn1 0.00042 0.00076 -0.00020
Sn2 -0.00062 -0.00071 -0.00081
Sn3 0.00270 -0.00244 -0.00044
Sn4 -0.00018 0.00251 -0.00065
Sn5 0.00073 -0.00163 -0.00101
Sn6 0.00206 0.00208 -0.00001
Sn7 -0.00034 0.00015 -0.00038
Sn8 0.00113 0.00084 0.00033

Y2 moved by -0.00003 0.00607 -0.01372
Zn1 0.00572 -0.00056 -0.03821
Zn2 -0.00145 0.00164 -0.00401
Y1 0.00144 -0.00501 -0.00100
Y2 -0.00415 -0.02660 0.08605
Y3 0.00063 0.00079 0.00005
Y4 -0.00003 -0.00121 0.00000
Y5 -0.00428 0.00192 -0.00482
Y6 0.00081 -0.00038 -0.00217
Y7 0.00248 -0.00013 0.00107
Y8 0.00295 0.00067 0.00190
Y9 -0.00151 -0.00056 -0.00042
Y10 0.00398 0.00252 -0.00655
Y11 -0.00366 -0.00083 0.00042
Y12 0.00014 -0.00015 0.00024
Y13 -0.00041 -0.00003 -0.00548
Y14 0.00047 -0.00148 0.00180
Y15 -0.00164 0.00061 -0.00019
Y16 -0.00051 -0.00012 0.00073
Y17 -0.01126 0.00635 -0.00338
Y18 0.00073 0.02116 -0.01450
Y19 -0.00122 -0.00072 -0.00016
Y20 0.01185 0.00787 -0.00406
Y21 -0.00374 -0.00172 -0.00157
Y22 -0.00021 -0.00176 -0.00362
Y23 0.00060 0.00034 -0.00007
Y24 0.00260 -0.00206 -0.00062
Sn1 0.00059 -0.00190 -0.00060
Sn2 -0.00046 -0.00046 -0.00053
Sn3 -0.00082 -0.00022 0.00032
Sn4 0.00069 0.00141 -0.00023
Sn5 0.00056 -0.00207 0.00014
Sn6 0.00008 0.00040 0.00063
Sn7 -0.00102 0.00077 -0.00015
Sn8 0.00002 0.00156 -0.00099

Y2 moved by 0.00003 -0.00607 0.01372
Zn1 -0.00445 0.00043 0.04077
Zn2 -0.00156 -0.00132 -0.00642
Y1 0.00117 0.00453 -0.00048
Y2 0.00571 0.02502 -0.08277
Y3 0.00026 0.00105 0.00003
Y4 0.00098 -0.00100 -0.00057
Y5 0.00200 -0.00156 0.00512
Y6 0.00036 -0.00010 -0.00100
Y7 -0.00011 0.00043 -0.00014
Y8 0.00344 0.00053 0.00392
Y9 -0.00139 0.00077 0.00089
Y10 -0.00372 -0.00144 0.00550
Y11 0.00155 0.00035 0.00155
Y12 -0.00108 0.00199 -0.00190
Y13 -0.00082 -0.00036 0.00480
Y14 -0.00012 0.00155 0.00366
Y15 0.00004 0.00034 0.00102
Y16 -0.00033 -0.00013 0.00111
Y17 0.01185 -0.00956 0.00587
Y18 -0.00116 -0.01720 0.01140
Y19 -0.00124 -0.00117 -0.00060
Y20 -0.01214 -0.00876 0.00478
Y21 0.00313 0.00343 0.00209
Y22 -0.00027 -0.00107 -0.00001
Y23 0.00038 -0.00064 0.00116
Y24 -0.00351 0.00233 0.00161
Sn1 0.00067 0.00118 -0.00019
Sn2 -0.00026 -0.00021 -0.00075
Sn3 -0.00002 -0.00060 -0.00101
Sn4 -0.00052 0.00074 0.00076
Sn5 0.00040 0.00013 0.00037
Sn6 -0.00064 0.00026 -0.00058
Sn7 0.00003 -0.00034 -0.00031
Sn8 0.00136 0.00042 0.00032

Y3 moved by 0.00000 -0.01500 0.00000
Zn1 0.00084 -0.00013 0.00034
Zn2 -0.00149 0.00046 -0.00533
Y1 0.00129 0.00004 -0.00045
Y2 0.00046 -0.00028 0.00211
Y3 0.00127 0.04800 -0.00149
Y4 0.00030 0.00784 -0.00007
Y5 0.00418 -0.00542 0.00530
Y6 -0.00410 -0.00551 -0.00685
Y7 -0.00382 -0.00501 -0.00437
Y8 0.00894 -0.00545 0.00813
Y9 -0.00660 -0.00569 0.00521
Y10 0.00500 -0.00433 -0.00466
Y11 -0.00558 -0.00529 0.00598
Y12 -0.00043 0.00078 -0.00090
Y13 0.00042 -0.00166 0.00004
Y14 -0.00125 -0.00168 0.00263
Y15 -0.00093 -0.00097 -0.00087
Y16 -0.00029 -0.00185 0.00253
Y17 0.00009 -0.00173 0.00107
Y18 -0.00029 0.00167 -0.00157
Y19 -0.00096 -0.00109 -0.00026
Y20 -0.00034 -0.00044 0.00047
Y21 -0.00061 0.00058 0.00011
Y22 -0.00021 -0.00158 -0.00181
Y23 0.00524 -0.00533 -0.00447
Y24 -0.00057 0.00003 0.00045
Sn1 0.00047 -0.00257 -0.00031
Sn2 -0.00065 0.00031 -0.00123
Sn3 -0.00048 0.00005 -0.00004
Sn4 -0.00012 -0.00109 0.00012
Sn5 -0.00003 -0.00071 0.00037
Sn6 -0.00026 -0.00188 0.00016
Sn7 -0.00046 -0.00229 -0.00023
Sn8 0.00098 0.00221 -0.00008

Y3 moved by 0.00000 0.01500 0.00000
Zn1 0.00069 -0.00016 0.00050
Zn2 -0.00151 -0.00013 -0.00503
Y1 0.00136 -0.00058 -0.00097
Y2 0.00086 -0.00087 0.00213
Y3 -0.00031 -0.04618 0.00158
Y4 0.00065 -0.01000 -0.00051
Y5 -0.00622 0.00573 -0.00479
Y6 0.00538 0.00508 0.00375
Y7 0.00613 0.00529 0.00519
Y8 -0.00269 0.00670 -0.00247
Y9 0.00359 0.00585 -0.00465
Y10 -0.00498 0.00544 0.00384
Y11 0.00355 0.00484 -0.00411
Y12 -0.00052 0.00104 -0.00079
Y13 -0.00164 0.00128 -0.00028
Y14 0.00158 0.00176 0.00275
Y15 -0.00067 0.00193 0.00171
Y16 -0.00057 0.00161 -0.00069
Y17 0.00027 -0.00145 0.00139
Y18 -0.00011 0.00180 -0.00122
Y19 -0.00149 -0.00079 -0.00054
Y20 0.00021 -0.00042 0.00023
Y21 0.00010 0.00116 0.00040
Y22 -0.00027 -0.00121 -0.00174
Y23 -0.00412 0.00501 0.00543
Y24 -0.00045 0.00023 0.00053
Sn1 0.00079 0.00183 -0.00051
Sn2 -0.00008 -0.00097 0.00016
Sn3 -0.00032 -0.00087 -0.00083
Sn4 0.00029 0.00325 0.00037
Sn5 0.00119 -0.00123 0.00011
Sn6 -0.00028 0.00252 -0.00011
Sn7 -0.00054 0.00270 -0.00021
Sn8 0.00017 -0.00020 -0.00062

Y3 moved by -0.01370 0.00610 -0.00001
Zn1 0.00163 0.00106 0.00014
Zn2 -0.00118 0.00004 -0.00476
Y1 0.00159 -0.00031 -0.00088
Y2 0.00162 -0.00146 0.00196
Y3 0.10282 -0.01751 0.00175
Y4 -0.00192 -0.00456 -0.00036
Y5 -0.00583 0.00742 -0.00609
Y6 0.00009 -0.00336 -0.00389
Y7 0.00084 -0.00343 -0.00188
Y8 -0.00322 0.00929 -0.00423
Y9 -0.00211 -0.00378 0.00258
Y10 -0.00494 0.00739 0.00538
Y11 -0.00193 -0.00367 0.00333
Y12 -0.00038 0.00021 0.00024
Y13 -0.00466 0.00196 -0.00011
Y14 -0.00441 -0.00188 0.00271
Y15 -0.00149 0.00095 0.00074
Y16 -0.00036 0.00051 0.00042
Y17 -0.00030 -0.00127 0.00222
Y18 0.00010 0.00334 -0.00256
Y19 -0.00192 -0.00165 -0.00179
Y20 0.00008 -0.00044 0.00073
Y21 -0.00031 0.00097 -0.00039
Y22 -0.00028 -0.00031 -0.00055
Y23 -0.00352 0.00698 0.00680
Y24 -0.00098 0.00063 0.00017
Sn1 -0.00073 0.00032 -0.00050
Sn2 -0.00044 -0.00066 -0.00051
Sn3 -0.00077 -0.00058 -0.00015
Sn4 -0.00125 0.00186 0.00021
Sn5 -0.03276 -0.00122 0.00032
Sn6 0.00001 0.00119 -0.00007
Sn7 -0.00022 0.00097 -0.00027
Sn8 -0.03287 0.00099 -0.00070

Y3 moved by 0.01370 -0.00610 0.00001
Zn1 -0.00010 -0.00134 0.00073
Zn2 -0.00183 0.00030 -0.00561
Y1 0.00106 -0.00024 -0.00054
Y2 -0.00029 0.00032 0.00226
Y3 -0.10213 0.01934 -0.00163
Y4 0.00287 0.00236 -0.00022
Y5 0.00377 -0.00717 0.00662
Y6 0.00100 0.00285 0.00065
Y7 0.00165 0.00378 0.00285
Y8 0.00949 -0.00793 0.00983
Y9 -0.00069 0.00404 -0.00217
Y10 0.00495 -0.00620 -0.00614
Y11 -0.00028 0.00313 -0.00131
Y12 -0.00054 0.00162 -0.00192
Y13 0.00346 -0.00234 -0.00012
Y14 0.00475 0.00196 0.00265
Y15 -0.00014 0.00002 0.00011
Y16 -0.00049 -0.00076 0.00142
Y17 0.00066 -0.00192 0.00020
Y18 -0.00050 0.00014 -0.00024
Y19 -0.00055 -0.00023 0.00100
Y20 -0.00021 -0.00044 0.00000
Y21 -0.00020 0.00078 0.00093
Y22 -0.00020 -0.00247 -0.00301
Y23 0.00460 -0.00739 -0.00588
Y24 -0.00003 -0.00035 0.00078
Sn1 0.00196 -0.00108 -0.00032
Sn2 -0.00028 -0.00001 -0.00065
Sn3 -0.00003 -0.00025 -0.00062
Sn4 0.00145 0.00033 0.00028
Sn5 0.03193 -0.00088 0.00014
Sn6 -0.00057 -0.00054 0.00010
Sn7 -0.00079 -0.00055 -0.00016
Sn8 0.03621 0.00114 0.00000

Y3 moved by -0.00003 0.00607 -0.01372
Zn1 0.00086 -0.00025 0.00059
Zn2 -0.00084 -0.00107 -0.00385
Y1 0.00152 0.00019 0.00002
Y2 0.00030 -0.00037 0.00229
Y3 0.00142 -0.01951 0.09638
Y4 0.00055 -0.00490 -0.00273
Y5 -0.00764 0.00811 -0.00419
Y6 -0.00211 -0.00346 -0.00256
Y7 -0.00123 -0.00360 -0.00049
Y8 -0.00403 0.00892 -0.00276
Y9 0.00510 0.00863 -0.00455
Y10 0.00268 -0.00261 -0.00143
Y11 0.00508 0.00719 -0.00377
Y12 0.00022 0.00083 -0.00122
Y13 -0.00122 0.00056 -0.00059
Y14 0.00081 0.00073 0.00271
Y15 -0.00033 -0.00065 -0.00309
Y16 -0.00101 0.00274 -0.00438
Y17 0.00098 -0.00048 0.00070
Y18 -0.00054 0.00148 -0.00153
Y19 -0.00209 -0.00094 -0.00078
Y20 0.00123 -0.00140 0.00026
Y21 -0.00070 0.00102 0.00030
Y22 0.00031 -0.00126 -0.00183
Y23 0.00244 -0.00264 0.00029
Y24 -0.00198 -0.00115 0.00035
Sn1 0.00075 0.00043 -0.00027
Sn2 -0.00038 -0.00057 -0.03223
Sn3 -0.00037 -0.00025 -0.02910
Sn4 0.00012 0.00218 0.00066
Sn5 -0.00010 -0.00099 0.00046
Sn6 -0.00021 0.00120 -0.00150
Sn7 -0.00040 0.00149 -0.00159
Sn8 0.00081 0.00043 -0.00057

Y3 moved by 0.00003 -0.00607 0.01372
Zn1 0.00066 -0.00002 0.00027
Zn2 -0.00214 0.00141 -0.00653
Y1 0.00111 -0.00073 -0.00146
Y2 0.00102 -0.00078 0.00196
Y3 -0.00048 0.02139 -0.09623
Y4 0.00040 0.00270 0.00215
Y5 0.00566 -0.00789 0.00464
Y6 0.00325 0.00295 -0.00072
Y7 0.00366 0.00395 0.00150
Y8 0.01022 -0.00758 0.00845
Y9 -0.00817 -0.00857 0.00506
Y10 -0.00255 0.00366 0.00043
Y11 -0.00706 -0.00754 0.00566
Y12 -0.00120 0.00100 -0.00046
Y13 0.00000 -0.00093 0.00032
Y14 -0.00048 -0.00065 0.00268
Y15 -0.00126 0.00160 0.00392
Y16 0.00015 -0.00299 0.00624
Y17 -0.00061 -0.00269 0.00178
Y18 0.00011 0.00198 -0.00125
Y19 -0.00033 -0.00097 -0.00001
Y20 -0.00136 0.00053 0.00042
Y21 0.00021 0.00071 0.00021
Y22 -0.00074 -0.00149 -0.00171
Y23 -0.00145 0.00243 0.00083
Y24 0.00097 0.00142 0.00065
Sn1 0.00049 -0.00117 -0.00055
Sn2 -0.00037 -0.00025 0.02922
Sn3 -0.00045 -0.00045 0.03012
Sn4 0.00006 -0.00001 -0.00018
Sn5 0.00117 -0.00097 0.00002
Sn6 -0.00034 -0.00058 0.00152
Sn7 -0.00060 -0.00104 0.00117
Sn8 0.00045 0.00156 -0.00014

Y5 moved by -0.01370 0.00610 -0.00001
Zn1 0.00045 -0.00016 -0.00046
Zn2 -0.00121 0.00045 -0.00492
Y1 0.00018 -0.00047 -0.00236
Y2 -0.00160 0.00117 -0.00094
Y3 -0.00452 0.00802 -0.00715
Y4 0.00002 -0.00360 -0.00229
Y5 0.05507 -0.02381 -0.01092
Y6 0.00102 -0.00144 -0.00178
Y7 0.00121 0.00067 0.00056
Y8 0.00264 0.00043 0.00301
Y9 -0.00578 -0.00051 -0.00068
Y10 -0.00466 0.00101 0.00033
Y11 -0.00142 -0.00004 0.00094
Y12 -0.00085 0.00040 -0.00048
Y13 -0.00966 -0.00163 0.00539
Y14 -0.00041 0.00121 0.00469
Y15 -0.00132 0.00190 0.00054
Y16 -0.00349 -0.00149 0.00593
Y17 -0.00023 -0.00106 0.00112
Y18 0.00093 0.00437 -0.00117
Y19 -0.00152 -0.00005 -0.00009
Y20 -0.00173 0.00070 -0.00277
Y21 -0.00082 0.00030 0.00022
Y22 0.00063 -0.00457 -0.00243
Y23 0.00187 -0.00075 0.00075
Y24 0.00027 0.00077 0.00299
Sn1 -0.00436 0.00763 0.00607
Sn2 -0.00045 -0.00063 -0.00102
Sn3 -0.01211 0.01074 0.00528
Sn4 -0.00105 0.00060 -0.00007
Sn5 0.00031 -0.00048 0.00032
Sn6 -0.00483 -0.00189 0.00208
Sn7 -0.00090 0.00057 -0.00144
Sn8 -0.00167 0.00166 0.00075

Y5 moved by 0.01370 -0.00610 0.00001
Zn1 0.00108 -0.00012 0.00132
Zn2 -0.00180 -0.00010 -0.00546
Y1 0.00245 -0.00008 0.00093
Y2 0.00323 -0.00233 0.00532
Y3 0.00533 -0.00602 0.00703
Y4 0.00093 0.00136 0.00171
Y5 -0.05691 0.02375 0.01134
Y6 0.00013 0.00095 -0.00144
Y7 0.00122 -0.00036 0.00041
Y8 0.00374 0.00077 0.00278
Y9 0.00271 0.00071 0.00114
Y10 0.00471 0.00009 -0.00125
Y11 -0.00071 -0.00044 0.00104
Y12 -0.00009 0.00142 -0.00122
Y13 0.00863 0.00130 -0.00583
Y14 0.00079 -0.00115 0.00066
Y15 -0.00030 -0.00090 0.00030
Y16 0.00256 0.00121 -0.00401
Y17 0.00055 -0.00209 0.00134
Y18 -0.00133 -0.00092 -0.00158
Y19 -0.00093 -0.00183 -0.00071
Y20 0.00161 -0.00162 0.00349
Y21 0.00030 0.00144 0.00031
Y22 -0.00098 0.00179 -0.00108
Y23 -0.00086 0.00049 0.00026
Y24 -0.00124 -0.00052 -0.00207
Sn1 0.00570 -0.00861 -0.00715
Sn2 -0.00029 -0.00004 -0.00024
Sn3 0.01071 -0.01090 -0.00559
Sn4 0.00124 0.00157 0.00055
Sn5 0.00064 -0.00147 0.00013
Sn6 0.00427 0.00253 -0.00202
Sn7 -0.00010 -0.00015 0.00098
Sn8 0.00303 0.00027 -0.00140

Y5 moved by -0.00003 0.00607 -0.01372
Zn1 -0.00001 -0.00016 -0.00041
Zn2 -0.00105 0.00044 -0.00563
Y1 0.00101 -0.00045 -0.00097
Y2 -0.00292 0.00117 -0.00282
Y3 -0.00620 0.00789 -0.00493
Y4 -0.00160 -0.00347 -0.00013
Y5 -0.01209 -0.02363 0.06039
Y6 -0.00128 -0.00142 -0.00110
Y7 0.00153 0.00067 0.00027
Y8 0.00326 0.00044 0.00248
Y9 -0.00100 -0.00051 0.00092
Y10 -0.00112 0.00100 -0.00058
Y11 -0.00123 -0.00003 -0.00094
Y12 0.00018 0.00150 -0.00115
Y13 0.00842 -0.00168 -0.00354
Y14 0.00053 0.00123 0.00194
Y15 0.00010 0.00186 -0.00014
Y16 0.00293 -0.00145 -0.00318
Y17 0.00075 -0.00222 0.00069
Y18 0.00109 0.00236 -0.00066
Y19 -0.00048 -0.00115 -0.00076
Y20 -0.00288 0.00186 -0.00810
Y21 0.00014 0.00144 -0.00022
Y22 0.00074 -0.00254 -0.00193
Y23 -0.00035 -0.00076 -0.00330
Y24 -0.00093 -0.00044 -0.00248
Sn1 0.00178 -0.00187 -0.00352
Sn2 0.00025 -0.00012 -0.00086
Sn3 0.00028 0.00017 -0.00239
Sn4 -0.00136 0.00130 -0.00076
Sn5 0.00002 -0.00117 -0.00037
Sn6 0.00706 0.00813 -0.00535
Sn7 -0.00021 0.00006 -0.00124
Sn8 0.00466 0.01155 -0.00921

Y5 moved by 0.00003 -0.00607 0.01372
Zn1 0.00156 -0.00011 0.00126
Zn2 -0.00196 -0.00010 -0.00474
Y1 0.00160 -0.00007 -0.00045
Y2 0.00446 -0.00231 0.00712
Y3 0.00687 -0.00587 0.00489
Y4 0.00256 0.00125 -0.00047
Y5 0.00996 0.02367 -0.05990
Y6 0.00245 0.00098 -0.00209
Y7 0.00090 -0.00036 0.00066
Y8 0.00311 0.00077 0.00330
Y9 -0.00195 0.00073 -0.00043
Y10 0.00119 0.00007 -0.00036
Y11 -0.00089 -0.00043 0.00288
Y12 -0.00113 0.00035 -0.00058
Y13 -0.00953 0.00124 0.00331
Y14 -0.00018 -0.00111 0.00344
Y15 -0.00170 -0.00091 0.00098
Y16 -0.00395 0.00123 0.00514
Y17 -0.00043 -0.00096 0.00177
Y18 -0.00152 0.00110 -0.00210
Y19 -0.00197 -0.00075 -0.00005
Y20 0.00286 -0.00295 0.00920
Y21 -0.00068 0.00028 0.00074
Y22 -0.00122 -0.00022 -0.00158
Y23 0.00134 0.00047 0.00417
Y24 -0.00004 0.00079 0.00355
Sn1 -0.00050 0.00111 0.00269
Sn2 -0.00099 -0.00055 -0.00041
Sn3 -0.00103 -0.00110 0.00167
Sn4 0.00152 0.00087 0.00126
Sn5 0.00094 -0.00078 0.00085
Sn6 -0.00788 -0.00773 0.00548
Sn7 -0.00081 0.00036 0.00081
Sn8 -0.00299 -0.00896 0.00800

Y6 moved by -0.01370 0.00610 -0.00001
Zn1 0.00105 0.00030 0.00093
Zn2 -0.00121 0.00005 -0.00506
Y1 -0.00282 0.00106 -0.00407
Y2 0.00096 -0.00070 0.00233
Y3 0.00038 -0.00125 -0.00218
Y4 -0.00431 0.00546 -0.00735
Y5 -0.00062 -0.00102 -0.00168
Y6 0.05556 -0.02212 -0.01362
Y7 0.00067 -0.00005 0.00045
Y8 0.00305 0.00120 0.00294
Y9 -0.00358 0.00063 0.00007
Y10 -0.00287 -0.00023 -0.00115
Y11 -0.00051 -0.00085 0.00161
Y12 -0.00077 0.00126 -0.00077
Y13 -0.00129 0.00128 0.00071
Y14 -0.00492 -0.00142 0.00683
Y15 -0.00347 -0.00085 0.00933
Y16 -0.00103 0.00101 0.00151
Y17 -0.00039 -0.00175 0.00173
Y18 -0.00905 0.00434 -0.00443
Y19 -0.00178 -0.00124 -0.00018
Y20 0.00070 0.00035 0.00204
Y21 -0.00065 0.00156 0.00067
Y22 -0.00298 -0.00225 -0.00218
Y23 0.00018 0.00040 -0.00029
Y24 -0.00040 -0.00098 0.00139
Sn1 -0.00149 0.00031 0.00021
Sn2 -0.00121 -0.00021 -0.00180
Sn3 -0.00331 -0.00191 0.00072
Sn4 -0.00012 0.00127 0.00083
Sn5 -0.00063 -0.00123 0.00050
Sn6 -0.00839 0.00979 0.00400
Sn7 -0.00093 0.00010 -0.00040
Sn8 -0.00384 0.00771 0.00636

Y6 moved by 0.01370 -0.00610 0.00001
Zn1 0.00047 -0.00059 -0.00008
Zn2 -0.00180 0.00029 -0.00529
Y1 0.00554 -0.00159 0.00284
Y2 0.00035 -0.00043 0.00188
Y3 0.00047 0.00311 0.00226
Y4 0.00515 -0.00753 0.00657
Y5 -0.00150 0.00141 0.00206
Y6 -0.05435 0.02136 0.01050
Y7 0.00173 0.00035 0.00049
Y8 0.00331 0.00002 0.00285
Y9 0.00065 -0.00042 0.00040
Y10 0.00281 0.00130 0.00018
Y11 -0.00161 0.00038 0.00029
Y12 -0.00016 0.00056 -0.00095
Y13 0.00008 -0.00166 -0.00094
Y14 0.00537 0.00154 -0.00164
Y15 0.00190 0.00175 -0.00840
Y16 0.00015 -0.00122 0.00035
Y17 0.00073 -0.00145 0.00073
Y18 0.00903 -0.00111 0.00178
Y19 -0.00065 -0.00068 -0.00065
Y20 -0.00081 -0.00122 -0.00135
Y21 0.00010 0.00022 -0.00016
Y22 0.00260 -0.00041 -0.00132
Y23 0.00082 -0.00068 0.00132
Y24 -0.00058 0.00126 -0.00044
Sn1 0.00273 -0.00113 -0.00098
Sn2 0.00049 -0.00046 0.00053
Sn3 0.00250 0.00106 -0.00140
Sn4 0.00029 0.00090 -0.00036
Sn5 0.00161 -0.00072 -0.00003
Sn6 0.00735 -0.00859 -0.00367
Sn7 -0.00008 0.00033 -0.00004
Sn8 0.00531 -0.00595 -0.00731

Y6 moved by -0.00003 0.00607 -0.01372
Zn1 0.00060 0.00032 0.00033
Zn2 -0.00198 0.00004 -0.00522
Y1 0.00022 0.00105 -0.00040
Y2 -0.00044 -0.00072 0.00153
Y3 -0.00168 -0.00180 -0.00067
Y4 -0.00640 0.00595 -0.00576
Y5 -0.00124 -0.00102 0.00068
Y6 -0.01135 -0.02207 0.04978
Y7 0.00114 -0.00005 -0.00004
Y8 0.00299 0.00119 0.00248
Y9 -0.00171 0.00064 0.00028
Y10 0.00061 -0.00022 0.00043
Y11 -0.00226 -0.00084 -0.00137
Y12 -0.00045 0.00038 -0.00172
Y13 -0.00045 0.00130 -0.00079
Y14 0.00594 -0.00145 -0.00103
Y15 0.00583 -0.00079 -0.00844
Y16 0.00166 0.00097 0.00037
Y17 0.00019 -0.00136 0.00085
Y18 -0.00409 0.00307 -0.00289
Y19 -0.00145 -0.00032 -0.00117
Y20 0.00016 0.00249 0.00101
Y21 -0.00006 0.00115 -0.00019
Y22 0.00207 -0.00094 -0.00062
Y23 0.00104 0.00041 -0.00399
Y24 -0.00090 -0.00317 0.00041
Sn1 0.00517 0.00928 -0.01113
Sn2 -0.00055 -0.00091 -0.00158
Sn3 0.00531 0.00651 -0.00485
Sn4 -0.00019 0.00070 0.00030
Sn5 -0.00071 -0.00066 -0.00003
Sn6 0.00064 0.00092 -0.00178
Sn7 -0.00027 0.00078 -0.00019
Sn8 0.00262 -0.00084 -0.00459

Y6 moved by 0.00003 -0.00607 0.01372
Zn1 0.00094 -0.00059 0.00052
Zn2 -0.00101 0.00030 -0.00513
Y1 0.00255 -0.00162 -0.00080
Y2 0.00176 -0.00043 0.00270
Y3 0.00254 0.00363 0.00074
Y4 0.00714 -0.00803 0.00510
Y5 -0.00091 0.00135 -0.00031
Y6 0.01259 0.02121 -0.05265
Y7 0.00128 0.00034 0.00098
Y8 0.00343 0.00003 0.00330
Y9 -0.00118 -0.00043 0.00016
Y10 -0.00055 0.00130 -0.00136
Y11 0.00012 0.00035 0.00325
Y12 -0.00049 0.00144 0.00001
Y13 -0.00076 -0.00165 0.00055
Y14 -0.00552 0.00150 0.00631
Y15 -0.00764 0.00180 0.00946
Y16 -0.00253 -0.00125 0.00150
Y17 0.00016 -0.00181 0.00161
Y18 0.00368 0.00038 0.00012
Y19 -0.00099 -0.00155 0.00034
Y20 -0.00028 -0.00337 -0.00027
Y21 -0.00044 0.00058 0.00073
Y22 -0.00259 -0.00187 -0.00289
Y23 -0.00004 -0.00065 0.00499
Y24 -0.00007 0.00342 0.00067
Sn1 -0.00356 -0.00938 0.00972
Sn2 -0.00018 0.00024 0.00033
Sn3 -0.00635 -0.00756 0.00423
Sn4 0.00036 0.00147 0.00018
Sn5 0.00166 -0.00129 0.00050
Sn6 -0.00115 -0.00033 0.00180
Sn7 -0.00075 -0.00036 -0.00026
Sn8 -0.00122 0.00281 0.00386

Y7 moved by -0.01370 0.00610 -0.00001
Zn1 0.00515 0.00073 0.00243
Zn2 -0.00143 0.00043 -0.00607
Y1 0.00025 -0.00016 -0.00099
Y2 0.00134 -0.00085 0.00344
Y3 0.00053 -0.00153 -0.00183
Y4 -0.00445 0.00546 -0.00725
Y5 -0.00106 0.00070 0.00050
Y6 0.00005 -0.00044 -0.00167
Y7 0.04806 -0.02384 -0.01739
Y8 0.00339 -0.00226 0.00101
Y9 -0.00024 -0.00048 0.00132
Y10 -0.00008 0.00083 -0.00020
Y11 -0.00512 0.00038 0.00113
Y12 -0.00053 0.00145 -0.00053
Y13 -0.00124 0.00058 0.00164
Y14 -0.00772 -0.00149 0.01118
Y15 -0.00393 -0.00074 0.00519
Y16 -0.00091 0.00126 0.00067
Y17 0.00213 -0.00317 0.00145
Y18 -0.00112 0.00258 -0.00169
Y19 -0.00036 -0.00091 -0.00160
Y20 -0.00068 -0.00115 0.00115
Y21 -0.00113 0.00397 -0.00328
Y22 -0.00113 -0.00110 -0.00234
Y23 -0.00336 -0.00073 -0.00006
Y24 -0.00185 0.00098 0.00043
Sn1 0.00093 -0.00002 0.00012
Sn2 -0.00477 -0.00358 0.00190
Sn3 -0.00092 -0.00029 -0.00177
Sn4 -0.00153 0.00293 0.00072
Sn5 -0.00499 0.00649 0.00746
Sn6 -0.00037 0.00020 -0.00070
Sn7 -0.01290 0.01298 0.00620
Sn8 -0.00002 0.00080 -0.00059

Y7 moved by 0.01370 -0.00610 0.00001
Zn1 -0.00359 -0.00098 -0.00160
Zn2 -0.00156 -0.00008 -0.00430
Y1 0.00238 -0.00038 -0.00043
Y2 -0.00001 -0.00030 0.00085
Y3 0.00031 0.00338 0.00188
Y4 0.00547 -0.00782 0.00686
Y5 -0.00106 -0.00034 -0.00014
Y6 0.00111 -0.00003 -0.00153
Y7 -0.04638 0.02471 0.01818
Y8 0.00296 0.00345 0.00480
Y9 -0.00267 0.00066 -0.00079
Y10 0.00016 0.00026 -0.00072
Y11 0.00300 -0.00090 0.00085
Y12 -0.00043 0.00037 -0.00118
Y13 0.00003 -0.00094 -0.00185
Y14 0.00794 0.00152 -0.00561
Y15 0.00241 0.00175 -0.00443
Y16 0.00006 -0.00155 0.00116
Y17 -0.00180 0.00001 0.00108
Y18 0.00069 0.00093 -0.00109
Y19 -0.00217 -0.00093 0.00072
Y20 0.00055 0.00027 -0.00046
Y21 0.00061 -0.00221 0.00382
Y22 0.00067 -0.00168 -0.00120
Y23 0.00453 0.00046 0.00109
Y24 0.00086 -0.00073 0.00051
Sn1 0.00033 -0.00072 -0.00093
Sn2 0.00407 0.00294 -0.00320
Sn3 0.00011 -0.00056 0.00109
Sn4 0.00176 -0.00070 -0.00029
Sn5 0.00589 -0.00817 -0.00670
Sn6 -0.00017 0.00046 0.00073
Sn7 0.01256 -0.01335 -0.00706
Sn8 0.00139 0.00120 -0.00011

Y7 moved by -0.00003 0.00607 -0.01372
Zn1 0.00160 0.00073 0.00037
Zn2 -0.00136 0.00043 -0.00465
Y1 0.00146 -0.00016 -0.00092
Y2 -0.00012 -0.00086 0.00275
Y3 -0.00137 -0.00138 -0.00030
Y4 -0.00627 0.00528 -0.00574
Y5 -0.00100 0.00068 -0.00001
Y6 0.00056 -0.00042 -0.00211
Y7 -0.01659 -0.02383 0.05251
Y8 0.00252 -0.00226 0.00255
Y9 -0.00199 -0.00046 -0.00369
Y10 0.00084 0.00080 -0.00335
Y11 -0.00083 0.00040 0.00032
Y12 -0.00062 0.00072 0.00073
Y13 -0.00105 0.00054 -0.00127
Y14 0.00744 -0.00142 0.00025
Y15 0.00181 -0.00076 -0.00265
Y16 -0.00004 0.00127 0.00004
Y17 0.00045 -0.00289 -0.00211
Y18 0.00017 0.00289 -0.00211
Y19 -0.00041 -0.00020 -0.00029
Y20 -0.00001 0.00052 0.00021
Y21 -0.00284 0.00370 -0.00690
Y22 0.00015 -0.00143 -0.00278
Y23 0.00091 -0.00073 0.00203
Y24 -0.00119 -0.00068 -0.00051
Sn1 0.00021 -0.00049 -0.00058
Sn2 0.00959 0.00947 -0.00616
Sn3 -0.00015 -0.00082 -0.00112
Sn4 0.00536 0.01226 -0.00890
Sn5 0.00213 -0.00338 -0.00264
Sn6 0.00040 0.00073 -0.00003
Sn7 0.00098 0.00047 -0.00163
Sn8 -0.00072 0.00127 -0.00130

Y7 moved by 0.00003 -0.00607 0.01372
Zn1 -0.00008 -0.00099 0.00045
Zn2 -0.00164 -0.00008 -0.00573
Y1 0.00117 -0.00038 -0.00051
Y2 0.00143 -0.00029 0.00152
Y3 0.00222 0.00321 0.00038
Y4 0.00741 -0.00766 0.00528
Y5 -0.00114 -0.00032 0.00039
Y6 0.00060 -0.00004 -0.00110
Y7 0.01883 0.02446 -0.05188
Y8 0.00383 0.00342 0.00323
Y9 -0.00089 0.00068 0.00437
Y10 -0.00077 0.00025 0.00244
Y11 -0.00129 -0.00087 0.00166
Y12 -0.00030 0.00113 -0.00244
Y13 -0.00017 -0.00096 0.00105
Y14 -0.00718 0.00157 0.00506
Y15 -0.00326 0.00171 0.00338
Y16 -0.00082 -0.00152 0.00179
Y17 -0.00012 -0.00038 0.00451
Y18 -0.00058 0.00058 -0.00062
Y19 -0.00200 -0.00169 -0.00053
Y20 -0.00009 -0.00140 0.00050
Y21 0.00221 -0.00179 0.00715
Y22 -0.00060 -0.00134 -0.00075
Y23 0.00015 0.00044 -0.00101
Y24 0.00020 0.00098 0.00146
Sn1 0.00105 -0.00024 -0.00023
Sn2 -0.00996 -0.00983 0.00482
Sn3 -0.00065 -0.00002 0.00043
Sn4 -0.00553 -0.01079 0.00992
Sn5 -0.00117 0.00148 0.00311
Sn6 -0.00093 -0.00008 0.00008
Sn7 -0.00206 0.00005 0.00123
Sn8 0.00212 0.00072 0.00059

Y8 moved by -0.01370 0.00610 -0.00001
Zn1 0.00009 0.00007 0.00074
Zn2 -0.00638 0.00101 -0.02044
Y1 0.00069 -0.00060 -0.00109
Y2 0.00021 -0.00050 0.00188
Y3 -0.00622 0.00862 -0.00717
Y4 -0.00078 -0.00397 -0.00250
Y5 -0.00161 0.00003 0.00027
Y6 0.00045 0.00034 -0.00183
Y7 0.00142 -0.00272 -0.00019
Y8 0.06496 -0.02533 -0.00161
Y9 -0.00237 0.00056 -0.00022
Y10 0.00187 0.00010 -0.00025
Y11 -0.00395 -0.00039 -0.00019
Y12 -0.00739 0.00596 -0.00267
Y13 -0.00312 -0.00110 0.00227
Y14 -0.00123 0.00156 0.00356
Y15 -0.00089 0.00146 -0.00021
Y16 -0.00254 -0.00139 0.00943
Y17 -0.00074 -0.00297 0.00379
Y18 -0.00012 0.00238 -0.00132
Y19 -0.00462 -0.00383 0.00034
Y20 -0.00121 0.00014 0.00088
Y21 -0.00042 0.00274 0.00066
Y22 -0.00070 -0.00208 -0.00160
Y23 -0.00221 -0.00010 0.00073
Y24 -0.00123 0.00046 0.00121
Sn1 -0.00019 -0.00075 -0.00017
Sn2 -0.00995 0.01146 0.00425
Sn3 -0.00083 -0.00065 -0.00067
Sn4 -0.00547 0.01117 0.00985
Sn5 -0.00107 -0.00130 0.00179
Sn6 -0.00125 0.00058 -0.00114
Sn7 -0.00363 -0.00238 0.00124
Sn8 0.00045 0.00143 0.00038

Y8 moved by 0.01370 -0.00610 0.00001
Zn1 0.00146 -0.00034 0.00011
Zn2 0.00334 -0.00070 0.00976
Y1 0.00195 0.00004 -0.00036
Y2 0.00114 -0.00065 0.00237
Y3 0.00723 -0.00695 0.00749
Y4 0.00175 0.00174 0.00192
Y5 -0.00052 0.00034 0.00012
Y6 0.00072 -0.00081 -0.00138
Y7 0.00098 0.00298 0.00112
Y8 -0.05895 0.02693 0.00750
Y9 -0.00053 -0.00034 0.00069
Y10 -0.00181 0.00097 -0.00059
Y11 0.00200 -0.00007 0.00221
Y12 0.00618 -0.00395 0.00088
Y13 0.00188 0.00071 -0.00242
Y14 0.00156 -0.00146 0.00182
Y15 -0.00069 -0.00053 0.00104
Y16 0.00164 0.00120 -0.00768
Y17 0.00107 -0.00019 -0.00131
Y18 -0.00030 0.00109 -0.00145
Y19 0.00210 0.00187 -0.00117
Y20 0.00110 -0.00102 -0.00016
Y21 -0.00010 -0.00100 -0.00016
Y22 0.00022 -0.00067 -0.00194
Y23 0.00326 -0.00019 0.00030
Y24 0.00022 -0.00018 -0.00023
Sn1 0.00143 0.00001 -0.00063
Sn2 0.00978 -0.01282 -0.00586
Sn3 0.00003 -0.00018 -0.00002
Sn4 0.00558 -0.00870 -0.00900
Sn5 0.00209 -0.00055 -0.00138
Sn6 0.00068 0.00007 0.00119
Sn7 0.00260 0.00283 -0.00170
Sn8 0.00093 0.00056 -0.00106

Y8 moved by -0.00003 0.00607 -0.01372
Zn1 0.00082 0.00007 -0.00033
Zn2 -0.01107 0.00097 -0.02737
Y1 0.00337 -0.00057 -0.00041
Y2 -0.00113 -0.00049 0.00112
Y3 -0.00706 0.00816 -0.00592
Y4 -0.00170 -0.00349 -0.00117
Y5 -0.00095 0.00001 -0.00022
Y6 0.00063 0.00035 -0.00201
Y7 -0.00067 -0.00266 0.00015
Y8 -0.00102 -0.02516 0.07503
Y9 -0.00123 0.00052 -0.00369
Y10 -0.00094 0.00011 -0.00398
Y11 -0.00008 -0.00042 0.00158
Y12 -0.00240 0.00372 -0.00165
Y13 0.00337 -0.00107 -0.00243
Y14 -0.00015 0.00152 0.00186
Y15 0.00133 0.00148 0.00001
Y16 0.00474 -0.00143 -0.00637
Y17 -0.00075 -0.00196 0.00369
Y18 0.00044 0.00102 -0.00196
Y19 0.00028 -0.00159 0.00130
Y20 -0.00062 0.00042 -0.00058
Y21 -0.00041 0.00173 0.00063
Y22 -0.00011 -0.00074 -0.00223
Y23 0.00046 -0.00009 0.00018
Y24 -0.00065 0.00018 -0.00025
Sn1 -0.00056 -0.00028 -0.00072
Sn2 0.00075 0.00055 -0.00221
Sn3 -0.00007 0.00002 -0.00030
Sn4 0.00210 -0.00161 -0.00394
Sn5 0.00623 0.01089 -0.01144
Sn6 -0.00049 -0.00010 -0.00078
Sn7 0.00750 0.00898 -0.00543
Sn8 0.00005 0.00098 -0.00015

Y8 moved by 0.00003 -0.00607 0.01372
Zn1 0.00072 -0.00034 0.00119
Zn2 0.00742 -0.00075 0.01583
Y1 -0.00075 0.00004 -0.00103
Y2 0.00248 -0.00064 0.00313
Y3 0.00817 -0.00647 0.00611
Y4 0.00266 0.00129 0.00063
Y5 -0.00117 0.00036 0.00061
Y6 0.00054 -0.00082 -0.00120
Y7 0.00310 0.00298 0.00081
Y8 0.00787 0.02686 -0.06850
Y9 -0.00167 -0.00037 0.00418
Y10 0.00101 0.00098 0.00320
Y11 -0.00200 -0.00009 0.00038
Y12 0.00145 -0.00187 -0.00003
Y13 -0.00464 0.00074 0.00224
Y14 0.00047 -0.00148 0.00354
Y15 -0.00288 -0.00049 0.00077
Y16 -0.00544 0.00114 0.00805
Y17 0.00104 -0.00117 -0.00135
Y18 -0.00088 0.00245 -0.00082
Y19 -0.00265 -0.00022 -0.00215
Y20 0.00050 -0.00128 0.00128
Y21 -0.00010 0.00002 -0.00016
Y22 -0.00038 -0.00204 -0.00132
Y23 0.00057 -0.00018 0.00085
Y24 -0.00035 0.00009 0.00122
Sn1 0.00182 -0.00047 -0.00011
Sn2 -0.00156 -0.00114 0.00096
Sn3 -0.00072 -0.00085 -0.00040
Sn4 -0.00195 0.00377 0.00442
Sn5 -0.00566 -0.01354 0.01251
Sn6 -0.00006 0.00074 0.00080
Sn7 -0.00825 -0.00829 0.00488
Sn8 0.00131 0.00103 -0.00054

Y9 moved by -0.01370 0.00610 -0.00001
Zn1 0.00101 0.00018 -0.00039
Zn2 -0.00151 0.00079 -0.00602
Y1 0.00195 -0.00022 -0.00089
Y2 0.00133 -0.00125 0.00204
Y3 0.00046 -0.00138 0.00184
Y4 -0.00503 0.00580 0.00699
Y5 -0.00519 -0.00041 0.00068
Y6 -0.00152 0.00028 -0.00185
Y7 0.00240 -0.00043 -0.00010
Y8 0.00226 0.00107 0.00310
Y9 0.05527 -0.02316 0.01555
Y10 0.00054 -0.00165 0.00141
Y11 -0.00192 -0.00047 0.00070
Y12 -0.00142 0.00059 -0.00084
Y13 -0.00158 0.00116 -0.00065
Y14 -0.00391 -0.00133 0.00030
Y15 -0.00206 0.00122 0.00053
Y16 -0.00331 -0.00155 -0.00605
Y17 0.00070 -0.00101 0.00073
Y18 -0.00416 0.00032 -0.00135
Y19 -0.00187 -0.00020 -0.00056
Y20 -0.00072 0.00081 -0.00024
Y21 0.00095 0.00061 -0.00025
Y22 -0.01085 0.00196 0.00065
Y23 0.00052 0.00028 0.00075
Y24 -0.00119 -0.00031 0.00009
Sn1 0.00048 0.00018 -0.00079
Sn2 -0.00152 -0.00005 0.00096
Sn3 -0.00322 -0.00220 -0.00185
Sn4 -0.00193 0.00177 -0.00080
Sn5 -0.00466 0.00728 -0.00846
Sn6 -0.00908 0.01080 -0.00514
Sn7 -0.00083 0.00000 0.00041
Sn8 -0.00037 0.00056 -0.00051

Y9 moved by 0.01370 -0.00610 0.00001
Zn1 0.00053 -0.00046 0.00123
Zn2 -0.00149 -0.00045 -0.00434
Y1 0.00073 -0.00032 -0.00051
Y2 -0.00001 0.00009 0.00217
Y3 0.00045 0.00322 -0.00174
Y4 0.00611 -0.00818 -0.00777
Y5 0.00329 0.00078 -0.00031
Y6 0.00272 -0.00076 -0.00132
Y7 -0.00003 0.00072 0.00100
Y8 0.00409 0.00016 0.00265
Y9 -0.05829 0.02374 -0.01497
Y10 -0.00045 0.00268 -0.00233
Y11 -0.00023 -0.00001 0.00128
Y12 0.00046 0.00126 -0.00086
Y13 0.00037 -0.00152 0.00043
Y14 0.00410 0.00138 0.00488
Y15 0.00047 -0.00030 0.00033
Y16 0.00239 0.00136 0.00796
Y17 -0.00038 -0.00219 0.00169
Y18 0.00366 0.00301 -0.00138
Y19 -0.00058 -0.00169 -0.00026
Y20 0.00062 -0.00168 0.00094
Y21 -0.00148 0.00118 0.00074
Y22 0.01002 -0.00449 -0.00404
Y23 0.00048 -0.00055 0.00032
Y24 0.00018 0.00056 0.00087
Sn1 0.00079 -0.00092 -0.00005
Sn2 0.00078 -0.00063 -0.00223
Sn3 0.00243 0.00141 0.00116
Sn4 0.00214 0.00049 0.00136
Sn5 0.00553 -0.00897 0.00864
Sn6 0.00905 -0.01080 0.00552
Sn7 -0.00018 0.00043 -0.00085
Sn8 0.00175 0.00144 -0.00020

Y9 moved by -0.00003 0.00607 -0.01372
Zn1 0.00072 0.00018 0.00054
Zn2 -0.00280 0.00077 -0.00060
Y1 0.00009 -0.00019 0.00057
Y2 0.00079 -0.00124 0.00145
Y3 0.00770 0.00783 -0.00557
Y4 0.00208 -0.00328 -0.00031
Y5 -0.00195 -0.00041 0.00090
Y6 0.00041 0.00029 -0.00154
Y7 0.00225 -0.00043 -0.00366
Y8 0.00272 0.00108 -0.00105
Y9 0.01383 -0.02347 0.04620
Y10 0.00135 -0.00160 -0.00061
Y11 -0.00139 -0.00048 0.00013
Y12 -0.00082 0.00059 -0.00206
Y13 -0.00016 0.00117 -0.00026
Y14 -0.00508 -0.00133 -0.00075
Y15 -0.00266 0.00124 -0.00023
Y16 -0.00804 -0.00156 -0.00592
Y17 -0.00014 -0.00180 0.00171
Y18 0.00557 0.00391 -0.00121
Y19 -0.00130 -0.00021 -0.00179
Y20 0.00071 -0.00042 -0.00017
Y21 0.00009 0.00136 0.00074
Y22 -0.00090 -0.00172 0.00075
Y23 -0.00002 0.00028 0.00029
Y24 0.00026 0.00091 0.00018
Sn1 0.00225 -0.00025 -0.00088
Sn2 -0.00070 0.00024 -0.00042
Sn3 -0.00125 0.00124 -0.00245
Sn4 -0.00249 -0.00177 -0.00441
Sn5 -0.00534 0.01094 -0.01218
Sn6 -0.00715 0.00744 -0.00581
Sn7 -0.00003 -0.00030 -0.00096
Sn8 0.00141 0.00098 -0.00063

Y9 moved by 0.00003 -0.00607 0.01372
Zn1 0.00081 -0.00045 0.00032
Zn2 -0.00020 -0.00045 -0.00985
Y1 0.00257 -0.00035 -0.00199
Y2 0.00055 0.00011 0.00278
Y3 -0.00661 -0.00584 0.00559
Y4 -0.00113 0.00105 -0.00024
Y5 -0.00010 0.00080 -0.00048
Y6 0.00076 -0.00077 -0.00165
Y7 0.00013 0.00072 0.00441
Y8 0.00362 0.00017 0.00680
Y9 -0.01695 0.02319 -0.04500
Y10 -0.00123 0.00270 -0.00031
Y11 -0.00075 0.00000 0.00185
Y12 -0.00012 0.00124 0.00036
Y13 -0.00105 -0.00151 0.00002
Y14 0.00534 0.00138 0.00604
Y15 0.00109 -0.00029 0.00107
Y16 0.00736 0.00136 0.00787
Y17 0.00047 -0.00138 0.00077
Y18 -0.00599 -0.00048 -0.00158
Y19 -0.00115 -0.00167 0.00095
Y20 -0.00084 -0.00044 0.00087
Y21 -0.00065 0.00036 -0.00013
Y22 0.00051 -0.00105 -0.00427
Y23 0.00100 -0.00055 0.00076
Y24 -0.00127 -0.00068 0.00081
Sn1 -0.00098 -0.00049 0.00006
Sn2 -0.00001 -0.00091 -0.00084
Sn3 0.00040 -0.00213 0.00171
Sn4 0.00264 0.00390 0.00489
Sn5 0.00590 -0.01216 0.01203
Sn6 0.00691 -0.00707 0.00593
Sn7 -0.00097 0.00072 0.00053
Sn8 -0.00004 0.00101 -0.00009

Y10 moved by -0.01370 0.00610 -0.00001
Zn1 0.00026 -0.00029 0.00129
Zn2 -0.00210 0.00028 -0.00444
Y1 0.00103 0.00015 0.00053
Y2 -0.00249 0.00143 0.00606
Y3 -0.00457 0.00740 0.00685
Y4 -0.00029 -0.00367 0.00207
Y5 -0.00573 0.00064 -0.00095
Y6 -0.00221 -0.00100 -0.00101
Y7 0.00107 0.00042 0.00127
Y8 0.00501 0.00016 0.00188
Y9 -0.00093 -0.00205 0.00149
Y10 0.05697 -0.02273 0.01050
Y11 -0.00158 0.00019 0.00198
Y12 -0.00134 0.00139 -0.00101
Y13 -0.01037 -0.00150 -0.00698
Y14 -0.00058 0.00141 0.00013
Y15 -0.00390 -0.00057 -0.00449
Y16 -0.00182 0.00126 0.00076
Y17 0.00142 -0.00107 -0.00119
Y18 0.00087 -0.00071 -0.00015
Y19 -0.00198 -0.00106 -0.00059
Y20 -0.00052 -0.00091 0.00000
Y21 -0.00169 0.00263 0.00174
Y22 0.00072 0.00164 -0.00190
Y23 -0.00002 -0.00019 0.00070
Y24 -0.00096 0.00057 0.00033
Sn1 -0.00046 -0.00077 -0.00053
Sn2 -0.00047 -0.00059 -0.00022
Sn3 -0.01201 0.01035 -0.00549
Sn4 -0.00436 0.00812 -0.00570
Sn5 -0.00148 -0.00055 -0.00075
Sn6 -0.00487 -0.00229 -0.00203
Sn7 -0.00115 0.00057 0.00061
Sn8 0.00052 0.00136 -0.00076

Y10 moved by 0.01370 -0.00610 0.00001
Zn1 0.00125 0.00002 -0.00043
Zn2 -0.00090 0.00006 -0.00593
Y1 0.00160 -0.00068 -0.00193
Y2 0.00351 -0.00253 -0.00164
Y3 0.00555 -0.00568 -0.00698
Y4 0.00126 0.00147 -0.00266
Y5 0.00363 -0.00031 0.00133
Y6 0.00348 0.00055 -0.00218
Y7 0.00133 -0.00013 -0.00033
Y8 0.00134 0.00105 0.00384
Y9 -0.00194 0.00226 -0.00108
Y10 -0.05718 0.02424 -0.01146
Y11 -0.00055 -0.00068 0.00002
Y12 0.00041 0.00044 -0.00070
Y13 0.00898 0.00107 0.00651
Y14 0.00090 -0.00129 0.00523
Y15 0.00237 0.00156 0.00543
Y16 0.00098 -0.00154 0.00110
Y17 -0.00109 -0.00205 0.00360
Y18 -0.00141 0.00425 -0.00258
Y19 -0.00047 -0.00082 -0.00023
Y20 0.00042 0.00003 0.00071
Y21 0.00120 -0.00086 -0.00120
Y22 -0.00121 -0.00442 -0.00165
Y23 0.00102 -0.00007 0.00035
Y24 -0.00001 -0.00032 0.00066
Sn1 0.00170 0.00003 -0.00030
Sn2 -0.00025 -0.00008 -0.00104
Sn3 0.01184 -0.01191 0.00518
Sn4 0.00447 -0.00576 0.00598
Sn5 0.00247 -0.00134 0.00128
Sn6 0.00434 0.00297 0.00210
Sn7 0.00014 -0.00015 -0.00106
Sn8 0.00085 0.00063 0.00005

Y10 moved by -0.00003 0.00607 -0.01372
Zn1 0.00095 -0.00029 0.00006
Zn2 -0.00139 0.00027 -0.00478
Y1 0.00218 0.00013 -0.00085
Y2 0.00425 0.00141 -0.00386
Y3 0.00234 -0.00098 -0.00036
Y4 0.00674 0.00482 -0.00526
Y5 -0.00027 0.00064 0.00008
Y6 -0.00006 -0.00099 -0.00069
Y7 0.00145 0.00044 -0.00246
Y8 0.00338 0.00017 -0.00080
Y9 0.00043 -0.00203 0.00008
Y10 0.01113 -0.02294 0.05519
Y11 -0.00097 0.00019 0.00060
Y12 -0.00103 0.00125 -0.00151
Y13 -0.00943 -0.00150 -0.00197
Y14 -0.00040 0.00139 0.00252
Y15 -0.00421 -0.00057 -0.00319
Y16 -0.00139 0.00127 -0.00009
Y17 0.00322 0.00175 -0.00497
Y18 -0.00165 0.00291 -0.00118
Y19 -0.00166 -0.00091 -0.00107
Y20 0.00006 -0.00110 0.00007
Y21 0.00014 -0.00032 -0.00222
Y22 -0.00181 -0.00201 -0.00287
Y23 0.00066 -0.00020 -0.00014
Y24 -0.00039 0.00076 0.00038
Sn1 0.00099 -0.00072 -0.00080
Sn2 -0.00061 -0.00038 -0.00141
Sn3 -0.00835 0.00735 -0.00550
Sn4 -0.00341 0.01051 -0.00726
Sn5 -0.00046 -0.00283 -0.00223
Sn6 -0.00112 0.00083 -0.00193
Sn7 -0.00128 0.00036 -0.00057
Sn8 0.00197 0.00131 -0.00102

Y10 moved by 0.00003 -0.00607 0.01372
Zn1 0.00057 0.00001 0.00079
Zn2 -0.00162 0.00007 -0.00561
Y1 0.00043 -0.00068 -0.00059
Y2 -0.00313 -0.00255 0.00819
Y3 -0.00146 0.00283 0.00040
Y4 -0.00559 -0.00689 0.00456
Y5 -0.00183 -0.00029 0.00031
Y6 0.00129 0.00054 -0.00248
Y7 0.00092 -0.00012 0.00333
Y8 0.00303 0.00104 0.00640
Y9 -0.00332 0.00227 0.00039
Y10 -0.01107 0.02381 -0.05605
Y11 -0.00119 -0.00066 0.00138
Y12 0.00010 0.00061 -0.00023
Y13 0.00812 0.00106 0.00175
Y14 0.00072 -0.00128 0.00283
Y15 0.00275 0.00155 0.00411
Y16 0.00053 -0.00152 0.00194
Y17 -0.00295 -0.00517 0.00781
Y18 0.00122 0.00057 -0.00157
Y19 -0.00078 -0.00099 0.00025
Y20 -0.00015 0.00020 0.00065
Y21 -0.00066 0.00215 0.00286
Y22 0.00137 -0.00077 -0.00063
Y23 0.00034 -0.00008 0.00119
Y24 -0.00058 -0.00048 0.00059
Sn1 0.00027 -0.00001 -0.00002
Sn2 -0.00011 -0.00030 0.00017
Sn3 0.00784 -0.00844 0.00489
Sn4 0.00331 -0.00779 0.00727
Sn5 0.00141 0.00086 0.00271
Sn6 0.00051 -0.00027 0.00195
Sn7 0.00029 0.00006 0.00013
Sn8 -0.00058 0.00069 0.00033

Y11 moved by -0.01370 0.00610 -0.00001
Zn1 -0.00799 0.00106 0.00282
Zn2 -0.00132 0.00055 -0.00502
Y1 0.00147 -0.00108 0.00012
Y2 0.00111 -0.00115 -0.00045
Y3 0.00019 -0.00119 0.00189
Y4 -0.00468 0.00519 0.00642
Y5 -0.00142 0.00037 0.00002
Y6 0.00115 -0.00082 -0.00278
Y7 -0.00289 0.00082 0.00071
Y8 0.00014 0.00045 0.00387
Y9 -0.00229 -0.00014 -0.00009
Y10 -0.00046 0.00097 -0.00037
Y11 0.05457 -0.02228 0.01218
Y12 -0.00074 0.00131 -0.00162
Y13 -0.00108 0.00054 -0.00172
Y14 -0.00634 -0.00130 -0.00398
Y15 -0.00165 0.00197 0.00081
Y16 -0.00378 -0.00137 -0.00387
Y17 -0.00081 -0.00153 0.00181
Y18 -0.00065 0.00210 -0.00056
Y19 -0.00168 -0.00083 -0.00119
Y20 -0.00016 0.00252 0.00504
Y21 -0.00111 0.00100 -0.00001
Y22 -0.00063 -0.00061 -0.00103
Y23 0.00077 -0.00231 0.00146
Y24 0.00166 -0.00114 -0.00093
Sn1 -0.00089 0.00160 -0.00094
Sn2 -0.00434 -0.00269 -0.00270
Sn3 -0.00053 -0.00006 0.00082
Sn4 0.00030 0.00150 0.00003
Sn5 -0.00050 -0.00145 0.00058
Sn6 -0.00017 -0.00005 0.00031
Sn7 -0.01131 0.01024 -0.00502
Sn8 -0.00393 0.00781 -0.00662

Y11 moved by 0.01370 -0.00610 0.00001
Zn1 0.01018 -0.00131 -0.00229
Zn2 -0.00167 -0.00020 -0.00537
Y1 0.00114 0.00054 -0.00156
Y2 0.00024 0.00000 0.00473
Y3 0.00070 0.00302 -0.00181
Y4 0.00556 -0.00728 -0.00678
Y5 -0.00070 -0.00002 0.00037
Y6 0.00002 0.00037 -0.00039
Y7 0.00524 -0.00047 0.00023
Y8 0.00608 0.00075 0.00191
Y9 -0.00061 0.00033 0.00054
Y10 0.00057 0.00011 -0.00059
Y11 -0.05695 0.02141 -0.01008
Y12 -0.00009 0.00050 -0.00013
Y13 -0.00010 -0.00093 0.00152
Y14 0.00680 0.00142 0.00949
Y15 0.00003 -0.00096 0.00002
Y16 0.00283 0.00108 0.00565
Y17 0.00116 -0.00163 0.00062
Y18 0.00023 0.00138 -0.00220
Y19 -0.00072 -0.00110 0.00034
Y20 0.00007 -0.00341 -0.00428
Y21 0.00061 0.00074 0.00051
Y22 0.00018 -0.00218 -0.00251
Y23 0.00025 0.00203 -0.00038
Y24 -0.00258 0.00135 0.00201
Sn1 0.00214 -0.00239 0.00007
Sn2 0.00359 0.00200 0.00140
Sn3 -0.00027 -0.00077 -0.00150
Sn4 -0.00011 0.00066 0.00046
Sn5 0.00148 -0.00050 -0.00011
Sn6 -0.00040 0.00071 -0.00027
Sn7 0.00973 -0.00921 0.00422
Sn8 0.00538 -0.00605 0.00617

Y11 moved by -0.00003 0.00607 -0.01372
Zn1 0.00746 0.00104 -0.00218
Zn2 -0.00236 0.00055 -0.00501
Y1 0.00116 -0.00108 0.00024
Y2 0.00053 -0.00117 0.00155
Y3 0.00712 0.00749 -0.00493
Y4 0.00245 -0.00365 -0.00059
Y5 -0.00110 0.00037 -0.00170
Y6 0.00125 -0.00082 -0.00384
Y7 0.00132 0.00079 -0.00020
Y8 0.00195 0.00046 0.00348
Y9 -0.00174 -0.00014 -0.00063
Y10 0.00103 0.00096 -0.00086
Y11 0.01016 -0.02177 0.05804
Y12 -0.00098 0.00166 -0.00027
Y13 -0.00056 0.00053 -0.00090
Y14 -0.00869 -0.00129 -0.00139
Y15 -0.00130 0.00195 -0.00101
Y16 -0.00184 -0.00134 -0.00302
Y17 -0.00005 -0.00120 0.00129
Y18 -0.00093 0.00286 -0.00199
Y19 -0.00191 -0.00114 0.00014
Y20 -0.00073 -0.00283 -0.00322
Y21 -0.00034 0.00068 -0.00052
Y22 -0.00092 -0.00137 -0.00248
Y23 0.00184 -0.00231 0.00099
Y24 0.00109 0.00428 -0.00931
Sn1 -0.00094 -0.00231 -0.00365
Sn2 -0.00145 0.00010 -0.00214
Sn3 -0.00085 0.00002 -0.00029
Sn4 0.00137 0.00144 -0.00092
Sn5 0.00059 -0.00139 -0.00036
Sn6 -0.00048 -0.00015 -0.00080
Sn7 -0.00828 0.00727 -0.00435
Sn8 -0.00387 0.01153 -0.00918

Y11 moved by 0.00003 -0.00607 0.01372
Zn1 -0.00580 -0.00132 0.00300
Zn2 -0.00064 -0.00021 -0.00534
Y1 0.00144 0.00053 -0.00166
Y2 0.00082 0.00001 0.00269
Y3 -0.00645 -0.00581 0.00513
Y4 -0.00148 0.00144 0.00004
Y5 -0.00100 -0.00002 0.00212
Y6 -0.00010 0.00037 0.00079
Y7 0.00107 -0.00048 0.00113
Y8 0.00436 0.00075 0.00225
Y9 -0.00116 0.00034 0.00109
Y10 -0.00092 0.00012 -0.00007
Y11 -0.01235 0.02166 -0.05619
Y12 0.00003 0.00020 -0.00148
Y13 -0.00062 -0.00094 0.00068
Y14 0.00913 0.00144 0.00670
Y15 -0.00029 -0.00097 0.00184
Y16 0.00081 0.00107 0.00476
Y17 0.00039 -0.00197 0.00114
Y18 0.00050 0.00060 -0.00075
Y19 -0.00057 -0.00078 -0.00099
Y20 0.00066 0.00185 0.00386
Y21 -0.00016 0.00108 0.00101
Y22 0.00045 -0.00140 -0.00106
Y23 -0.00081 0.00201 0.00006
Y24 -0.00195 -0.00379 0.00994
Sn1 0.00220 0.00161 0.00282
Sn2 0.00079 -0.00068 0.00091
Sn3 0.00003 -0.00086 -0.00039
Sn4 -0.00121 0.00073 0.00139
Sn5 0.00037 -0.00056 0.00084
Sn6 -0.00009 0.00079 0.00084
Sn7 0.00700 -0.00663 0.00384
Sn8 0.00554 -0.01017 0.00902

Y12 moved by 0.00000 -0.01500 0.00000
Zn1 0.00591 -0.03679 0.01331
Zn2 0.00040 0.00104 -0.00692
Y1 -0.00397 -0.00611 -0.01434
Y2 0.00047 0.00048 0.00141
Y3 -0.00041 0.00080 -0.00011
Y4 0.00134 -0.00125 -0.00023
Y5 -0.00182 -0.00030 0.00061
Y6 0.00092 -0.00032 -0.00222
Y7 0.00151 -0.00050 -0.00002
Y8 0.00750 -0.00197 0.00484
Y9 -0.00204 -0.00040 -0.00034
Y10 0.00036 0.00009 -0.00032
Y11 -0.00096 -0.00090 0.00152
Y12 -0.00077 0.07909 -0.00270
Y13 -0.00069 -0.00485 0.00612
Y14 0.00088 -0.00711 -0.00771
Y15 -0.00186 0.00063 0.00112
Y16 -0.00046 -0.00065 0.00141
Y17 -0.00163 -0.00170 0.00386
Y18 -0.00049 0.00267 -0.00105
Y19 -0.00306 -0.00642 0.00206
Y20 -0.00095 -0.00080 0.00226
Y21 0.00044 -0.00054 -0.00074
Y22 -0.00017 -0.00277 -0.00266
Y23 -0.00102 -0.00286 0.00151
Y24 0.00075 -0.00069 0.00048
Sn1 -0.00017 -0.00216 0.00093
Sn2 -0.00065 -0.00058 -0.00050
Sn3 -0.00051 -0.00056 -0.00040
Sn4 -0.00096 -0.00101 -0.00101
Sn5 0.00110 -0.00285 0.00134
Sn6 0.00023 0.00016 -0.00013
Sn7 -0.00014 0.00071 -0.00029
Sn8 0.00089 -0.00160 -0.00108

Y12 moved by 0.00000 0.01500 0.00000
Zn1 -0.00465 0.03838 -0.01316
Zn2 -0.00335 -0.00074 -0.00358
Y1 0.00653 0.00566 0.01271
Y2 0.00090 -0.00163 0.00282
Y3 0.00125 0.00105 0.00018
Y4 -0.00036 -0.00096 -0.00034
Y5 -0.00028 0.00064 -0.00024
Y6 0.00023 -0.00014 -0.00098
Y7 0.00092 0.00083 0.00102
Y8 -0.00104 0.00322 0.00105
Y9 -0.00085 0.00061 0.00081
Y10 -0.00029 0.00096 -0.00063
Y11 -0.00125 0.00043 0.00052
Y12 0.00024 -0.07911 0.00147
Y13 -0.00048 0.00451 -0.00629
Y14 -0.00052 0.00732 0.01328
Y15 0.00025 0.00033 -0.00027
Y16 -0.00040 0.00040 0.00045
Y17 0.00194 -0.00143 -0.00137
Y18 0.00006 0.00079 -0.00175
Y19 0.00058 0.00409 -0.00274
Y20 0.00085 -0.00005 -0.00151
Y21 -0.00095 0.00230 0.00126
Y22 -0.00028 -0.00003 -0.00093
Y23 0.00195 0.00257 -0.00046
Y24 -0.00181 0.00096 0.00048
Sn1 0.00139 0.00142 -0.00172
Sn2 -0.00012 -0.00008 -0.00078
Sn3 -0.00030 -0.00027 -0.00028
Sn4 0.00110 0.00320 0.00146
Sn5 -0.00012 0.00091 -0.00084
Sn6 -0.00078 0.00049 0.00018
Sn7 -0.00087 -0.00028 -0.00017
Sn8 0.00051 0.00366 0.00034

Y12 moved by -0.01370 0.00610 -0.00001
Zn1 -0.00086 0.02172 -0.00710
Zn2 -0.00472 -0.00103 -0.00296
Y1 0.00135 -0.00143 0.00015
Y2 0.00107 -0.00168 0.00271
Y3 0.00087 0.00102 0.00083
Y4 -0.00043 -0.00129 -0.00107
Y5 -0.00109 0.00046 0.00071
Y6 0.00000 -0.00049 -0.00146
Y7 0.00153 0.00153 0.00101
Y8 -0.00344 0.00535 0.00195
Y9 -0.00199 0.00063 0.00027
Y10 -0.00090 0.00085 -0.00102
Y11 -0.00159 -0.00009 0.00023
Y12 0.04444 -0.03186 0.00645
Y13 0.00040 0.00141 -0.00113
Y14 0.00165 0.00364 0.00651
Y15 -0.00141 0.00021 0.00002
Y16 -0.00175 0.00027 0.00106
Y17 -0.00525 -0.00255 0.00553
Y18 0.00002 0.00160 -0.00118
Y19 -0.00134 0.00283 -0.00170
Y20 -0.00395 -0.00077 -0.00325
Y21 -0.00107 0.00157 0.00106
Y22 -0.00078 -0.00029 -0.00160
Y23 -0.00356 -0.00400 0.00016
Y24 -0.00100 0.00067 -0.00071
Sn1 0.00084 -0.00031 -0.00025
Sn2 -0.00198 0.00014 -0.00075
Sn3 -0.00093 -0.00030 0.00025
Sn4 -0.00599 -0.00094 -0.00768
Sn5 -0.00039 0.00013 -0.00107
Sn6 -0.00085 0.00028 -0.00022
Sn7 -0.00219 -0.00036 -0.00047
Sn8 -0.00471 0.00308 0.00474

Y12 moved by 0.01370 -0.00610 0.00001
Zn1 0.00255 -0.02162 0.00786
Zn2 0.00189 0.00118 -0.00768
Y1 0.00131 0.00096 -0.00147
Y2 0.00031 0.00055 0.00152
Y3 0.00002 0.00083 -0.00074
Y4 0.00140 -0.00092 0.00050
Y5 -0.00103 -0.00008 -0.00033
Y6 0.00115 0.00001 -0.00175
Y7 0.00092 -0.00117 -0.00005
Y8 0.01020 -0.00441 0.00395
Y9 -0.00090 -0.00045 0.00021
Y10 0.00099 0.00023 0.00011
Y11 -0.00066 -0.00029 0.00180
Y12 -0.04588 0.03338 -0.00824
Y13 -0.00163 -0.00174 0.00079
Y14 -0.00124 -0.00363 -0.00121
Y15 -0.00019 0.00075 0.00081
Y16 0.00090 -0.00052 0.00077
Y17 0.00564 -0.00059 -0.00318
Y18 -0.00045 0.00184 -0.00162
Y19 -0.00110 -0.00474 0.00090
Y20 0.00362 -0.00007 0.00375
Y21 0.00055 0.00019 -0.00055
Y22 0.00033 -0.00247 -0.00195
Y23 0.00453 0.00364 0.00090
Y24 0.00000 -0.00041 0.00169
Sn1 0.00039 -0.00040 -0.00055
Sn2 0.00124 -0.00080 -0.00051
Sn3 0.00012 -0.00053 -0.00092
Sn4 0.00633 0.00320 0.00847
Sn5 0.00135 -0.00208 0.00155
Sn6 0.00031 0.00037 0.00027
Sn7 0.00116 0.00080 0.00004
Sn8 0.00587 -0.00100 -0.00511

Y12 moved by -0.00003 0.00607 -0.01372
Zn1 -0.00255 0.02926 -0.00943
Zn2 -0.00286 0.00197 -0.00705
Y1 -0.00238 -0.01029 -0.00756
Y2 0.00001 -0.00196 0.00306
Y3 0.00183 0.00093 -0.00030
Y4 -0.00120 -0.00117 -0.00064
Y5 -0.00041 0.00028 -0.00030
Y6 0.00058 -0.00005 -0.00214
Y7 0.00064 -0.00126 0.00153
Y8 0.00095 0.00450 0.00257
Y9 -0.00127 0.00013 -0.00081
Y10 -0.00027 0.00068 -0.00119
Y11 -0.00189 -0.00001 0.00138
Y12 0.00630 -0.03325 0.06089
Y13 0.00002 0.01227 -0.01466
Y14 0.00060 -0.00847 0.00034
Y15 -0.00052 0.00004 0.00013
Y16 -0.00144 -0.00019 0.00059
Y17 0.00666 -0.00132 -0.00718
Y18 -0.00019 0.00110 -0.00138
Y19 -0.00081 -0.00100 -0.00120
Y20 -0.00134 -0.00033 -0.00361
Y21 0.00042 0.00134 0.00098
Y22 0.00025 0.00039 0.00227
Y23 0.00298 0.00355 -0.00055
Y24 -0.00161 0.00205 -0.00043
Sn1 0.00157 0.00050 -0.00185
Sn2 -0.00064 -0.00063 -0.00043
Sn3 0.00002 -0.00022 -0.00054
Sn4 -0.00719 -0.00004 -0.00650
Sn5 -0.00067 -0.00005 -0.00093
Sn6 -0.00104 0.00020 -0.00030
Sn7 -0.00022 0.00019 0.00036
Sn8 0.00566 0.00083 -0.00512

Y12 moved by 0.00003 -0.00607 0.01372
Zn1 0.00399 -0.02867 0.01022
Zn2 -0.00013 -0.00170 -0.00339
Y1 0.00504 0.00970 0.00616
Y2 0.00136 0.00079 0.00117
Y3 -0.00096 0.00092 0.00039
Y4 0.00218 -0.00104 0.00008
Y5 -0.00170 0.00007 0.00069
Y6 0.00055 -0.00042 -0.00105
Y7 0.00170 0.00153 -0.00060
Y8 0.00545 -0.00332 0.00320
Y9 -0.00162 0.00006 0.00129
Y10 0.00035 0.00039 0.00025
Y11 -0.00025 -0.00049 0.00061
Y12 -0.00727 0.03455 -0.06317
Y13 -0.00125 -0.01293 0.01491
Y14 -0.00025 0.00855 0.00489
Y15 -0.00111 0.00093 0.00072
Y16 0.00058 -0.00005 0.00126
Y17 -0.00610 -0.00178 0.00946
Y18 -0.00024 0.00239 -0.00139
Y19 -0.00161 -0.00091 0.00044
Y20 0.00106 -0.00049 0.00418
Y21 -0.00091 0.00039 -0.00045
Y22 -0.00071 -0.00316 -0.00580
Y23 -0.00202 -0.00385 0.00157
Y24 0.00058 -0.00182 0.00142
Sn1 -0.00032 -0.00126 0.00103
Sn2 -0.00009 -0.00005 -0.00085
Sn3 -0.00084 -0.00062 -0.00015
Sn4 0.00770 0.00230 0.00729
Sn5 0.00163 -0.00190 0.00138
Sn6 0.00050 0.00044 0.00035
Sn7 -0.00078 0.00022 -0.00080
Sn8 -0.00454 0.00123 0.00468

Y13 moved by -0.01370 0.00610 -0.00001
Zn1 -0.00113 -0.00077 0.00055
Zn2 -0.00146 -0.00004 -0.00427
Y1 0.00059 -0.00048 0.00018
Y2 -0.00036 -0.00042 0.00232
Y3 -0.00390 0.00246 -0.00021
Y4 -0.00247 -0.00144 -0.00040
Y5 -0.01032 -0.00131 0.00928
Y6 -0.00011 0.00125 -0.00145
Y7 0.00057 0.00089 0.00004
Y8 0.00072 -0.00028 0.00682
Y9 -0.00242 0.00143 0.00067
Y10 -0.00953 -0.00072 -0.00911
Y11 -0.00154 0.00052 0.00102
Y12 0.00069 0.00269 -0.00495
Y13 0.07673 -0.03941 0.00007
Y14 0.00377 -0.00017 0.00241
Y15 -0.00031 0.00057 0.00079
Y16 -0.00027 -0.00010 0.00081
Y17 0.00023 -0.00161 0.00079
Y18 0.00214 0.00388 0.00295
Y19 -0.00044 0.00109 0.00501
Y20 -0.00001 0.00056 0.00007
Y21 -0.00013 0.00080 -0.00011
Y22 0.00149 0.00332 -0.00695
Y23 -0.00394 -0.00146 -0.00493
Y24 -0.00046 -0.00050 0.00031
Sn1 -0.00635 -0.00884 -0.00212
Sn2 0.00104 0.00001 -0.00032
Sn3 0.00184 -0.00031 -0.00014
Sn4 -0.00680 -0.00578 0.00175
Sn5 -0.01753 0.01834 0.00358
Sn6 0.00035 0.00006 0.00018
Sn7 -0.00016 0.00016 0.00003
Sn8 -0.02050 0.02561 -0.00467

Y13 moved by 0.01370 -0.00610 0.00001
Zn1 0.00262 0.00049 0.00033
Zn2 -0.00153 0.00037 -0.00608
Y1 0.00204 -0.00006 -0.00162
Y2 0.00168 -0.00073 0.00192
Y3 0.00477 -0.00061 0.00028
Y4 0.00343 -0.00078 -0.00018
Y5 0.00797 0.00162 -0.00870
Y6 0.00127 -0.00169 -0.00175
Y7 0.00184 -0.00063 0.00091
Y8 0.00573 0.00154 -0.00118
Y9 -0.00047 -0.00125 -0.00022
Y10 0.00981 0.00184 0.00838
Y11 -0.00058 -0.00097 0.00096
Y12 -0.00156 -0.00094 0.00341
Y13 -0.07761 0.03886 -0.00004
Y14 -0.00345 0.00027 0.00293
Y15 -0.00130 0.00039 0.00003
Y16 -0.00058 -0.00014 0.00102
Y17 0.00012 -0.00154 0.00163
Y18 -0.00251 -0.00051 -0.00584
Y19 -0.00207 -0.00287 -0.00568
Y20 -0.00012 -0.00140 0.00062
Y21 -0.00039 0.00092 0.00061
Y22 -0.00205 -0.00600 0.00330
Y23 0.00479 0.00113 0.00580
Y24 -0.00054 0.00076 0.00064
Sn1 0.00763 0.00798 0.00130
Sn2 -0.00176 -0.00068 -0.00091
Sn3 -0.00265 -0.00052 -0.00055
Sn4 0.00695 0.00804 -0.00128
Sn5 0.01942 -0.02146 -0.00326
Sn6 -0.00090 0.00059 -0.00011
Sn7 -0.00084 0.00026 -0.00049
Sn8 0.02084 -0.02227 0.00381

Y13 moved by -0.00003 0.00607 -0.01372
Zn1 -0.00108 -0.00078 0.00085
Zn2 -0.00144 -0.00006 -0.00652
Y1 0.00015 -0.00047 0.00133
Y2 0.00066 -0.00038 -0.00279
Y3 -0.00019 0.00166 -0.00041
Y4 0.00122 -0.00065 -0.00063
Y5 0.00452 -0.00127 -0.00324
Y6 0.00141 0.00124 -0.00229
Y7 0.00294 0.00092 -0.00070
Y8 0.00556 -0.00031 0.00055
Y9 -0.00197 0.00144 0.00009
Y10 -0.00671 -0.00072 -0.00234
Y11 -0.00267 0.00052 0.00021
Y12 0.00127 0.00862 -0.01804
Y13 -0.00038 -0.03920 0.05772
Y14 0.00022 -0.00017 0.00278
Y15 -0.00092 0.00057 0.00073
Y16 -0.00080 -0.00009 0.00107
Y17 0.00019 -0.00107 0.00055
Y18 0.00090 -0.00259 -0.00199
Y19 0.00023 -0.00476 -0.00795
Y20 0.00039 0.00050 -0.00003
Y21 -0.00017 0.00027 -0.00037
Y22 0.00030 0.00958 -0.01172
Y23 -0.00363 -0.00144 -0.00295
Y24 -0.00009 -0.00045 0.00019
Sn1 0.00615 0.00584 0.00041
Sn2 0.00038 -0.00016 -0.00005
Sn3 0.00072 -0.00031 -0.00096
Sn4 0.00654 0.00845 -0.00152
Sn5 -0.00467 0.00463 0.00034
Sn6 -0.00075 0.00005 -0.00066
Sn7 -0.00082 0.00032 0.00033
Sn8 -0.00746 0.01030 -0.00198

Y13 moved by 0.00003 -0.00607 0.01372
Zn1 0.00256 0.00048 0.00005
Zn2 -0.00155 0.00038 -0.00384
Y1 0.00252 -0.00007 -0.00267
Y2 0.00064 -0.00072 0.00749
Y3 0.00106 0.00018 0.00050
Y4 -0.00026 -0.00155 0.00006
Y5 -0.00666 0.00166 0.00360
Y6 -0.00025 -0.00170 -0.00094
Y7 -0.00054 -0.00058 0.00163
Y8 0.00088 0.00150 0.00521
Y9 -0.00089 -0.00123 0.00037
Y10 0.00683 0.00183 0.00139
Y11 0.00056 -0.00096 0.00177
Y12 -0.00217 -0.00651 0.01598
Y13 -0.00081 0.03863 -0.05790
Y14 0.00010 0.00026 0.00254
Y15 -0.00071 0.00040 0.00011
Y16 -0.00005 -0.00015 0.00077
Y17 0.00014 -0.00207 0.00187
Y18 -0.00131 0.00605 -0.00092
Y19 -0.00265 0.00282 0.00712
Y20 -0.00051 -0.00133 0.00069
Y21 -0.00033 0.00144 0.00085
Y22 -0.00079 -0.01276 0.00830
Y23 0.00452 0.00113 0.00394
Y24 -0.00093 0.00068 0.00073
Sn1 -0.00486 -0.00652 -0.00125
Sn2 -0.00109 -0.00053 -0.00122
Sn3 -0.00152 -0.00053 0.00028
Sn4 -0.00627 -0.00620 0.00207
Sn5 0.00561 -0.00653 0.00012
Sn6 0.00020 0.00060 0.00072
Sn7 -0.00020 0.00010 -0.00077
Sn8 0.00873 -0.00820 0.00136

Y14 moved by -0.01370 0.00610 -0.00001
Zn1 -0.00132 0.00053 -0.00020
Zn2 -0.00212 0.00001 -0.00597
Y1 0.00122 -0.00031 -0.00020
Y2 -0.00191 -0.00209 0.00241
Y3 -0.00354 0.00034 0.00012
Y4 -0.00583 0.00087 -0.00020
Y5 -0.00167 0.00137 0.00053
Y6 -0.00465 -0.00175 0.00423
Y7 -0.00658 -0.00133 0.00771
Y8 0.00179 0.00210 0.00259
Y9 -0.00538 -0.00123 -0.00488
Y10 -0.00069 0.00186 -0.00103
Y11 -0.00771 -0.00162 -0.00797
Y12 0.00089 0.00452 0.00499
Y13 0.00301 -0.00040 -0.00005
Y14 0.07855 -0.03875 0.00361
Y15 -0.00022 0.00049 -0.00036
Y16 0.00016 0.00001 0.00162
Y17 0.00004 -0.00153 0.00156
Y18 0.00220 0.00293 -0.00749
Y19 0.00085 0.00132 -0.00472
Y20 0.00016 0.00055 -0.00012
Y21 -0.00018 0.00094 0.00090
Y22 0.00231 0.00115 0.00269
Y23 -0.00029 0.00151 0.00026
Y24 -0.00050 -0.00061 -0.00022
Sn1 -0.02009 0.02344 0.00264
Sn2 0.00005 -0.00049 -0.00063
Sn3 -0.00011 -0.00060 -0.00033
Sn4 -0.01848 0.02026 -0.00179
Sn5 -0.00621 -0.00698 -0.00024
Sn6 0.00094 0.00039 0.00008
Sn7 0.00140 -0.00016 -0.00023
Sn8 -0.00610 -0.00676 0.00072

Y14 moved by 0.01370 -0.00610 0.00001
Zn1 0.00283 -0.00082 0.00108
Zn2 -0.00087 0.00033 -0.00441
Y1 0.00141 -0.00024 -0.00122
Y2 0.00324 0.00095 0.00181
Y3 0.00443 0.00152 -0.00005
Y4 0.00681 -0.00310 -0.00039
Y5 -0.00046 -0.00097 -0.00017
Y6 0.00564 0.00123 -0.00724
Y7 0.00909 0.00169 -0.00692
Y8 0.00457 -0.00091 0.00320
Y9 0.00263 0.00148 0.00551
Y10 0.00079 -0.00083 0.00008
Y11 0.00543 0.00111 0.00979
Y12 -0.00194 -0.00261 -0.00657
Y13 -0.00422 0.00003 -0.00015
Y14 -0.07797 0.03871 0.00152
Y15 -0.00137 0.00048 0.00122
Y16 -0.00101 -0.00025 0.00024
Y17 0.00029 -0.00166 0.00092
Y18 -0.00270 0.00064 0.00450
Y19 -0.00325 -0.00331 0.00405
Y20 -0.00028 -0.00143 0.00084
Y21 -0.00033 0.00082 -0.00036
Y22 -0.00278 -0.00399 -0.00644
Y23 0.00129 -0.00176 0.00082
Y24 -0.00050 0.00089 0.00121
Sn1 0.02027 -0.02280 -0.00333
Sn2 -0.00077 -0.00019 -0.00065
Sn3 -0.00069 -0.00024 -0.00034
Sn4 0.01966 -0.01939 0.00243
Sn5 0.00716 0.00517 0.00073
Sn6 -0.00149 0.00026 -0.00006
Sn7 -0.00242 0.00058 -0.00020
Sn8 0.00748 0.00863 -0.00142

Y14 moved by -0.00003 0.00607 -0.01372
Zn1 -0.00169 0.00053 -0.00376
Zn2 -0.00128 0.00004 -0.00578
Y1 0.00164 -0.00032 0.00030
Y2 0.00014 -0.00208 0.00114
Y3 0.00159 0.00156 0.00002
Y4 -0.00070 -0.00036 -0.00030
Y5 0.00095 0.00134 -0.00056
Y6 0.00474 -0.00168 -0.00523
Y7 0.00959 -0.00137 -0.00192
Y8 0.00406 0.00212 0.00204
Y9 -0.00369 -0.00124 -0.00315
Y10 -0.00251 0.00187 -0.00060
Y11 -0.00783 -0.00161 -0.00302
Y12 -0.00119 -0.00580 -0.00224
Y13 -0.00086 -0.00040 0.00001
Y14 0.00140 -0.03839 0.06796
Y15 -0.00118 0.00049 0.00116
Y16 0.00014 0.00000 0.00149
Y17 -0.00018 -0.00253 0.00037
Y18 -0.00159 0.01089 -0.02021
Y19 -0.00132 0.01178 -0.01205
Y20 0.00097 -0.00041 -0.00060
Y21 -0.00042 0.00195 -0.00030
Y22 -0.00153 -0.00695 -0.01024
Y23 -0.00012 0.00149 -0.00041
Y24 0.00029 0.00036 -0.00070
Sn1 -0.00516 0.00536 0.00015
Sn2 -0.00126 -0.00060 -0.00075
Sn3 -0.00088 -0.00059 -0.00003
Sn4 -0.00662 0.00971 -0.00136
Sn5 0.00607 0.00399 0.00030
Sn6 0.00016 0.00039 0.00041
Sn7 0.00010 -0.00003 -0.00038
Sn8 0.00816 0.01053 -0.00175

Y14 moved by 0.00003 -0.00607 0.01372
Zn1 0.00311 -0.00080 0.00420
Zn2 -0.00171 0.00031 -0.00459
Y1 0.00105 -0.00024 -0.00182
Y2 0.00115 0.00096 0.00300
Y3 -0.00071 0.00028 0.00004
Y4 0.00167 -0.00187 -0.00029
Y5 -0.00308 -0.00101 0.00094
Y6 -0.00372 0.00126 0.00209
Y7 -0.00718 0.00164 0.00290
Y8 0.00231 -0.00091 0.00372
Y9 0.00090 0.00147 0.00366
Y10 0.00260 -0.00083 -0.00032
Y11 0.00568 0.00110 0.00508
Y12 0.00024 0.00755 0.00068
Y13 -0.00036 0.00003 -0.00024
Y14 -0.00101 0.03862 -0.06268
Y15 -0.00042 0.00048 -0.00033
Y16 -0.00098 -0.00025 0.00035
Y17 0.00052 -0.00065 0.00213
Y18 0.00121 -0.00777 0.01778
Y19 -0.00113 -0.01326 0.01108
Y20 -0.00109 -0.00044 0.00135
Y21 -0.00013 -0.00019 0.00086
Y22 0.00111 0.00433 0.00673
Y23 0.00113 -0.00177 0.00149
Y24 -0.00129 -0.00009 0.00169
Sn1 0.00641 -0.00614 -0.00091
Sn2 0.00054 -0.00007 -0.00053
Sn3 0.00008 -0.00024 -0.00065
Sn4 0.00684 -0.00763 0.00181
Sn5 -0.00510 -0.00596 0.00023
Sn6 -0.00072 0.00027 -0.00035
Sn7 -0.00109 0.00045 -0.00009
Sn8 -0.00686 -0.00863 0.00099

Y15 moved by -0.01370 0.00610 -0.00001
Zn1 -0.00024 -0.00034 0.00053
Zn2 -0.00137 -0.00031 -0.00412
Y1 0.00022 -0.00001 -0.00064
Y2 0.00171 -0.00043 0.00130
Y3 -0.00022 0.00140 0.00122
Y4 -0.00029 -0.00040 -0.00064
Y5 -0.00159 0.00158 0.00108
Y6 -0.00213 -0.00152 0.00511
Y7 -0.00198 -0.00111 0.00304
Y8 0.00308 0.00161 0.00499
Y9 -0.00271 0.00089 -0.00162
Y10 -0.00311 -0.00055 -0.00398
Y11 -0.00191 0.00122 0.00049
Y12 -0.00146 -0.00012 -0.00081
Y13 -0.00011 -0.00009 -0.00022
Y14 0.00074 0.00005 0.00231
Y15 0.05267 -0.03836 0.00073
Y16 -0.00071 -0.00037 0.00104
Y17 -0.00634 -0.00426 0.00096
Y18 -0.00010 0.00282 -0.00118
Y19 -0.00236 -0.00006 -0.00070
Y20 -0.00095 -0.00387 0.00107
Y21 -0.01577 0.00711 -0.00043
Y22 -0.00001 -0.00225 -0.00177
Y23 -0.00235 -0.00142 -0.00559
Y24 -0.01057 0.00964 0.00068
Sn1 0.00015 -0.00048 0.00034
Sn2 -0.00171 0.00843 0.00667
Sn3 -0.00024 0.00478 0.00441
Sn4 0.00057 0.00097 0.00064
Sn5 0.00109 -0.00062 -0.00041
Sn6 -0.00207 0.00878 -0.00736
Sn7 0.00003 0.00650 -0.00593
Sn8 0.00003 0.00080 -0.00123

Y15 moved by 0.01370 -0.00610 0.00001
Zn1 0.00178 0.00006 0.00033
Zn2 -0.00161 0.00063 -0.00626
Y1 0.00272 -0.00051 -0.00076
Y2 -0.00030 -0.00072 0.00297
Y3 0.00112 0.00045 -0.00113
Y4 0.00125 -0.00181 0.00006
Y5 -0.00056 -0.00120 -0.00071
Y6 0.00325 0.00109 -0.00835
Y7 0.00436 0.00138 -0.00203
Y8 0.00329 -0.00035 0.00080
Y9 -0.00019 -0.00066 0.00211
Y10 0.00315 0.00159 0.00296
Y11 -0.00022 -0.00169 0.00151
Y12 0.00044 0.00194 -0.00089
Y13 -0.00110 -0.00028 -0.00002
Y14 -0.00041 0.00004 0.00308
Y15 -0.05403 0.03914 0.00014
Y16 -0.00018 0.00011 0.00079
Y17 0.00666 0.00105 0.00148
Y18 -0.00035 0.00067 -0.00159
Y19 -0.00014 -0.00183 -0.00012
Y20 0.00069 0.00304 -0.00037
Y21 0.01490 -0.00510 0.00094
Y22 -0.00049 -0.00054 -0.00181
Y23 0.00334 0.00118 0.00666
Y24 0.00971 -0.00979 0.00029
Sn1 0.00113 -0.00027 -0.00116
Sn2 0.00105 -0.00903 -0.00784
Sn3 -0.00058 -0.00557 -0.00508
Sn4 -0.00041 0.00118 -0.00014
Sn5 -0.00013 -0.00133 0.00086
Sn6 0.00159 -0.00803 0.00728
Sn7 -0.00107 -0.00603 0.00546
Sn8 0.00136 0.00119 0.00054

Y15 moved by -0.00003 0.00607 -0.01372
Zn1 0.00160 -0.00034 0.00048
Zn2 -0.00252 -0.00031 -0.00733
Y1 0.00040 -0.00003 -0.00206
Y2 0.00124 -0.00043 0.00151
Y3 0.00029 0.00033 -0.00322
Y4 0.00022 0.00064 -0.00507
Y5 -0.00095 0.00159 -0.00036
Y6 0.00955 -0.00156 -0.01066
Y7 0.00593 -0.00108 -0.00249
Y8 0.00256 0.00158 0.00251
Y9 -0.00134 0.00089 -0.00043
Y10 -0.00500 -0.00055 -0.00418
Y11 -0.00067 0.00121 -0.00043
Y12 -0.00050 0.00148 -0.00070
Y13 -0.00023 -0.00009 0.00020
Y14 -0.00063 0.00005 0.00344
Y15 -0.00029 -0.03802 0.07895
Y16 0.00064 -0.00036 0.00436
Y17 0.00391 -0.00179 0.00247
Y18 -0.00027 0.00196 -0.00120
Y19 -0.00142 -0.00164 -0.00060
Y20 0.00517 0.00157 0.00234
Y21 -0.00532 0.00449 0.00113
Y22 -0.00016 -0.00140 -0.00176
Y23 -0.00746 -0.00143 -0.00798
Y24 -0.00453 0.00435 0.00188
Sn1 0.00078 -0.00050 0.00160
Sn2 0.00072 -0.00794 -0.00821
Sn3 -0.00181 -0.00782 -0.00715
Sn4 0.00014 0.00128 0.00171
Sn5 0.00063 -0.00092 0.00069
Sn6 -0.00376 0.02179 -0.01929
Sn7 0.00243 0.02214 -0.02016
Sn8 0.00067 0.00083 0.00002

Y15 moved by 0.00003 -0.00607 0.01372
Zn1 -0.00005 0.00006 0.00038
Zn2 -0.00044 0.00065 -0.00303
Y1 0.00226 -0.00052 0.00067
Y2 0.00009 -0.00071 0.00272
Y3 0.00059 0.00152 0.00331
Y4 0.00074 -0.00287 0.00450
Y5 -0.00118 -0.00120 0.00075
Y6 -0.00819 0.00105 0.00725
Y7 -0.00368 0.00143 0.00357
Y8 0.00381 -0.00039 0.00326
Y9 -0.00154 -0.00064 0.00088
Y10 0.00494 0.00157 0.00311
Y11 -0.00147 -0.00171 0.00242
Y12 -0.00046 0.00034 -0.00101
Y13 -0.00100 -0.00029 -0.00042
Y14 0.00095 0.00004 0.00195
Y15 -0.00108 0.03909 -0.07824
Y16 -0.00153 0.00012 -0.00251
Y17 -0.00340 -0.00131 -0.00004
Y18 -0.00019 0.00153 -0.00158
Y19 -0.00106 -0.00025 -0.00021
Y20 -0.00540 -0.00253 -0.00158
Y21 0.00493 -0.00283 -0.00055
Y22 -0.00033 -0.00138 -0.00177
Y23 0.00865 0.00119 0.00921
Y24 0.00341 -0.00400 -0.00098
Sn1 0.00048 -0.00024 -0.00241
Sn2 -0.00146 0.00738 0.00694
Sn3 0.00100 0.00688 0.00647
Sn4 0.00007 0.00089 -0.00123
Sn5 0.00032 -0.00104 -0.00022
Sn6 0.00305 -0.01993 0.01837
Sn7 -0.00358 -0.02305 0.02076
Sn8 0.00072 0.00117 -0.00072

Y16 moved by -0.01370 0.00610 -0.00001
Zn1 -0.00056 -0.00037 -0.00015
Zn2 -0.00836 0.00072 -0.00114
Y1 0.00025 -0.00137 0.00071
Y2 0.00147 -0.00057 0.00204
Y3 0.00059 0.00175 -0.00143
Y4 0.00055 -0.00052 0.00015
Y5 -0.00406 -0.00115 0.00358
Y6 0.00000 0.00087 0.00050
Y7 0.00073 0.00154 0.00086
Y8 0.00114 -0.00068 0.00796
Y9 -0.00427 -0.00138 -0.00747
Y10 -0.00134 0.00194 -0.00141
Y11 -0.00434 -0.00144 -0.00026
Y12 -0.00189 0.00110 -0.00175
Y13 -0.00045 -0.00016 -0.00051
Y14 0.00075 0.00016 0.00324
Y15 -0.00106 0.00024 0.00151
Y16 0.06713 -0.03768 -0.00040
Y17 -0.01162 0.01173 0.00187
Y18 0.00000 0.00099 -0.00132
Y19 -0.00249 -0.00068 -0.00155
Y20 -0.01884 0.00841 0.00018
Y21 -0.00217 -0.00687 -0.00005
Y22 0.00014 -0.00061 -0.00149
Y23 -0.00035 0.00081 -0.00165
Y24 -0.00887 -0.00476 -0.00052
Sn1 0.00095 -0.00054 -0.00081
Sn2 -0.00147 0.00773 -0.00710
Sn3 -0.00065 0.00507 -0.00593
Sn4 -0.00015 0.00107 -0.00082
Sn5 0.00012 -0.00120 0.00069
Sn6 -0.00235 0.00890 0.00698
Sn7 0.00051 0.00573 0.00528
Sn8 0.00096 0.00120 0.00020

Y16 moved by 0.01370 -0.00610 0.00001
Zn1 0.00210 0.00012 0.00103
Zn2 0.00479 -0.00038 -0.00906
Y1 0.00234 0.00087 -0.00211
Y2 -0.00023 -0.00059 0.00222
Y3 0.00028 0.00009 0.00154
Y4 0.00039 -0.00169 -0.00073
Y5 0.00200 0.00155 -0.00329
Y6 0.00118 -0.00137 -0.00369
Y7 0.00170 -0.00126 0.00008
Y8 0.00530 0.00188 -0.00222
Y9 0.00143 0.00154 0.00791
Y10 0.00145 -0.00087 0.00049
Y11 0.00226 0.00099 0.00238
Y12 0.00095 0.00072 0.00004
Y13 -0.00076 -0.00022 0.00025
Y14 -0.00041 -0.00008 0.00213
Y15 -0.00053 0.00072 -0.00066
Y16 -0.06802 0.03754 0.00217
Y17 0.01180 -0.01449 0.00054
Y18 -0.00039 0.00248 -0.00148
Y19 0.00006 -0.00120 0.00073
Y20 0.01908 -0.00962 0.00051
Y21 0.00178 0.00854 0.00053
Y22 -0.00056 -0.00216 -0.00204
Y23 0.00136 -0.00112 0.00271
Y24 0.00791 0.00516 0.00150
Sn1 0.00032 -0.00019 -0.00001
Sn2 0.00070 -0.00850 0.00591
Sn3 -0.00009 -0.00591 0.00522
Sn4 0.00029 0.00110 0.00129
Sn5 0.00081 -0.00075 -0.00021
Sn6 0.00175 -0.00835 -0.00701
Sn7 -0.00147 -0.00534 -0.00573
Sn8 0.00043 0.00080 -0.00092

Y16 moved by -0.00003 0.00607 -0.01372
Zn1 -0.00008 -0.00039 0.00071
Zn2 0.00022 0.00073 -0.00805
Y1 0.00033 -0.00137 -0.00318
Y2 0.00101 -0.00056 0.00193
Y3 0.00063 0.00310 -0.00558
Y4 0.00060 -0.00188 -0.00400
Y5 0.00399 -0.00119 -0.00405
Y6 0.00116 0.00090 -0.00216
Y7 0.00098 0.00155 -0.00040
Y8 0.01167 -0.00065 -0.00425
Y9 -0.00854 -0.00136 -0.00672
Y10 -0.00011 0.00195 -0.00148
Y11 -0.00575 -0.00143 -0.00281
Y12 -0.00022 0.00157 -0.00088
Y13 -0.00069 -0.00016 0.00004
Y14 0.00085 0.00016 0.00325
Y15 -0.00067 0.00025 0.00385
Y16 -0.00170 -0.03764 0.07680
Y17 -0.00476 -0.00041 0.00346
Y18 -0.00063 0.00205 -0.00150
Y19 -0.00082 -0.00117 -0.00067
Y20 -0.00528 -0.00046 0.00291
Y21 0.00453 0.00506 0.00148
Y22 -0.00050 -0.00164 -0.00169
Y23 0.00045 0.00080 -0.00029
Y24 0.00481 0.00420 0.00227
Sn1 0.00041 -0.00054 -0.00003
Sn2 -0.00362 0.01924 -0.01897
Sn3 0.00221 0.02091 -0.02028
Sn4 0.00003 0.00076 0.00088
Sn5 0.00032 -0.00091 0.00237
Sn6 0.00052 -0.00637 -0.00686
Sn7 -0.00176 -0.00633 -0.00710
Sn8 0.00041 0.00121 0.00099

Y16 moved by 0.00003 -0.00607 0.01372
Zn1 0.00160 0.00011 0.00015
Zn2 -0.00324 -0.00037 -0.00232
Y1 0.00229 0.00082 0.00177
Y2 0.00032 -0.00058 0.00231
Y3 0.00026 -0.00125 0.00566
Y4 0.00035 -0.00034 0.00343
Y5 -0.00595 0.00150 0.00429
Y6 0.00000 -0.00132 -0.00103
Y7 0.00146 -0.00126 0.00133
Y8 -0.00546 0.00192 0.01019
Y9 0.00549 0.00152 0.00706
Y10 0.00024 -0.00084 0.00056
Y11 0.00379 0.00100 0.00495
Y12 -0.00073 0.00026 -0.00084
Y13 -0.00049 -0.00023 -0.00027
Y14 -0.00052 -0.00007 0.00212
Y15 -0.00091 0.00071 -0.00303
Y16 0.00062 0.03725 -0.07489
Y17 0.00522 -0.00285 -0.00097
Y18 0.00024 0.00142 -0.00127
Y19 -0.00161 -0.00071 -0.00014
Y20 0.00495 -0.00032 -0.00224
Y21 -0.00491 -0.00324 -0.00105
Y22 0.00005 -0.00113 -0.00185
Y23 0.00055 -0.00111 0.00136
Y24 -0.00601 -0.00399 -0.00125
Sn1 0.00085 -0.00020 -0.00080
Sn2 0.00305 -0.02115 0.01868
Sn3 -0.00286 -0.02043 0.01855
Sn4 0.00011 0.00140 -0.00039
Sn5 0.00064 -0.00104 -0.00189
Sn6 -0.00106 0.00686 0.00690
Sn7 0.00076 0.00685 0.00664
Sn8 0.00092 0.00079 -0.00170

Y17 moved by 0.00000 -0.01500 0.00000
Zn1 0.00015 0.00003 0.00158
Zn2 -0.01376 -0.03987 0.00639
Y1 0.00164 -0.00079 -0.00029
Y2 0.01218 -0.00729 0.00785
Y3 0.00073 0.00078 0.00116
Y4 0.00050 -0.00139 -0.00032
Y5 -0.00047 0.00025 -0.00046
Y6 0.00013 -0.00085 -0.00162
Y7 -0.00133 -0.00169 -0.00170
Y8 0.00144 0.00001 0.00227
Y9 -0.00093 -0.00026 -0.00017
Y10 -0.00062 -0.00219 0.00205
Y11 -0.00111 -0.00046 0.00133
Y12 -0.00159 0.00076 -0.00068
Y13 -0.00059 -0.00008 0.00047
Y14 0.00017 -0.00013 0.00158
Y15 -0.00558 -0.00377 -0.00167
Y16 0.01106 -0.00680 -0.00070
Y17 0.00654 0.07794 -0.01323
Y18 0.00050 0.00175 -0.00063
Y19 -0.00137 -0.00237 -0.00029
Y20 0.00095 -0.00124 0.00029
Y21 -0.00409 -0.00162 0.00190
Y22 -0.00437 -0.00235 -0.00361
Y23 0.00009 -0.00055 0.00021
Y24 -0.00073 0.00131 0.00008
Sn1 0.00071 -0.00091 -0.00042
Sn2 -0.00171 -0.00227 -0.00160
Sn3 0.00143 -0.00410 -0.00104
Sn4 0.00035 0.00148 0.00010
Sn5 0.00070 -0.00074 0.00090
Sn6 -0.00111 -0.00180 0.00063
Sn7 -0.00056 -0.00171 -0.00012
Sn8 0.00066 0.00092 -0.00023

Y17 moved by 0.00000 0.01500 0.00000
Zn1 0.00142 -0.00024 -0.00072
Zn2 0.01013 0.03825 -0.01628
Y1 0.00097 0.00022 -0.00117
Y2 -0.01094 0.00601 -0.00360
Y3 0.00014 0.00106 -0.00112
Y4 0.00046 -0.00083 -0.00024
Y5 -0.00166 0.00011 0.00085
Y6 0.00102 0.00041 -0.00156
Y7 0.00379 0.00198 0.00266
Y8 0.00501 0.00117 0.00364
Y9 -0.00191 0.00043 0.00060
Y10 0.00074 0.00330 -0.00308
Y11 -0.00103 -0.00001 0.00069
Y12 0.00068 0.00102 -0.00107
Y13 -0.00061 -0.00030 -0.00071
Y14 0.00018 0.00021 0.00379
Y15 0.00400 0.00469 0.00257
Y16 -0.01173 0.00649 0.00256
Y17 -0.00595 -0.07912 0.01513
Y18 -0.00092 0.00174 -0.00217
Y19 -0.00110 0.00041 -0.00050
Y20 -0.00111 0.00039 0.00043
Y21 0.00367 0.00377 -0.00138
Y22 0.00392 -0.00046 0.00006
Y23 0.00091 0.00026 0.00081
Y24 -0.00033 -0.00104 0.00091
Sn1 0.00056 0.00016 -0.00039
Sn2 0.00102 0.00158 0.00037
Sn3 -0.00226 0.00324 0.00037
Sn4 -0.00019 0.00067 0.00041
Sn5 0.00025 -0.00122 -0.00043
Sn6 0.00059 0.00246 -0.00062
Sn7 -0.00045 0.00208 -0.00034
Sn8 0.00072 0.00108 -0.00047

Y17 moved by -0.01370 0.00610 -0.00001
Zn1 0.00336 -0.00217 -0.00166
Zn2 0.00085 0.00454 -0.00668
Y1 0.00200 -0.00015 -0.00022
Y2 -0.01650 0.01140 -0.00777
Y3 -0.00020 0.00089 0.00032
Y4 0.00027 -0.00069 -0.00087
Y5 -0.00176 -0.00004 0.00096
Y6 0.00030 0.00021 -0.00149
Y7 0.00277 -0.00230 0.00021
Y8 0.00339 0.00165 0.00268
Y9 -0.00077 0.00099 0.00042
Y10 0.00020 -0.00137 0.00022
Y11 -0.00196 0.00001 0.00073
Y12 -0.00623 -0.00067 0.00480
Y13 -0.00051 -0.00016 -0.00031
Y14 0.00015 0.00035 0.00288
Y15 -0.00971 -0.00764 0.00057
Y16 -0.01180 0.01335 0.00147
Y17 0.04960 -0.02774 0.00899
Y18 -0.00098 0.00080 -0.00149
Y19 -0.00168 -0.00103 0.00048
Y20 0.00326 -0.00122 -0.00003
Y21 0.00106 0.00556 -0.00011
Y22 -0.00406 -0.00171 -0.00520
Y23 0.00045 0.00015 0.00070
Y24 -0.00090 -0.00028 0.00011
Sn1 0.00034 0.00012 -0.00064
Sn2 -0.00011 0.00013 -0.00068
Sn3 -0.00678 0.00281 0.00568
Sn4 0.00024 0.00112 0.00091
Sn5 0.00080 -0.00099 -0.00061
Sn6 -0.00056 0.00093 0.00050
Sn7 -0.00505 0.00229 -0.00497
Sn8 0.00051 0.00084 0.00010

Y17 moved by 0.01370 -0.00610 0.00001
Zn1 -0.00182 0.00193 0.00252
Zn2 -0.00388 -0.00409 -0.00376
Y1 0.00066 -0.00038 -0.00121
Y2 0.01750 -0.01235 0.01180
Y3 0.00108 0.00095 -0.00027
Y4 0.00069 -0.00154 0.00030
Y5 -0.00033 0.00039 -0.00059
Y6 0.00089 -0.00067 -0.00171
Y7 -0.00040 0.00259 0.00070
Y8 0.00298 -0.00052 0.00315
Y9 -0.00213 -0.00083 0.00003
Y10 -0.00016 0.00246 -0.00117
Y11 -0.00017 -0.00050 0.00128
Y12 0.00518 0.00248 -0.00637
Y13 -0.00068 -0.00022 0.00006
Y14 0.00020 -0.00026 0.00248
Y15 0.00823 0.00875 0.00026
Y16 0.01114 -0.01394 0.00040
Y17 -0.04981 0.02471 -0.00624
Y18 0.00055 0.00266 -0.00126
Y19 -0.00075 -0.00088 -0.00132
Y20 -0.00336 0.00036 0.00077
Y21 -0.00158 -0.00371 0.00066
Y22 0.00353 -0.00111 0.00153
Y23 0.00057 -0.00043 0.00034
Y24 -0.00014 0.00056 0.00086
Sn1 0.00093 -0.00084 -0.00016
Sn2 -0.00061 -0.00084 -0.00058
Sn3 0.00632 -0.00370 -0.00668
Sn4 -0.00006 0.00105 -0.00042
Sn5 0.00018 -0.00095 0.00109
Sn6 0.00001 -0.00030 -0.00046
Sn7 0.00434 -0.00194 0.00479
Sn8 0.00088 0.00114 -0.00082

Y17 moved by -0.00003 0.00607 -0.01372
Zn1 -0.00014 0.00138 0.00055
Zn2 0.00630 0.02513 -0.01213
Y1 0.00140 0.00078 -0.00131
Y2 -0.00792 0.00531 -0.00342
Y3 0.00127 0.00083 -0.00104
Y4 -0.00023 -0.00086 -0.00028
Y5 -0.00138 0.00024 -0.00005
Y6 0.00124 -0.00006 -0.00200
Y7 0.00054 -0.00329 -0.00381
Y8 0.00541 -0.00160 0.00471
Y9 -0.00213 0.00020 0.00082
Y10 -0.00009 0.00616 -0.00620
Y11 -0.00088 -0.00110 0.00052
Y12 0.00529 0.00334 -0.00810
Y13 -0.00100 -0.00018 -0.00098
Y14 0.00065 0.00047 0.00241
Y15 0.00060 0.00168 0.00233
Y16 -0.00492 0.00156 0.00333
Y17 -0.00025 -0.04599 0.05026
Y18 -0.00101 0.00196 -0.00128
Y19 -0.00080 0.00051 -0.00013
Y20 -0.00109 0.00022 0.00003
Y21 0.00161 0.00050 -0.00142
Y22 -0.00386 -0.00186 -0.00757
Y23 0.00008 0.00027 0.00001
Y24 -0.00061 -0.00041 0.00086
Sn1 0.00034 0.00014 -0.00099
Sn2 -0.00025 -0.00008 -0.00047
Sn3 0.00440 -0.00035 -0.00571
Sn4 -0.00013 0.00129 -0.00107
Sn5 0.00072 -0.00146 -0.00217
Sn6 0.00096 0.00177 -0.00046
Sn7 -0.00519 0.00267 -0.00433
Sn8 0.00108 0.00082 -0.00089

Y17 moved by 0.00003 -0.00607 0.01372
Zn1 0.00168 -0.00164 0.00034
Zn2 -0.00951 -0.02551 0.00162
Y1 0.00119 -0.00133 -0.00014
Y2 0.00908 -0.00641 0.00769
Y3 -0.00038 0.00101 0.00110
Y4 0.00121 -0.00135 -0.00028
Y5 -0.00074 0.00014 0.00043
Y6 -0.00005 -0.00040 -0.00119
Y7 0.00185 0.00365 0.00476
Y8 0.00099 0.00272 0.00124
Y9 -0.00075 -0.00004 -0.00041
Y10 0.00027 -0.00475 0.00480
Y11 -0.00125 0.00061 0.00147
Y12 -0.00646 -0.00155 0.00658
Y13 -0.00021 -0.00020 0.00076
Y14 -0.00031 -0.00038 0.00296
Y15 -0.00229 -0.00076 -0.00148
Y16 0.00395 -0.00173 -0.00147
Y17 0.00087 0.04342 -0.04759
Y18 0.00058 0.00150 -0.00149
Y19 -0.00166 -0.00241 -0.00068
Y20 0.00096 -0.00109 0.00068
Y21 -0.00209 0.00128 0.00193
Y22 0.00326 -0.00097 0.00390
Y23 0.00093 -0.00056 0.00103
Y24 -0.00041 0.00070 0.00014
Sn1 0.00093 -0.00089 0.00019
Sn2 -0.00046 -0.00062 -0.00077
Sn3 -0.00500 -0.00052 0.00490
Sn4 0.00031 0.00086 0.00157
Sn5 0.00024 -0.00050 0.00265
Sn6 -0.00150 -0.00113 0.00051
Sn7 0.00448 -0.00233 0.00406
Sn8 0.00029 0.00116 0.00019

Y18 moved by 0.00000 -0.01500 0.00000
Zn1 0.00105 -0.00075 0.00201
Zn2 -0.00171 0.00092 -0.00456
Y1 0.00610 -0.00695 -0.01192
Y2 0.00144 -0.02404 0.01295
Y3 0.00213 0.00087 -0.00027
Y4 -0.00059 -0.00131 -0.00033
Y5 0.00208 0.00079 0.00115
Y6 0.00251 -0.00244 -0.00112
Y7 0.00148 -0.00122 0.00113
Y8 0.00393 0.00070 0.00215
Y9 -0.00390 -0.00218 0.00160
Y10 -0.00292 -0.00019 0.00049
Y11 -0.00130 -0.00165 0.00161
Y12 -0.00019 0.00186 -0.00115
Y13 -0.00193 -0.00871 -0.00870
Y14 -0.00059 -0.00456 0.01079
Y15 0.00026 0.00023 0.00054
Y16 -0.00128 -0.00019 0.00124
Y17 -0.00085 -0.00159 0.00148
Y18 -0.00499 0.06855 -0.00984
Y19 -0.00180 -0.00233 -0.00175
Y20 0.00189 -0.00044 -0.00032
Y21 0.00047 -0.00007 0.00115
Y22 0.00038 -0.00559 0.00244
Y23 -0.00047 0.00009 -0.00007
Y24 -0.00115 -0.00146 0.00165
Sn1 0.00187 -0.00292 0.00049
Sn2 -0.00069 -0.00041 -0.00046
Sn3 0.00052 -0.00015 -0.00061
Sn4 0.00146 -0.00073 -0.00083
Sn5 -0.00081 -0.00378 0.00188
Sn6 -0.00102 0.00089 -0.00024
Sn7 -0.00077 0.00005 -0.00026
Sn8 -0.00060 -0.00130 -0.00234

Y18 moved by 0.00000 0.01500 0.00000
Zn1 0.00048 0.00047 -0.00118
Zn2 -0.00130 -0.00055 -0.00587
Y1 -0.00347 0.00628 0.01061
Y2 -0.00010 0.02255 -0.00839
Y3 -0.00131 0.00099 0.00034
Y4 0.00160 -0.00091 -0.00025
Y5 -0.00429 -0.00049 -0.00079
Y6 -0.00146 0.00202 -0.00208
Y7 0.00090 0.00153 -0.00018
Y8 0.00244 0.00051 0.00364
Y9 0.00109 0.00242 -0.00118
Y10 0.00311 0.00118 -0.00148
Y11 -0.00083 0.00118 0.00039
Y12 -0.00076 -0.00001 -0.00056
Y13 0.00075 0.00814 0.00820
Y14 0.00098 0.00459 -0.00557
Y15 -0.00187 0.00074 0.00030
Y16 0.00041 -0.00006 0.00061
Y17 0.00117 -0.00160 0.00097
Y18 0.00462 -0.06492 0.00704
Y19 -0.00065 0.00046 0.00099
Y20 -0.00200 -0.00045 0.00104
Y21 -0.00100 0.00179 -0.00063
Y22 -0.00084 0.00343 -0.00597
Y23 0.00147 -0.00038 0.00111
Y24 0.00015 0.00174 -0.00069
Sn1 -0.00064 0.00218 -0.00135
Sn2 -0.00004 -0.00026 -0.00081
Sn3 -0.00133 -0.00069 -0.00008
Sn4 -0.00134 0.00291 0.00142
Sn5 0.00180 0.00183 -0.00143
Sn6 0.00047 -0.00024 0.00029
Sn7 -0.00023 0.00036 -0.00019
Sn8 0.00202 0.00327 0.00173

Y18 moved by -0.01370 0.00610 -0.00001
Zn1 0.00069 0.00014 -0.00003
Zn2 -0.00078 0.00072 -0.00482
Y1 -0.00325 0.00507 0.00833
Y2 -0.00113 0.00786 -0.00173
Y3 0.00000 0.00087 -0.00020
Y4 0.00092 -0.00105 0.00025
Y5 -0.00143 -0.00047 0.00093
Y6 -0.00637 0.00786 -0.00259
Y7 0.00018 0.00071 0.00058
Y8 0.00269 -0.00003 0.00358
Y9 -0.00756 -0.00622 0.00221
Y10 0.00241 0.00052 -0.00239
Y11 -0.00139 0.00037 0.00004
Y12 -0.00046 0.00029 -0.00081
Y13 0.00197 0.00264 0.00416
Y14 0.00300 0.00200 -0.00197
Y15 -0.00103 0.00071 0.00039
Y16 0.00018 0.00008 0.00044
Y17 0.00011 -0.00094 0.00063
Y18 0.04132 -0.02991 -0.00353
Y19 -0.00152 -0.00042 0.00068
Y20 -0.00171 -0.00106 0.00146
Y21 -0.00595 0.00502 -0.00520
Y22 -0.00358 -0.00007 -0.00322
Y23 0.00074 0.00017 0.00056
Y24 -0.00292 -0.00039 0.00253
Sn1 0.00022 0.00117 -0.00152
Sn2 -0.00079 -0.00056 -0.00137
Sn3 -0.00229 -0.00104 -0.00031
Sn4 -0.00601 0.00467 0.00718
Sn5 0.00063 -0.00033 0.00051
Sn6 -0.00072 0.00066 0.00000
Sn7 -0.00112 0.00045 0.00019
Sn8 -0.00505 0.00050 -0.00492

Y18 moved by 0.01370 -0.00610 0.00001
Zn1 0.00083 -0.00042 0.00089
Zn2 -0.00219 -0.00037 -0.00557
Y1 0.00593 -0.00563 -0.00962
Y2 0.00239 -0.00899 0.00599
Y3 0.00088 0.00098 0.00028
Y4 0.00006 -0.00116 -0.00084
Y5 -0.00076 0.00082 -0.00055
Y6 0.00707 -0.00799 -0.00068
Y7 0.00222 -0.00042 0.00036
Y8 0.00366 0.00126 0.00218
Y9 0.00475 0.00653 -0.00177
Y10 -0.00215 0.00038 0.00146
Y11 -0.00073 -0.00084 0.00193
Y12 -0.00047 0.00155 -0.00087
Y13 -0.00320 -0.00294 -0.00434
Y14 -0.00264 -0.00193 0.00741
Y15 -0.00053 0.00024 0.00045
Y16 -0.00105 -0.00032 0.00141
Y17 0.00024 -0.00223 0.00185
Y18 -0.04161 0.03314 0.00076
Y19 -0.00094 -0.00146 -0.00146
Y20 0.00158 0.00019 -0.00077
Y21 0.00560 -0.00332 0.00594
Y22 0.00311 -0.00262 -0.00034
Y23 0.00027 -0.00041 0.00049
Y24 0.00183 0.00062 -0.00143
Sn1 0.00103 -0.00192 0.00070
Sn2 0.00005 -0.00013 0.00010
Sn3 0.00149 0.00020 -0.00039
Sn4 0.00637 -0.00255 -0.00696
Sn5 0.00034 -0.00165 -0.00002
Sn6 0.00015 -0.00002 0.00003
Sn7 0.00013 -0.00003 -0.00064
Sn8 0.00630 0.00144 0.00402

Y18 moved by -0.00003 0.00607 -0.01372
Zn1 0.00044 0.00125 -0.00162
Zn2 -0.00003 0.00188 -0.00349
Y1 0.00666 -0.00901 -0.01067
Y2 0.00072 0.02121 -0.00947
Y3 -0.00150 0.00078 -0.00005
Y4 0.00216 -0.00101 -0.00035
Y5 -0.00260 -0.00108 0.00009
Y6 -0.00204 0.00370 -0.00194
Y7 0.00065 0.00041 -0.00067
Y8 0.00302 0.00073 0.00268
Y9 0.00075 0.00364 0.00104
Y10 0.00184 -0.00066 -0.00135
Y11 -0.00019 0.00024 0.00008
Y12 -0.00022 0.00088 -0.00059
Y13 -0.00040 -0.00746 -0.00190
Y14 -0.00024 0.01388 -0.01457
Y15 -0.00112 0.00037 0.00046
Y16 0.00009 0.00010 0.00077
Y17 0.00078 -0.00086 0.00155
Y18 -0.00379 -0.03294 0.06684
Y19 -0.00118 0.00038 0.00381
Y20 -0.00153 0.00118 -0.00006
Y21 -0.00457 0.00288 -0.00648
Y22 -0.00022 -0.00332 -0.00559
Y23 0.00094 -0.00032 0.00038
Y24 -0.00004 0.00127 -0.00245
Sn1 -0.00092 0.00110 -0.00156
Sn2 -0.00067 0.00000 -0.00114
Sn3 -0.00036 -0.00020 0.00010
Sn4 0.00710 0.00011 -0.00690
Sn5 0.00194 0.00064 -0.00084
Sn6 -0.00016 0.00024 0.00040
Sn7 -0.00015 -0.00018 -0.00095
Sn8 -0.00512 0.00018 -0.00555

Y18 moved by 0.00003 -0.00607 0.01372
Zn1 0.00111 -0.00150 0.00246
Zn2 -0.00302 -0.00158 -0.00693
Y1 -0.00400 0.00860 0.00923
Y2 0.00060 -0.02283 0.01392
Y3 0.00236 0.00105 0.00011
Y4 -0.00116 -0.00122 -0.00023
Y5 0.00046 0.00145 0.00031
Y6 0.00315 -0.00413 -0.00120
Y7 0.00174 -0.00012 0.00161
Y8 0.00336 0.00050 0.00309
Y9 -0.00359 -0.00342 -0.00053
Y10 -0.00173 0.00174 0.00038
Y11 -0.00194 -0.00072 0.00191
Y12 -0.00072 0.00099 -0.00112
Y13 -0.00078 0.00712 0.00179
Y14 0.00053 -0.01359 0.01952
Y15 -0.00048 0.00059 0.00036
Y16 -0.00094 -0.00036 0.00107
Y17 -0.00044 -0.00226 0.00093
Y18 0.00337 0.03650 -0.06934
Y19 -0.00126 -0.00229 -0.00465
Y20 0.00144 -0.00205 0.00075
Y21 0.00425 -0.00121 0.00720
Y22 -0.00023 0.00070 0.00206
Y23 0.00003 0.00005 0.00067
Y24 -0.00110 -0.00108 0.00362
Sn1 0.00217 -0.00182 0.00074
Sn2 -0.00007 -0.00067 -0.00012
Sn3 -0.00044 -0.00063 -0.00079
Sn4 -0.00664 0.00199 0.00714
Sn5 -0.00098 -0.00258 0.00133
Sn6 -0.00041 0.00042 -0.00037
Sn7 -0.00087 0.00060 0.00049
Sn8 0.00623 0.00177 0.00460

Y20 moved by 0.00000 -0.01500 0.00000
Zn1 0.00076 0.00165 0.00037
Zn2 0.00040 -0.00071 -0.00560
Y1 0.01076 -0.02080 -0.00050
Y2 -0.01154 -0.00817 0.00790
Y3 0.00044 0.00091 -0.00099
Y4 -0.00001 -0.00119 0.00115
Y5 -0.00079 -0.00203 0.00178
Y6 0.00161 0.00017 0.00176
Y7 0.00035 -0.00002 0.00145
Y8 0.00334 -0.00048 0.00333
Y9 -0.00052 -0.00090 -0.00020
Y10 -0.00046 0.00057 -0.00116
Y11 0.00121 -0.00233 -0.00244
Y12 -0.00104 0.00053 -0.00094
Y13 0.00027 -0.00062 0.00070
Y14 0.00112 -0.00026 0.00256
Y15 -0.00813 -0.00731 -0.00072
Y16 0.00717 -0.00511 -0.00134
Y17 -0.00103 -0.00240 0.00159
Y18 -0.00090 0.00174 0.00038
Y19 -0.00146 -0.00182 -0.00217
Y20 -0.00729 0.06081 -0.00320
Y21 -0.00035 0.00203 0.00035
Y22 0.00104 -0.00298 -0.00236
Y23 0.00134 -0.00011 -0.00282
Y24 0.00388 -0.00368 0.00248
Sn1 0.00067 0.00008 0.00073
Sn2 -0.00134 -0.00167 0.00037
Sn3 0.00053 -0.00318 0.00058
Sn4 0.00028 0.00106 0.00043
Sn5 0.00038 -0.00119 -0.00001
Sn6 -0.00183 -0.00149 -0.00084
Sn7 0.00058 -0.00255 -0.00139
Sn8 0.00055 0.00146 -0.00123

Y20 moved by 0.00000 0.01500 0.00000
Zn1 0.00077 -0.00188 0.00047
Zn2 -0.00342 0.00106 -0.00479
Y1 -0.00790 0.01996 -0.00096
Y2 0.01303 0.00694 -0.00366
Y3 0.00044 0.00093 0.00113
Y4 0.00098 -0.00102 -0.00178
Y5 -0.00134 0.00243 -0.00150
Y6 -0.00049 -0.00069 -0.00502
Y7 0.00206 0.00031 -0.00051
Y8 0.00306 0.00173 0.00245
Y9 -0.00235 0.00111 0.00067
Y10 0.00054 0.00050 0.00022
Y11 -0.00341 0.00186 0.00455
Y12 0.00006 0.00127 -0.00078
Y13 -0.00149 0.00025 -0.00092
Y14 -0.00078 0.00034 0.00280
Y15 0.00629 0.00810 0.00158
Y16 -0.00815 0.00481 0.00324
Y17 0.00142 -0.00076 0.00087
Y18 0.00047 0.00173 -0.00315
Y19 -0.00101 -0.00013 0.00128
Y20 0.00716 -0.06164 0.00400
Y21 -0.00019 -0.00029 0.00017
Y22 -0.00150 0.00023 -0.00119
Y23 -0.00037 -0.00022 0.00395
Y24 -0.00481 0.00460 -0.00146
Sn1 0.00060 -0.00083 -0.00156
Sn2 0.00069 0.00100 -0.00168
Sn3 -0.00137 0.00235 -0.00131
Sn4 -0.00012 0.00110 0.00004
Sn5 0.00057 -0.00077 0.00048
Sn6 0.00136 0.00212 0.00091
Sn7 -0.00162 0.00297 0.00096
Sn8 0.00082 0.00053 0.00051

Y20 moved by -0.01370 0.00610 -0.00001
Zn1 -0.00089 0.00096 0.00033
Zn2 -0.00343 0.00184 -0.00486
Y1 -0.00867 0.02151 -0.00026
Y2 -0.00799 -0.00756 0.00734
Y3 0.00047 0.00067 0.00167
Y4 0.00018 -0.00102 -0.00238
Y5 -0.00160 0.00383 -0.00216
Y6 0.00059 -0.00113 -0.00308
Y7 0.00055 -0.00060 -0.00024
Y8 0.00219 0.00153 0.00236
Y9 -0.00250 0.00048 0.00118
Y10 -0.00022 0.00052 -0.00011
Y11 -0.00098 0.00312 0.00284
Y12 -0.00432 0.00022 -0.00231
Y13 -0.00092 -0.00005 -0.00001
Y14 -0.00011 -0.00010 0.00364
Y15 -0.00328 -0.00683 0.00155
Y16 -0.01745 0.01387 0.00205
Y17 0.00438 -0.00032 0.00047
Y18 -0.00080 0.00351 -0.00279
Y19 -0.00111 -0.00176 -0.00033
Y20 0.06572 -0.03194 -0.00501
Y21 -0.00070 0.00060 0.00004
Y22 -0.00328 -0.00016 -0.00131
Y23 -0.00004 -0.00119 0.00205
Y24 -0.00362 -0.00205 0.00022
Sn1 0.00129 -0.00042 -0.00084
Sn2 -0.00653 -0.00155 0.00582
Sn3 -0.00157 0.00126 -0.00170
Sn4 -0.00025 0.00137 -0.00050
Sn5 -0.00040 -0.00128 0.00057
Sn6 -0.00420 -0.00038 -0.00486
Sn7 -0.00138 0.00201 0.00132
Sn8 0.00087 0.00104 -0.00069

Y20 moved by 0.01370 -0.00610 0.00001
Zn1 0.00244 -0.00123 0.00052
Zn2 0.00043 -0.00147 -0.00553
Y1 0.01143 -0.02250 -0.00122
Y2 0.00931 0.00653 -0.00304
Y3 0.00041 0.00116 -0.00156
Y4 0.00076 -0.00120 0.00179
Y5 -0.00047 -0.00345 0.00249
Y6 0.00057 0.00068 -0.00012
Y7 0.00183 0.00092 0.00120
Y8 0.00420 -0.00031 0.00342
Y9 -0.00039 -0.00029 -0.00071
Y10 0.00032 0.00056 -0.00087
Y11 -0.00111 -0.00359 -0.00082
Y12 0.00353 0.00156 0.00073
Y13 -0.00029 -0.00033 -0.00023
Y14 0.00046 0.00017 0.00173
Y15 0.00181 0.00783 -0.00071
Y16 0.01613 -0.01391 -0.00017
Y17 -0.00408 -0.00286 0.00200
Y18 0.00035 -0.00005 0.00004
Y19 -0.00134 -0.00012 -0.00051
Y20 -0.06554 0.03105 0.00572
Y21 0.00017 0.00115 0.00047
Y22 0.00301 -0.00266 -0.00238
Y23 0.00101 0.00092 -0.00098
Y24 0.00264 0.00249 0.00077
Sn1 -0.00003 -0.00030 0.00002
Sn2 0.00557 0.00081 -0.00683
Sn3 0.00078 -0.00208 0.00101
Sn4 0.00043 0.00081 0.00097
Sn5 0.00136 -0.00066 -0.00010
Sn6 0.00341 0.00098 0.00466
Sn7 0.00039 -0.00157 -0.00177
Sn8 0.00049 0.00096 -0.00002

Y20 moved by -0.00003 0.00607 -0.01372
Zn1 -0.00045 0.00024 -0.00113
Zn2 -0.00242 0.00009 -0.00524
Y1 -0.00252 0.00953 -0.00108
Y2 0.01112 0.00621 -0.00295
Y3 0.00085 0.00104 0.00045
Y4 0.00034 -0.00104 -0.00107
Y5 -0.00151 0.00761 -0.00654
Y6 0.00146 -0.00129 -0.00274
Y7 0.00192 -0.00072 -0.00049
Y8 0.00374 0.00127 0.00187
Y9 -0.00232 0.00072 0.00000
Y10 -0.00001 0.00075 -0.00039
Y11 -0.00038 -0.00623 -0.00416
Y12 -0.00291 0.00277 -0.00389
Y13 -0.00118 0.00011 -0.00073
Y14 -0.00081 -0.00009 0.00165
Y15 0.00258 0.00300 0.00256
Y16 -0.00412 0.00096 0.00401
Y17 0.00025 -0.00132 0.00073
Y18 0.00089 0.00111 -0.00279
Y19 -0.00232 -0.00062 -0.00063
Y20 -0.00383 -0.02868 0.04191
Y21 -0.00077 0.00078 0.00043
Y22 0.00176 -0.00183 -0.00415
Y23 -0.00060 -0.00069 0.00300
Y24 -0.00173 0.00006 -0.00236
Sn1 0.00067 -0.00104 -0.00220
Sn2 0.00638 0.00320 -0.00691
Sn3 -0.00150 0.00156 -0.00066
Sn4 -0.00064 0.00103 -0.00045
Sn5 0.00121 -0.00083 -0.00029
Sn6 -0.00389 -0.00013 -0.00455
Sn7 -0.00002 0.00106 -0.00010
Sn8 0.00076 0.00142 -0.00109

Y20 moved by 0.00003 -0.00607 0.01372
Zn1 0.00197 -0.00050 0.00200
Zn2 -0.00056 0.00025 -0.00513
Y1 0.00514 -0.01006 -0.00045
Y2 -0.00963 -0.00733 0.00724
Y3 0.00002 0.00081 -0.00034
Y4 0.00061 -0.00118 0.00048
Y5 -0.00068 -0.00693 0.00646
Y6 -0.00030 0.00082 -0.00050
Y7 0.00045 0.00102 0.00142
Y8 0.00262 -0.00006 0.00390
Y9 -0.00058 -0.00053 0.00048
Y10 0.00011 0.00036 -0.00055
Y11 -0.00172 0.00585 0.00619
Y12 0.00213 -0.00097 0.00231
Y13 -0.00002 -0.00048 0.00054
Y14 0.00115 0.00018 0.00373
Y15 -0.00413 -0.00198 -0.00176
Y16 0.00332 -0.00123 -0.00217
Y17 0.00010 -0.00185 0.00173
Y18 -0.00133 0.00235 0.00000
Y19 -0.00012 -0.00128 -0.00017
Y20 0.00372 0.02746 -0.04099
Y21 0.00027 0.00097 0.00009
Y22 -0.00210 -0.00094 0.00051
Y23 0.00160 0.00027 -0.00182
Y24 0.00073 0.00033 0.00334
Sn1 0.00059 0.00030 0.00138
Sn2 -0.00739 -0.00392 0.00584
Sn3 0.00070 -0.00240 -0.00002
Sn4 0.00081 0.00112 0.00093
Sn5 -0.00025 -0.00112 0.00078
Sn6 0.00316 0.00075 0.00448
Sn7 -0.00098 -0.00066 -0.00034
Sn8 0.00060 0.00056 0.00039

Y23 moved by -0.01370 0.00610 -0.00001
Zn1 -0.00042 0.00018 0.00127
Zn2 -0.00354 0.00028 -0.00419
Y1 -0.00324 0.00171 0.00080
Y2 0.00025 -0.00007 0.00223
Y3 -0.00404 0.00737 0.00603
Y4 0.00057 -0.00328 0.00149
Y5 0.00031 -0.00043 -0.00062
Y6 0.00026 0.00030 -0.00105
Y7 -0.00285 -0.00045 0.00086
Y8 0.00042 0.00066 0.00283
Y9 -0.00143 0.00052 -0.00029
Y10 -0.00047 0.00047 -0.00031
Y11 -0.00080 -0.00239 0.00232
Y12 -0.00290 0.00069 -0.00010
Y13 -0.00492 -0.00147 -0.00410
Y14 -0.00062 0.00167 0.00206
Y15 -0.00365 -0.00086 -0.00769
Y16 -0.00129 0.00085 0.00086
Y17 -0.00011 -0.00181 0.00053
Y18 -0.00054 0.00074 -0.00127
Y19 -0.00789 0.00139 0.00262
Y20 0.00024 0.00032 -0.00019
Y21 -0.00045 0.00144 -0.00022
Y22 -0.00022 -0.00059 -0.00172
Y23 0.05983 -0.02589 0.01437
Y24 -0.00111 -0.00068 -0.00043
Sn1 -0.00486 0.00791 -0.00826
Sn2 -0.00939 0.01144 -0.00538
Sn3 -0.00093 -0.00074 -0.00004
Sn4 -0.00070 0.00100 -0.00027
Sn5 0.00030 -0.00069 -0.00065
Sn6 -0.00118 0.00076 0.00139
Sn7 -0.00342 -0.00183 -0.00166
Sn8 -0.00122 0.00147 -0.00120

Y23 moved by 0.01370 -0.00610 0.00001
Zn1 0.00198 -0.00046 -0.00041
Zn2 0.00055 0.00007 -0.00621
Y1 0.00594 -0.00227 -0.00247
Y2 0.00108 -0.00109 0.00200
Y3 0.00481 -0.00537 -0.00577
Y4 0.00036 0.00108 -0.00207
Y5 -0.00243 0.00080 0.00107
Y6 0.00090 -0.00077 -0.00213
Y7 0.00505 0.00074 0.00009
Y8 0.00590 0.00058 0.00293
Y9 -0.00146 -0.00031 0.00073
Y10 0.00058 0.00060 -0.00063
Y11 -0.00132 0.00194 -0.00033
Y12 0.00202 0.00120 -0.00160
Y13 0.00381 0.00112 0.00403
Y14 0.00097 -0.00160 0.00331
Y15 0.00206 0.00177 0.00840
Y16 0.00044 -0.00107 0.00095
Y17 0.00045 -0.00139 0.00193
Y18 0.00013 0.00271 -0.00147
Y19 0.00579 -0.00350 -0.00350
Y20 -0.00033 -0.00120 0.00091
Y21 -0.00012 0.00034 0.00076
Y22 -0.00025 -0.00219 -0.00179
Y23 -0.05864 0.02531 -0.01328
Y24 0.00013 0.00096 0.00144
Sn1 0.00620 -0.00891 0.00773
Sn2 0.00812 -0.01147 0.00379
Sn3 0.00012 -0.00010 -0.00064
Sn4 0.00089 0.00116 0.00077
Sn5 0.00066 -0.00126 0.00115
Sn6 0.00064 -0.00010 -0.00133
Sn7 0.00240 0.00222 0.00119
Sn8 0.00256 0.00044 0.00044

Y23 moved by -0.00003 0.00607 -0.01372
Zn1 0.00138 0.00018 -0.00045
Zn2 -0.00050 0.00027 -0.00493
Y1 0.00433 0.00172 -0.00230
Y2 0.00115 -0.00007 0.00151
Y3 0.00251 -0.00149 -0.00018
Y4 0.00697 0.00543 -0.00457
Y5 -0.00081 -0.00044 -0.00349
Y6 -0.00022 0.00029 -0.00606
Y7 0.00060 -0.00044 0.00199
Y8 0.00339 0.00065 0.00255
Y9 -0.00121 0.00052 -0.00002
Y10 0.00022 0.00048 -0.00113
Y11 -0.00017 -0.00239 0.00146
Y12 0.00173 0.00293 -0.00266
Y13 -0.00593 -0.00146 -0.00352
Y14 -0.00010 0.00165 0.00174
Y15 -0.00705 -0.00086 -0.00827
Y16 -0.00261 0.00085 0.00009
Y17 0.00017 -0.00169 0.00048
Y18 -0.00059 0.00110 -0.00172
Y19 -0.00341 -0.00073 0.00009
Y20 0.00056 -0.00354 0.00155
Y21 -0.00015 0.00130 -0.00027
Y22 -0.00025 -0.00094 -0.00218
Y23 0.01445 -0.02539 0.05588
Y24 -0.00081 0.00322 0.00133
Sn1 -0.00492 0.01090 -0.01206
Sn2 -0.00726 0.00828 -0.00588
Sn3 -0.00032 -0.00084 -0.00135
Sn4 0.00063 0.00090 0.00007
Sn5 0.00162 -0.00059 -0.00032
Sn6 -0.00056 0.00086 0.00008
Sn7 -0.00143 0.00112 -0.00228
Sn8 -0.00142 -0.00175 -0.00518

Y23 moved by 0.00003 -0.00607 0.01372
Zn1 0.00014 -0.00045 0.00131
Zn2 -0.00249 0.00006 -0.00542
Y1 -0.00157 -0.00222 0.00059
Y2 0.00019 -0.00107 0.00273
Y3 -0.00164 0.00336 0.00027
Y4 -0.00620 -0.00778 0.00407
Y5 -0.00130 0.00081 0.00401
Y6 0.00139 -0.00079 0.00291
Y7 0.00176 0.00073 -0.00106
Y8 0.00298 0.00057 0.00323
Y9 -0.00165 -0.00032 0.00045
Y10 -0.00012 0.00060 0.00020
Y11 -0.00201 0.00193 0.00053
Y12 -0.00267 -0.00107 0.00096
Y13 0.00482 0.00112 0.00336
Y14 0.00046 -0.00160 0.00364
Y15 0.00525 0.00177 0.00893
Y16 0.00175 -0.00107 0.00172
Y17 0.00017 -0.00147 0.00197
Y18 0.00017 0.00237 -0.00102
Y19 0.00091 -0.00113 -0.00091
Y20 -0.00063 0.00269 -0.00094
Y21 -0.00036 0.00044 0.00079
Y22 -0.00019 -0.00185 -0.00133
Y23 -0.01346 0.02554 -0.05523
Y24 -0.00019 -0.00293 -0.00037
Sn1 0.00657 -0.01237 0.01188
Sn2 0.00627 -0.00871 0.00455
Sn3 -0.00049 0.00000 0.00065
Sn4 -0.00045 0.00127 0.00042
Sn5 -0.00067 -0.00137 0.00078
Sn6 0.00000 -0.00020 -0.00004
Sn7 0.00047 -0.00063 0.00186
Sn8 0.00283 0.00377 0.00449

Sn1 moved by 0.00000 -0.01500 0.00000
Zn1 0.00205 -0.00100 -0.00030
Zn2 -0.00145 -0.00005 -0.00542
Y1 0.00127 -0.00053 0.00145
Y2 -0.00004 0.00063 0.00097
Y3 0.00023 -0.00127 -0.00006
Y4 0.00009 0.00009 -0.00021
Y5 0.00290 -0.01049 -0.00604
Y6 -0.00287 -0.00970 0.00474
Y7 0.00149 -0.00004 0.00024
Y8 0.00273 0.00053 0.00294
Y9 -0.00090 -0.00003 0.00031
Y10 -0.00037 0.00060 -0.00082
Y11 -0.00387 -0.01139 -0.00622
Y12 -0.00121 -0.00087 -0.00068
Y13 -0.01787 -0.01890 -0.00169
Y14 0.01746 -0.01929 0.00050
Y15 -0.00074 0.00085 0.00044
Y16 -0.00064 -0.00016 0.00072
Y17 0.00046 -0.00213 0.00155
Y18 0.00035 -0.00082 -0.00091
Y19 -0.00232 -0.00357 0.00098
Y20 0.00008 0.00000 -0.00018
Y21 -0.00005 0.00080 0.00049
Y22 0.00126 -0.00364 0.00009
Y23 0.00469 -0.01089 0.00812
Y24 -0.00074 0.00061 -0.00018
Sn1 -0.00155 0.09736 -0.00154
Sn2 -0.00051 -0.00076 -0.00069
Sn3 -0.00053 -0.00078 -0.00028
Sn4 0.00025 -0.00092 0.00082
Sn5 0.00051 -0.00103 0.00033
Sn6 -0.00084 0.00024 0.00036
Sn7 -0.00005 0.00010 -0.00011
Sn8 0.00073 -0.00354 0.00030

Sn1 moved by 0.00000 0.01500 0.00000
Zn1 -0.00052 0.00072 0.00115
Zn2 -0.00155 0.00038 -0.00494
Y1 0.00137 -0.00002 -0.00287
Y2 0.00137 -0.00177 0.00327
Y3 0.00064 0.00312 0.00014
Y4 0.00100 -0.00230 -0.00037
Y5 -0.00523 0.01119 0.00683
Y6 0.00381 0.00883 -0.00748
Y7 0.00090 0.00034 0.00068
Y8 0.00364 0.00070 0.00282
Y9 -0.00198 0.00023 0.00016
Y10 0.00045 0.00048 -0.00010
Y11 0.00154 0.01058 0.00778
Y12 0.00028 0.00270 -0.00103
Y13 0.01752 0.01924 0.00157
Y14 -0.01626 0.01863 0.00478
Y15 -0.00085 0.00011 0.00040
Y16 -0.00023 -0.00008 0.00113
Y17 -0.00011 -0.00106 0.00090
Y18 -0.00076 0.00428 -0.00185
Y19 -0.00018 0.00167 -0.00175
Y20 -0.00019 -0.00090 0.00088
Y21 -0.00045 0.00096 0.00003
Y22 -0.00179 0.00090 -0.00367
Y23 -0.00394 0.01106 -0.00758
Y24 -0.00026 -0.00032 0.00116
Sn1 0.00198 -0.09815 0.00077
Sn2 -0.00023 0.00008 -0.00057
Sn3 -0.00028 -0.00005 -0.00041
Sn4 -0.00006 0.00308 -0.00033
Sn5 0.00038 -0.00092 0.00015
Sn6 0.00031 0.00042 -0.00033
Sn7 -0.00094 0.00032 -0.00032
Sn8 0.00065 0.00553 -0.00101

Sn1 moved by -0.01370 0.00610 -0.00001
Zn1 -0.00007 0.00117 0.00144
Zn2 -0.00182 0.00013 -0.00505
Y1 0.00212 -0.00033 -0.00142
Y2 0.00083 -0.00178 0.00222
Y3 -0.00087 0.00167 0.00015
Y4 -0.03465 -0.00206 0.00011
Y5 -0.00642 0.00773 0.00542
Y6 -0.00139 0.00080 -0.00098
Y7 0.00088 -0.00090 -0.00036
Y8 0.00283 0.00128 0.00195
Y9 -0.00228 -0.00086 0.00137
Y10 -0.00040 0.00155 0.00050
Y11 -0.00303 0.00075 0.00075
Y12 -0.00027 0.00092 -0.00029
Y13 -0.00722 -0.00771 -0.00070
Y14 -0.01964 0.02210 0.00438
Y15 -0.00141 0.00013 0.00047
Y16 -0.00005 -0.00015 0.00077
Y17 -0.00021 -0.00131 0.00083
Y18 -0.00033 0.00391 -0.00261
Y19 -0.00593 -0.00004 0.00409
Y20 0.00056 -0.00060 0.00062
Y21 -0.00054 0.00093 0.00054
Y22 -0.00695 0.00074 -0.00855
Y23 -0.00499 0.00857 -0.00675
Y24 -0.00026 0.00006 0.00079
Sn1 0.10733 -0.04142 0.00189
Sn2 -0.00054 -0.00011 -0.00065
Sn3 -0.00051 -0.00035 -0.00023
Sn4 -0.00288 0.00221 -0.00011
Sn5 -0.00706 -0.00104 0.00031
Sn6 -0.00226 0.00034 0.00196
Sn7 -0.00327 0.00081 -0.00232
Sn8 0.00070 0.00280 -0.00053

Sn1 moved by 0.01370 -0.00610 0.00001
Zn1 0.00158 -0.00144 -0.00058
Zn2 -0.00118 0.00021 -0.00532
Y1 0.00051 -0.00022 0.00001
Y2 0.00049 0.00065 0.00200
Y3 0.00177 0.00018 -0.00007
Y4 0.03372 -0.00034 -0.00068
Y5 0.00425 -0.00713 -0.00477
Y6 0.00258 -0.00119 -0.00228
Y7 0.00152 0.00120 0.00130
Y8 0.00352 -0.00006 0.00382
Y9 -0.00062 0.00106 -0.00091
Y10 0.00050 -0.00047 -0.00143
Y11 0.00094 -0.00114 0.00131
Y12 -0.00068 0.00090 -0.00140
Y13 0.00604 0.00748 0.00048
Y14 0.02105 -0.02339 0.00085
Y15 -0.00020 0.00085 0.00037
Y16 -0.00081 -0.00011 0.00107
Y17 0.00055 -0.00188 0.00162
Y18 -0.00009 -0.00046 -0.00016
Y19 0.00363 -0.00180 -0.00515
Y20 -0.00068 -0.00029 0.00009
Y21 0.00002 0.00082 -0.00001
Y22 0.00672 -0.00351 0.00538
Y23 0.00594 -0.00853 0.00749
Y24 -0.00075 0.00022 0.00017
Sn1 -0.10561 0.04132 -0.00271
Sn2 -0.00019 -0.00057 -0.00060
Sn3 -0.00029 -0.00049 -0.00046
Sn4 0.00305 -0.00006 0.00060
Sn5 0.00810 -0.00092 0.00017
Sn6 0.00169 0.00031 -0.00189
Sn7 0.00226 -0.00039 0.00187
Sn8 0.00067 -0.00082 -0.00017

Sn1 moved by -0.00003 0.00607 -0.01372
Zn1 0.00118 -0.00115 -0.00055
Zn2 -0.00149 0.00045 -0.00511
Y1 0.00195 0.00022 -0.00394
Y2 0.00051 -0.00157 0.00214
Y3 0.00047 0.00191 0.00026
Y4 0.00046 -0.00183 -0.00042
Y5 0.00112 -0.00159 -0.00304
Y6 0.00547 0.01016 -0.01109
Y7 0.00123 -0.00065 -0.00001
Y8 0.00385 0.00121 0.00279
Y9 -0.00193 0.00038 -0.00016
Y10 -0.00004 0.00020 -0.00085
Y11 -0.00345 -0.00248 -0.00237
Y12 0.00052 0.00286 -0.00183
Y13 0.00354 0.00464 0.00015
Y14 -0.00465 0.00559 0.00309
Y15 -0.00090 -0.00151 0.00160
Y16 -0.00026 0.00097 0.00187
Y17 -0.00020 -0.00140 0.00049
Y18 -0.00116 0.00359 -0.00235
Y19 0.00400 0.00078 -0.00632
Y20 -0.00008 0.00042 -0.00077
Y21 0.00018 0.00081 -0.00032
Y22 -0.00598 0.00138 -0.00823
Y23 -0.00585 0.01278 -0.01138
Y24 -0.00109 0.00076 -0.00031
Sn1 0.00337 -0.04099 0.05177
Sn2 -0.00106 -0.00040 -0.00069
Sn3 0.00032 -0.00029 -0.00053
Sn4 0.00004 0.00170 0.00000
Sn5 0.00044 -0.00091 0.00067
Sn6 0.00259 0.00076 -0.00219
Sn7 -0.00386 0.00100 -0.00247
Sn8 0.00077 0.00223 0.00008

Sn1 moved by 0.00003 -0.00607 0.01372
Zn1 0.00035 0.00087 0.00142
Zn2 -0.00150 -0.00010 -0.00527
Y1 0.00070 -0.00077 0.00250
Y2 0.00081 0.00044 0.00208
Y3 0.00041 -0.00006 -0.00019
Y4 0.00073 -0.00037 -0.00016
Y5 -0.00327 0.00204 0.00347
Y6 -0.00466 -0.01135 0.00850
Y7 0.00119 0.00093 0.00093
Y8 0.00253 0.00003 0.00297
Y9 -0.00096 -0.00019 0.00062
Y10 0.00015 0.00089 -0.00008
Y11 0.00129 0.00191 0.00430
Y12 -0.00146 -0.00100 0.00013
Y13 -0.00476 -0.00503 -0.00032
Y14 0.00499 -0.00552 0.00221
Y15 -0.00072 0.00247 -0.00077
Y16 -0.00058 -0.00121 -0.00002
Y17 0.00053 -0.00179 0.00196
Y18 0.00076 -0.00016 -0.00042
Y19 -0.00611 -0.00266 0.00516
Y20 -0.00004 -0.00130 0.00145
Y21 -0.00069 0.00095 0.00085
Y22 0.00588 -0.00419 0.00508
Y23 0.00648 -0.01226 0.01178
Y24 0.00009 -0.00048 0.00133
Sn1 -0.00219 0.04023 -0.05257
Sn2 0.00032 -0.00027 -0.00057
Sn3 -0.00112 -0.00054 -0.00016
Sn4 0.00013 0.00046 0.00049
Sn5 0.00047 -0.00104 -0.00020
Sn6 -0.00318 -0.00011 0.00225
Sn7 0.00281 -0.00057 0.00200
Sn8 0.00063 -0.00024 -0.00078

Sn2 moved by 0.00000 -0.01500 0.00000
Zn1 -0.00018 -0.00006 0.00066
Zn2 -0.00031 -0.00053 -0.00366
Y1 0.00288 0.00075 -0.00190
Y2 0.00083 -0.00110 0.00174
Y3 0.00037 0.00156 0.00010
Y4 0.00076 -0.00361 -0.00056
Y5 -0.00141 0.00010 0.00039
Y6 0.00072 -0.00023 -0.00222
Y7 -0.00807 -0.01228 0.00580
Y8 0.01103 -0.01093 -0.00127
Y9 -0.00117 0.00003 0.00083
Y10 -0.00030 0.00040 -0.00057
Y11 -0.00744 -0.00909 -0.00246
Y12 -0.00008 0.00068 -0.00128
Y13 -0.00039 -0.00055 -0.00007
Y14 0.00028 0.00068 0.00267
Y15 0.00060 -0.01832 -0.01654
Y16 0.00092 -0.01659 0.01518
Y17 -0.00016 -0.00350 0.00066
Y18 -0.00047 0.00165 -0.00105
Y19 -0.00081 -0.00047 -0.00061
Y20 -0.00196 -0.00179 0.00370
Y21 -0.00171 -0.00102 -0.00160
Y22 -0.00042 -0.00153 -0.00127
Y23 0.00810 -0.01188 0.00478
Y24 -0.00122 -0.00261 0.00076
Sn1 0.00069 -0.00079 -0.00066
Sn2 0.00063 0.09664 -0.00114
Sn3 -0.00083 -0.00238 -0.00048
Sn4 0.00013 0.00045 0.00037
Sn5 0.00019 -0.00115 0.00087
Sn6 -0.00037 0.00021 0.00006
Sn7 -0.00092 -0.00362 -0.00005
Sn8 0.00007 0.00088 -0.00116

Sn2 moved by 0.00000 0.01500 0.00000
Zn1 0.00171 -0.00022 0.00019
Zn2 -0.00268 0.00086 -0.00671
Y1 -0.00025 -0.00130 0.00049
Y2 0.00050 -0.00004 0.00249
Y3 0.00051 0.00028 -0.00012
Y4 0.00020 0.00139 0.00000
Y5 -0.00069 0.00027 -0.00001
Y6 0.00045 -0.00023 -0.00097
Y7 0.00992 0.01210 -0.00457
Y8 -0.00511 0.01251 0.00728
Y9 -0.00174 0.00018 -0.00036
Y10 0.00038 0.00067 -0.00037
Y11 0.00575 0.00902 0.00467
Y12 -0.00088 0.00118 -0.00043
Y13 -0.00082 0.00017 -0.00015
Y14 0.00005 -0.00059 0.00269
Y15 -0.00211 0.01858 0.01654
Y16 -0.00188 0.01702 -0.01410
Y17 0.00049 0.00034 0.00177
Y18 0.00006 0.00180 -0.00172
Y19 -0.00162 -0.00144 -0.00020
Y20 0.00181 0.00087 -0.00292
Y21 0.00124 0.00278 0.00218
Y22 -0.00005 -0.00122 -0.00227
Y23 -0.00666 0.01128 -0.00352
Y24 0.00021 0.00287 0.00020
Sn1 0.00057 0.00005 -0.00015
Sn2 -0.00125 -0.09722 0.00049
Sn3 0.00003 0.00155 -0.00023
Sn4 0.00004 0.00171 0.00012
Sn5 0.00079 -0.00080 -0.00042
Sn6 -0.00018 0.00044 0.00005
Sn7 -0.00009 0.00404 -0.00040
Sn8 0.00129 0.00110 0.00044

Sn2 moved by -0.01370 0.00610 -0.00001
Zn1 0.00082 -0.00006 0.00038
Zn2 -0.00376 0.00137 -0.00684
Y1 -0.00011 -0.00030 0.00093
Y2 0.00064 -0.00083 0.00197
Y3 0.00028 0.00040 -0.00020
Y4 0.00067 -0.00013 -0.00006
Y5 -0.00115 -0.00014 0.00057
Y6 -0.00010 0.00025 -0.00131
Y7 -0.00372 -0.00426 0.00403
Y8 -0.00688 0.01335 0.00935
Y9 -0.00230 0.00109 0.00006
Y10 -0.00019 -0.00002 -0.00094
Y11 -0.00561 -0.00389 -0.00191
Y12 -0.00237 0.00078 -0.00106
Y13 0.00018 -0.00123 0.00007
Y14 0.00129 0.00149 0.00255
Y15 -0.00182 0.01007 0.00911
Y16 -0.00099 0.00912 -0.00741
Y17 0.00000 -0.00205 0.00100
Y18 -0.00065 0.00147 -0.00195
Y19 -0.00290 -0.00149 0.00011
Y20 -0.00563 -0.00078 0.00535
Y21 -0.00449 0.00166 -0.00395
Y22 -0.00091 -0.00108 -0.00173
Y23 -0.00805 0.01078 -0.00482
Y24 -0.00066 0.00025 0.00129
Sn1 0.00037 -0.00033 -0.00106
Sn2 0.05185 -0.03892 -0.00377
Sn3 -0.00009 0.00064 -0.00036
Sn4 -0.00011 0.00127 0.00103
Sn5 -0.00203 -0.00149 0.00322
Sn6 0.00017 0.00024 0.00003
Sn7 -0.00012 0.00215 -0.00055
Sn8 -0.00164 0.00064 -0.00315

Sn2 moved by 0.01370 -0.00610 0.00001
Zn1 0.00071 -0.00022 0.00049
Zn2 0.00075 -0.00101 -0.00355
Y1 0.00274 -0.00024 -0.00237
Y2 0.00069 -0.00032 0.00228
Y3 0.00061 0.00143 0.00015
Y4 0.00029 -0.00209 -0.00052
Y5 -0.00097 0.00051 -0.00019
Y6 0.00127 -0.00074 -0.00189
Y7 0.00611 0.00448 -0.00307
Y8 0.01266 -0.01137 -0.00319
Y9 -0.00060 -0.00086 0.00039
Y10 0.00028 0.00108 0.00000
Y11 0.00351 0.00348 0.00392
Y12 0.00140 0.00106 -0.00064
Y13 -0.00139 0.00085 -0.00031
Y14 -0.00095 -0.00140 0.00284
Y15 0.00011 -0.00924 -0.00842
Y16 0.00023 -0.00924 0.00911
Y17 0.00035 -0.00111 0.00144
Y18 0.00023 0.00200 -0.00082
Y19 0.00051 -0.00043 -0.00093
Y20 0.00576 -0.00001 -0.00492
Y21 0.00372 0.00003 0.00420
Y22 0.00044 -0.00168 -0.00181
Y23 0.00963 -0.01176 0.00625
Y24 -0.00034 0.00002 -0.00033
Sn1 0.00088 -0.00041 0.00023
Sn2 -0.05261 0.03819 0.00261
Sn3 -0.00071 -0.00147 -0.00033
Sn4 0.00029 0.00089 -0.00055
Sn5 0.00297 -0.00046 -0.00270
Sn6 -0.00072 0.00041 0.00006
Sn7 -0.00089 -0.00173 0.00008
Sn8 0.00302 0.00136 0.00249

Sn2 moved by -0.00003 0.00607 -0.01372
Zn1 0.00080 -0.00012 0.00052
Zn2 -0.00294 0.00118 -0.00621
Y1 0.00122 -0.00133 -0.00035
Y2 0.00076 -0.00039 0.00237
Y3 0.00028 0.00011 -0.03015
Y4 0.00031 -0.00010 -0.00157
Y5 -0.00172 -0.00070 -0.00051
Y6 -0.00015 0.00087 -0.00181
Y7 0.00924 0.00947 -0.00506
Y8 0.00320 0.00128 0.00122
Y9 -0.00044 -0.00094 -0.00028
Y10 0.00082 0.00108 -0.00099
Y11 -0.00179 0.00047 -0.00039
Y12 -0.00070 0.00115 -0.00041
Y13 -0.00042 -0.00009 0.00043
Y14 0.00012 -0.00025 0.00257
Y15 -0.00054 -0.00669 -0.00692
Y16 -0.00157 0.02082 -0.01835
Y17 -0.00015 -0.00171 0.00120
Y18 -0.00077 0.00192 -0.00195
Y19 -0.00167 -0.00110 0.00023
Y20 0.00763 0.00104 -0.00706
Y21 -0.00463 0.00152 -0.00316
Y22 0.00024 -0.00128 -0.00271
Y23 -0.00536 0.00800 -0.00477
Y24 0.00085 0.00232 0.00002
Sn1 0.00055 -0.00026 -0.00040
Sn2 -0.00418 -0.04051 0.09991
Sn3 -0.00013 0.00045 -0.00321
Sn4 0.00021 0.00141 0.00004
Sn5 0.00293 -0.00065 -0.00259
Sn6 -0.00030 0.00048 -0.00729
Sn7 -0.00058 0.00160 -0.00013
Sn8 -0.00112 0.00095 -0.00222

Sn2 moved by 0.00003 -0.00607 0.01372
Zn1 0.00072 -0.00017 0.00034
Zn2 -0.00005 -0.00086 -0.00414
Y1 0.00140 0.00078 -0.00106
Y2 0.00057 -0.00076 0.00187
Y3 0.00062 0.00191 0.03195
Y4 0.00064 -0.00213 0.00097
Y5 -0.00041 0.00105 0.00090
Y6 0.00131 -0.00134 -0.00139
Y7 -0.00719 -0.00951 0.00606
Y8 0.00324 -0.00017 0.00450
Y9 -0.00245 0.00114 0.00074
Y10 -0.00071 0.00000 0.00007
Y11 -0.00041 -0.00104 0.00235
Y12 -0.00024 0.00070 -0.00128
Y13 -0.00079 -0.00028 -0.00067
Y14 0.00022 0.00033 0.00281
Y15 -0.00103 0.00750 0.00772
Y16 0.00056 -0.01981 0.01921
Y17 0.00050 -0.00146 0.00125
Y18 0.00035 0.00154 -0.00081
Y19 -0.00078 -0.00082 -0.00104
Y20 -0.00737 -0.00190 0.00754
Y21 0.00389 0.00017 0.00360
Y22 -0.00071 -0.00147 -0.00083
Y23 0.00664 -0.00852 0.00587
Y24 -0.00185 -0.00205 0.00096
Sn1 0.00070 -0.00048 -0.00043
Sn2 0.00348 0.03940 -0.10156
Sn3 -0.00067 -0.00127 0.00253
Sn4 -0.00004 0.00075 0.00045
Sn5 -0.00197 -0.00131 0.00307
Sn6 -0.00025 0.00017 0.00726
Sn7 -0.00043 -0.00117 -0.00032
Sn8 0.00251 0.00104 0.00153

Sn3 moved by 0.00000 -0.01500 0.00000
Zn1 0.00048 -0.00037 0.00038
Zn2 -0.00192 -0.00014 -0.00437
Y1 0.00037 0.00035 -0.00204
Y2 0.00274 -0.00090 0.00218
Y3 0.00046 0.00138 0.00041
Y4 0.00051 -0.00331 -0.00029
Y5 0.00631 -0.01061 -0.00393
Y6 -0.00506 -0.00954 0.00182
Y7 0.00134 0.00015 0.00003
Y8 0.00290 0.00057 0.00334
Y9 -0.00855 -0.01112 -0.00292
Y10 0.00733 -0.00968 0.00340
Y11 -0.00066 -0.00021 0.00149
Y12 -0.00041 0.00078 -0.00069
Y13 -0.00040 0.00001 0.00010
Y14 0.00004 0.00019 0.00255
Y15 -0.00250 -0.01588 -0.01461
Y16 -0.00219 -0.01782 0.01625
Y17 0.00212 -0.00528 -0.00034
Y18 -0.00077 0.00199 -0.00103
Y19 -0.00110 -0.00112 -0.00020
Y20 0.00054 -0.00320 0.00130
Y21 0.00003 -0.00125 -0.00038
Y22 -0.00085 -0.00082 -0.00192
Y23 0.00010 -0.00027 0.00000
Y24 0.00102 -0.00166 0.00174
Sn1 0.00054 -0.00073 -0.00044
Sn2 -0.00008 -0.00230 -0.00055
Sn3 -0.00374 0.09469 -0.00117
Sn4 -0.00005 0.00052 0.00019
Sn5 0.00075 -0.00106 0.00084
Sn6 0.00037 -0.00438 0.00002
Sn7 -0.00037 0.00009 -0.00037
Sn8 0.00070 0.00092 -0.00078

Sn3 moved by 0.00000 0.01500 0.00000
Zn1 0.00105 0.00010 0.00048
Zn2 -0.00108 0.00048 -0.00600
Y1 0.00226 -0.00090 0.00063
Y2 -0.00141 -0.00026 0.00206
Y3 0.00041 0.00046 -0.00021
Y4 0.00044 0.00109 -0.00030
Y5 -0.00796 0.01055 0.00407
Y6 0.00663 0.00940 -0.00521
Y7 0.00105 0.00016 0.00091
Y8 0.00345 0.00064 0.00242
Y9 0.00523 0.01097 0.00314
Y10 -0.00773 0.01121 -0.00459
Y11 -0.00146 -0.00028 0.00050
Y12 -0.00053 0.00107 -0.00101
Y13 -0.00081 -0.00039 -0.00032
Y14 0.00030 -0.00010 0.00281
Y15 0.00101 0.01749 0.01622
Y16 0.00125 0.01690 -0.01360
Y17 -0.00174 0.00207 0.00273
Y18 0.00035 0.00146 -0.00174
Y19 -0.00135 -0.00078 -0.00061
Y20 -0.00065 0.00232 -0.00058
Y21 -0.00054 0.00301 0.00091
Y22 0.00038 -0.00193 -0.00162
Y23 0.00091 -0.00001 0.00104
Y24 -0.00206 0.00196 -0.00083
Sn1 0.00072 0.00000 -0.00039
Sn2 -0.00065 0.00162 -0.00069
Sn3 0.00297 -0.09548 -0.00018
Sn4 0.00022 0.00164 0.00029
Sn5 0.00023 -0.00090 -0.00034
Sn6 -0.00092 0.00503 0.00003
Sn7 -0.00064 0.00033 -0.00014
Sn8 0.00065 0.00108 0.00010

Sn3 moved by -0.01370 0.00610 -0.00001
Zn1 0.00068 0.00011 0.00054
Zn2 -0.00204 -0.00084 -0.00505
Y1 0.00098 -0.00087 -0.00094
Y2 -0.00290 0.00043 0.00209
Y3 0.00003 0.00066 0.00000
Y4 0.00076 -0.00022 -0.00022
Y5 -0.01164 0.01180 0.00570
Y6 -0.00240 -0.00190 0.00033
Y7 0.00084 0.00063 0.00111
Y8 0.00259 0.00001 0.00276
Y9 -0.00460 -0.00245 -0.00246
Y10 -0.01159 0.01340 -0.00672
Y11 -0.00123 0.00001 0.00047
Y12 -0.00106 0.00089 -0.00053
Y13 0.00075 -0.00208 0.00010
Y14 0.00097 0.00102 0.00272
Y15 -0.00089 0.00500 0.00428
Y16 -0.00093 0.00495 -0.00349
Y17 -0.00660 0.00159 0.00749
Y18 -0.00151 0.00246 -0.00111
Y19 -0.00165 -0.00134 -0.00105
Y20 -0.00108 0.00154 -0.00073
Y21 -0.00100 0.00253 0.00141
Y22 -0.00068 -0.00093 -0.00188
Y23 -0.00004 -0.00050 0.00064
Y24 -0.00541 0.00231 -0.00402
Sn1 0.00051 -0.00033 0.00027
Sn2 -0.00035 0.00006 -0.00056
Sn3 0.05275 -0.04215 0.00015
Sn4 -0.00007 0.00104 -0.00054
Sn5 -0.00174 -0.00037 -0.00289
Sn6 0.00027 0.00164 -0.00008
Sn7 -0.00016 0.00035 -0.00026
Sn8 -0.00153 0.00155 0.00247

Sn3 moved by 0.01370 -0.00610 0.00001
Zn1 0.00085 -0.00039 0.00031
Zn2 -0.00094 0.00117 -0.00532
Y1 0.00164 0.00033 -0.00048
Y2 0.00422 -0.00156 0.00216
Y3 0.00085 0.00118 0.00027
Y4 0.00020 -0.00200 -0.00036
Y5 0.01013 -0.01219 -0.00570
Y6 0.00362 0.00152 -0.00356
Y7 0.00157 -0.00031 -0.00017
Y8 0.00377 0.00120 0.00302
Y9 0.00168 0.00258 0.00290
Y10 0.01106 -0.01154 0.00541
Y11 -0.00089 -0.00051 0.00151
Y12 0.00012 0.00096 -0.00118
Y13 -0.00196 0.00170 -0.00036
Y14 -0.00063 -0.00093 0.00266
Y15 -0.00066 -0.00404 -0.00344
Y16 -0.00001 -0.00521 0.00534
Y17 0.00658 -0.00476 -0.00466
Y18 0.00106 0.00099 -0.00165
Y19 -0.00079 -0.00057 0.00023
Y20 0.00097 -0.00245 0.00146
Y21 0.00048 -0.00076 -0.00088
Y22 0.00028 -0.00184 -0.00166
Y23 0.00106 0.00024 0.00042
Y24 0.00475 -0.00207 0.00532
Sn1 0.00075 -0.00041 -0.00109
Sn2 -0.00038 -0.00074 -0.00070
Sn3 -0.05352 0.04132 -0.00088
Sn4 0.00024 0.00113 0.00103
Sn5 0.00268 -0.00158 0.00333
Sn6 -0.00081 -0.00100 0.00014
Sn7 -0.00086 0.00007 -0.00022
Sn8 0.00292 0.00045 -0.00321

Sn3 moved by -0.00003 0.00607 -0.01372
Zn1 0.00094 0.00011 0.00019
Zn2 -0.00061 0.00112 -0.00611
Y1 0.00119 -0.00090 -0.00040
Y2 -0.00011 -0.00052 0.00273
Y3 0.00086 0.00104 -0.03039
Y4 0.00044 -0.00034 -0.00174
Y5 -0.00026 0.00072 -0.00189
Y6 0.00551 0.00680 -0.00621
Y7 0.00007 0.00096 0.00023
Y8 0.00255 -0.00033 0.00233
Y9 -0.00205 0.00031 -0.00249
Y10 -0.00687 0.00862 -0.00568
Y11 -0.00049 -0.00123 0.00040
Y12 0.00007 0.00093 -0.00114
Y13 -0.00051 -0.00034 -0.00086
Y14 0.00027 0.00008 0.00309
Y15 -0.00137 -0.00629 -0.00615
Y16 0.00093 0.02041 -0.01774
Y17 0.00515 -0.00073 -0.00368
Y18 -0.00005 0.00138 -0.00119
Y19 -0.00159 -0.00075 -0.00088
Y20 -0.00128 0.00154 0.00004
Y21 0.00037 0.00115 0.00029
Y22 -0.00011 -0.00136 -0.00143
Y23 0.00150 0.00111 0.00026
Y24 -0.00609 0.00166 -0.00481
Sn1 0.00080 -0.00016 -0.00056
Sn2 -0.00054 0.00033 -0.00358
Sn3 0.00137 -0.03907 0.09931
Sn4 0.00002 0.00130 0.00008
Sn5 -0.00162 -0.00074 -0.00252
Sn6 -0.00065 0.00224 0.00016
Sn7 -0.00056 0.00025 -0.00742
Sn8 0.00275 0.00072 -0.00225

Sn3 moved by 0.00003 -0.00607 0.01372
Zn1 0.00059 -0.00038 0.00066
Zn2 -0.00240 -0.00078 -0.00427
Y1 0.00143 0.00037 -0.00103
Y2 0.00145 -0.00064 0.00151
Y3 0.00006 0.00070 0.02877
Y4 0.00051 -0.00187 0.00118
Y5 -0.00194 -0.00027 0.00230
Y6 -0.00409 -0.00705 0.00296
Y7 0.00234 -0.00066 0.00069
Y8 0.00383 0.00156 0.00345
Y9 -0.00078 -0.00002 0.00301
Y10 0.00666 -0.00724 0.00468
Y11 -0.00163 0.00075 0.00157
Y12 -0.00101 0.00091 -0.00057
Y13 -0.00070 -0.00002 0.00062
Y14 0.00007 0.00001 0.00228
Y15 -0.00021 0.00739 0.00702
Y16 -0.00191 -0.02195 0.02063
Y17 -0.00507 -0.00241 0.00626
Y18 -0.00036 0.00208 -0.00158
Y19 -0.00086 -0.00116 0.00007
Y20 0.00115 -0.00243 0.00067
Y21 -0.00087 0.00060 0.00023
Y22 -0.00037 -0.00139 -0.00211
Y23 -0.00049 -0.00138 0.00079
Y24 0.00542 -0.00139 0.00598
Sn1 0.00045 -0.00057 -0.00026
Sn2 -0.00018 -0.00102 0.00231
Sn3 -0.00213 0.03878 -0.09968
Sn4 0.00016 0.00086 0.00041
Sn5 0.00257 -0.00121 0.00299
Sn6 0.00010 -0.00159 -0.00012
Sn7 -0.00045 0.00017 0.00704
Sn8 -0.00135 0.00128 0.00154

Sn4 moved by 0.00000 -0.01500 0.00000
Zn1 0.00152 -0.00055 0.00063
Zn2 -0.00208 0.00028 -0.00616
Y1 0.00136 -0.00063 -0.00031
Y2 -0.00048 0.00038 0.00292
Y3 0.00032 -0.00124 0.00027
Y4 0.00048 -0.00084 -0.00040
Y5 -0.00159 0.00016 0.00042
Y6 0.00082 -0.00014 -0.00198
Y7 -0.00170 -0.01090 0.00788
Y8 0.00898 -0.01139 -0.00554
Y9 -0.00540 -0.01044 -0.00737
Y10 0.00372 -0.00863 0.00574
Y11 -0.00057 -0.00017 0.00141
Y12 -0.00363 -0.00117 -0.00302
Y13 -0.01564 -0.01645 0.00092
Y14 0.01395 -0.01651 0.00462
Y15 -0.00104 0.00016 0.00049
Y16 -0.00031 0.00019 0.00071
Y17 0.00039 -0.00119 0.00164
Y18 0.00297 -0.00012 -0.00326
Y19 -0.00161 -0.00283 -0.00059
Y20 0.00024 -0.00046 0.00030
Y21 -0.00035 0.00112 0.00067
Y22 0.00028 -0.00418 -0.00229
Y23 0.00030 -0.00039 0.00020
Y24 -0.00006 -0.00008 0.00043
Sn1 0.00097 -0.00237 -0.00062
Sn2 -0.00043 -0.00097 -0.00055
Sn3 -0.00070 -0.00098 -0.00035
Sn4 -0.00135 0.09427 0.00479
Sn5 0.00065 -0.00514 -0.00054
Sn6 -0.00091 0.00024 -0.00021
Sn7 0.00013 0.00004 -0.00049
Sn8 0.00081 0.00094 -0.00040

Sn4 moved by 0.00000 0.01500 0.00000
Zn1 0.00002 0.00026 0.00022
Zn2 -0.00092 0.00006 -0.00420
Y1 0.00128 0.00009 -0.00111
Y2 0.00180 -0.00153 0.00133
Y3 0.00058 0.00310 -0.00020
Y4 0.00034 -0.00137 -0.00019
Y5 -0.00052 0.00020 -0.00003
Y6 0.00034 -0.00031 -0.00121
Y7 0.00434 0.01156 -0.00739
Y8 -0.00232 0.01214 0.01079
Y9 0.00278 0.01110 0.00833
Y10 -0.00344 0.00941 -0.00627
Y11 -0.00155 -0.00031 0.00057
Y12 0.00277 0.00304 0.00138
Y13 0.01370 0.01547 -0.00106
Y14 -0.01440 0.01727 0.00067
Y15 -0.00054 0.00081 0.00035
Y16 -0.00056 -0.00043 0.00114
Y17 -0.00005 -0.00200 0.00081
Y18 -0.00331 0.00353 0.00043
Y19 -0.00085 0.00093 -0.00022
Y20 -0.00036 -0.00042 0.00042
Y21 -0.00018 0.00065 -0.00016
Y22 -0.00076 0.00142 -0.00125
Y23 0.00070 0.00011 0.00084
Y24 -0.00094 0.00036 0.00053
Sn1 0.00026 0.00164 -0.00020
Sn2 -0.00028 0.00030 -0.00071
Sn3 -0.00009 0.00014 -0.00034
Sn4 0.00207 -0.09222 -0.00425
Sn5 0.00030 0.00319 0.00101
Sn6 0.00033 0.00040 0.00023
Sn7 -0.00117 0.00039 0.00007
Sn8 0.00063 0.00106 -0.00031

Sn4 moved by -0.01370 0.00610 -0.00001
Zn1 0.00019 0.00083 -0.00026
Zn2 -0.00113 0.00002 -0.00452
Y1 0.00135 0.00002 -0.00106
Y2 0.00113 -0.00154 0.00214
Y3 -0.00095 0.00162 -0.00011
Y4 -0.03124 -0.00060 -0.00102
Y5 -0.00149 0.00129 -0.00085
Y6 -0.00016 -0.00128 -0.00216
Y7 -0.00115 0.00040 0.00095
Y8 -0.00264 0.00965 0.01002
Y9 -0.00337 0.00097 -0.00070
Y10 -0.00458 0.00685 -0.00493
Y11 -0.00166 -0.00160 0.00152
Y12 -0.00580 0.00080 -0.00794
Y13 -0.00732 -0.00679 0.00016
Y14 -0.01899 0.02148 0.00129
Y15 -0.00015 0.00074 0.00048
Y16 -0.00075 -0.00039 0.00091
Y17 0.00034 -0.00152 0.00094
Y18 -0.00722 0.00376 0.00699
Y19 -0.00169 -0.00075 -0.00122
Y20 -0.00044 -0.00025 -0.00027
Y21 0.00018 0.00057 0.00043
Y22 -0.00082 0.00095 -0.00064
Y23 0.00011 0.00066 0.00151
Y24 -0.00160 0.00032 0.00119
Sn1 -0.00241 0.00059 -0.00030
Sn2 -0.00051 -0.00004 -0.00052
Sn3 -0.00049 -0.00031 -0.00047
Sn4 0.10529 -0.03864 -0.00212
Sn5 0.00044 0.00056 0.00053
Sn6 -0.00212 0.00011 -0.00187
Sn7 -0.00338 0.00055 0.00221
Sn8 -0.00695 0.00095 -0.00029

Sn4 moved by 0.01370 -0.00610 0.00001
Zn1 0.00135 -0.00111 0.00111
Zn2 -0.00187 0.00032 -0.00584
Y1 0.00128 -0.00056 -0.00036
Y2 0.00020 0.00039 0.00208
Y3 0.00181 0.00022 0.00018
Y4 0.03399 -0.00150 0.00048
Y5 -0.00062 -0.00093 0.00124
Y6 0.00134 0.00082 -0.00103
Y7 0.00348 -0.00020 0.00006
Y8 0.00907 -0.00877 -0.00459
Y9 0.00045 -0.00087 0.00109
Y10 0.00472 -0.00597 0.00423
Y11 -0.00048 0.00112 0.00046
Y12 0.00475 0.00097 0.00595
Y13 0.00609 0.00628 -0.00037
Y14 0.01829 -0.02010 0.00397
Y15 -0.00145 0.00023 0.00036
Y16 -0.00009 0.00013 0.00094
Y17 0.00000 -0.00168 0.00150
Y18 0.00659 -0.00028 -0.00938
Y19 -0.00076 -0.00115 0.00041
Y20 0.00032 -0.00063 0.00098
Y21 -0.00069 0.00118 0.00010
Y22 0.00036 -0.00371 -0.00290
Y23 0.00092 -0.00094 -0.00045
Y24 0.00059 -0.00004 -0.00022
Sn1 0.00368 -0.00132 -0.00052
Sn2 -0.00021 -0.00064 -0.00074
Sn3 -0.00031 -0.00053 -0.00022
Sn4 -0.10551 0.04033 0.00268
Sn5 0.00052 -0.00251 -0.00005
Sn6 0.00158 0.00053 0.00192
Sn7 0.00238 -0.00014 -0.00267
Sn8 0.00825 0.00105 -0.00040

Sn4 moved by -0.00003 0.00607 -0.01372
Zn1 0.00000 0.00096 -0.00040
Zn2 -0.00133 0.00001 -0.00573
Y1 0.00171 -0.00075 -0.00113
Y2 0.00220 -0.00055 0.00147
Y3 0.00041 0.00169 0.00031
Y4 0.00045 -0.00133 0.00003
Y5 -0.00096 0.00064 -0.00071
Y6 0.00091 -0.00064 -0.00155
Y7 0.00641 0.01245 -0.00905
Y8 0.00640 -0.00348 -0.00191
Y9 -0.00460 -0.00391 -0.00496
Y10 -0.00469 0.00930 -0.00750
Y11 -0.00120 0.00037 -0.00006
Y12 -0.00795 0.00059 -0.00750
Y13 0.00769 0.00831 -0.00141
Y14 -0.00694 0.00879 0.00115
Y15 -0.00081 -0.00053 0.00135
Y16 -0.00077 0.00146 0.00239
Y17 0.00068 -0.00190 -0.00029
Y18 0.00498 0.00149 -0.00797
Y19 -0.00194 -0.00118 -0.00105
Y20 -0.00083 -0.00025 -0.00023
Y21 -0.00080 0.00020 -0.00205
Y22 0.00049 -0.00176 -0.00197
Y23 -0.00014 -0.00047 0.00029
Y24 -0.00046 0.00046 -0.00013
Sn1 0.00035 0.00097 -0.00034
Sn2 0.00051 0.00004 -0.00082
Sn3 -0.00109 -0.00024 -0.00053
Sn4 0.00058 -0.03257 0.05420
Sn5 0.00037 0.00142 0.00103
Sn6 -0.00288 -0.00019 -0.00240
Sn7 0.00248 -0.00031 -0.00269
Sn8 0.00076 0.00093 0.00014

Sn4 moved by 0.00003 -0.00607 0.01372
Zn1 0.00150 -0.00123 0.00124
Zn2 -0.00166 0.00031 -0.00466
Y1 0.00092 0.00021 -0.00031
Y2 -0.00088 -0.00058 0.00275
Y3 0.00047 0.00016 -0.00024
Y4 0.00036 -0.00087 -0.00062
Y5 -0.00118 -0.00030 0.00110
Y6 0.00025 0.00019 -0.00164
Y7 -0.00363 -0.01142 0.00942
Y8 -0.00004 0.00462 0.00766
Y9 0.00175 0.00422 0.00544
Y10 0.00510 -0.00886 0.00709
Y11 -0.00094 -0.00082 0.00203
Y12 0.00666 0.00116 0.00550
Y13 -0.00906 -0.00883 0.00109
Y14 0.00718 -0.00862 0.00429
Y15 -0.00078 0.00150 -0.00051
Y16 -0.00007 -0.00170 -0.00055
Y17 -0.00035 -0.00129 0.00281
Y18 -0.00571 0.00207 0.00549
Y19 -0.00051 -0.00071 0.00023
Y20 0.00072 -0.00063 0.00094
Y21 0.00029 0.00158 0.00255
Y22 -0.00097 -0.00102 -0.00158
Y23 0.00113 0.00018 0.00075
Y24 -0.00054 -0.00018 0.00111
Sn1 0.00090 -0.00170 -0.00048
Sn2 -0.00124 -0.00071 -0.00044
Sn3 0.00028 -0.00060 -0.00016
Sn4 -0.00014 0.03462 -0.05360
Sn5 0.00058 -0.00337 -0.00055
Sn6 0.00237 0.00084 0.00246
Sn7 -0.00345 0.00072 0.00223
Sn8 0.00067 0.00107 -0.00084
```

### The modes' shifts

Each relaxed mode's eigenvector was applied to the two cells' dynamical matrices, which gives its frequency in each to first order and keeps the modes paired. The bulk modulus from the two cells is 1.3082/0.02400 = 54.5 GPa. For the highest mode the slope is (194.29 − 188.56)/1.3082 = 4.38 cm⁻¹ per GPa, and its Grüneisen parameter, the modulus times the slope over the frequency, is 54.5 × 4.38/191.5 = 1.25. An error bar is half the difference between the slopes from squeezing and from stretching, so it holds both the noise and the curvature.

| cm⁻¹ | Symmetry | Squeezed | Stretched | Slope (cm⁻¹ per GPa) | Grüneisen parameter | Kinetic energy and motion |
| --- | --- | --- | --- | --- | --- | --- |
| 33.01 | A′ | 32.52 | 33.59 | -0.82 ± 0.09 | -1.35 | Y 83% |
| 39.54 | A′ | 39.68 | 40.12 | -0.33 ± 0.56 | -0.46 | Zn 60%, Y 38% |
| 42.21 | A″ | 40.81 | 43.52 | -2.08 ± 0.03 | -2.68 | Y 85% |
| 47.52 | A′ | 46.54 | 48.88 | -1.79 ± 0.34 | -2.06 | Zn 58%, Y 37% |
| 55.65 | A″ | 56.08 | 55.27 | 0.62 ± 0.02 | 0.61 | Y 64%, Sn 25% |
| 58.71 | A″ | 58.82 | 58.61 | 0.16 ± 0.01 | 0.15 | Y 64%, Sn 32% |
| 60.28 | A′ | 60.62 | 60.01 | 0.47 ± 0.03 | 0.42 | Y 72%, Sn 15% |
| 63.55 | A′ | 64.06 | 63.06 | 0.76 ± 0.02 | 0.65 | Y 61%, Sn 36% |
| 64.26 | A″ | 64.65 | 63.86 | 0.60 ± 0.03 | 0.51 | Y 85% |
| 66.71 | A′ | 67.19 | 66.27 | 0.70 ± 0.02 | 0.57 | Y 66%, Sn 23% |
| 67.52 | A″ | 68.18 | 66.87 | 1.00 ± 0.02 | 0.81 | Y 68%, Sn 28% |
| 68.17 | A′ | 68.91 | 67.42 | 1.14 ± 0.04 | 0.91 | Y 67%, Sn 19% |
| 70.24 | A′ | 71.21 | 69.26 | 1.49 ± 0.05 | 1.16 | Y 79%, Zn 17% |
| 70.64 | A″ | 71.36 | 69.93 | 1.10 ± 0.03 | 0.85 | Y 51%, Sn 49% |
| 71.71 | A″ | 72.11 | 71.33 | 0.59 ± 0.01 | 0.45 | Y 80% |
| 73.57 | A′ | 74.07 | 73.09 | 0.75 ± 0.01 | 0.56 | Y 74%, Sn 24% |
| 78.31 | A′ | 79.13 | 77.53 | 1.22 ± 0.01 | 0.85 | Y 87% |
| 78.45 | A″ | 79.16 | 77.73 | 1.09 ± 0.03 | 0.76 | Y 72%, Sn 26% |
| 79.46 | A″ | 80.41 | 78.51 | 1.45 ± 0.04 | 1.00 | Y 82% |
| 80.54 | A′ | 81.29 | 79.80 | 1.14 ± 0.04 | 0.77 | Y 79%, Sn 20% |
| 81.50 | A″ | 82.45 | 80.54 | 1.46 ± 0.04 | 0.97 | Y 57%, Sn 41% |
| 83.62 | A′ | 84.41 | 82.85 | 1.19 ± 0.03 | 0.78 | Y 84% |
| 83.66 | A″ | 84.71 | 82.59 | 1.62 ± 0.05 | 1.06 | Y 72%, Sn 25% |
| 85.01 | A″ | 85.69 | 84.32 | 1.05 ± 0.04 | 0.67 | Y 58%, Sn 42% |
| 87.04 | A′ | 88.06 | 86.01 | 1.56 ± 0.05 | 0.98 | Y 59%, Sn 40% |
| 87.78 | A″ | 88.77 | 86.80 | 1.51 ± 0.04 | 0.94 | Sn 54%, Y 42% |
| 89.13 | A′ | 89.97 | 88.27 | 1.30 ± 0.05 | 0.79 | Y 52%, Sn 46% |
| 89.23 | A″ | 90.12 | 88.32 | 1.38 ± 0.05 | 0.84 | Y 52%, Sn 40% |
| 90.64 | A′ | 91.94 | 89.33 | 2.00 ± 0.06 | 1.20 | Y 85% |
| 92.48 | A′ | 93.63 | 91.33 | 1.76 ± 0.05 | 1.04 | Y 51%, Sn 49% |
| 93.62 | A″ | 94.73 | 92.52 | 1.68 ± 0.04 | 0.98 | Y 70%, Sn 27% |
| 93.87 | A′ | 95.15 | 92.61 | 1.94 ± 0.04 | 1.12 | Y 87% |
| 94.28 | A′ | 95.43 | 93.13 | 1.76 ± 0.06 | 1.02 | Y 51%, Sn 46% |
| 94.44 | A″ | 95.78 | 93.11 | 2.05 ± 0.05 | 1.18 | Y 58%, Sn 42% |
| 96.09 | A′ | 97.04 | 95.13 | 1.46 ± 0.06 | 0.83 | Y 76%, Sn 20% |
| 96.89 | A′ | 98.47 | 95.30 | 2.43 ± 0.07 | 1.37 | Y 85% |
| 97.72 | A″ | 98.90 | 96.52 | 1.81 ± 0.06 | 1.01 | Y 74%, Sn 25% |
| 99.85 | A′ | 101.02 | 98.66 | 1.81 ± 0.06 | 0.99 | Y 86% |
| 102.07 | A′ | 103.56 | 100.58 | 2.27 ± 0.06 | 1.21 | Y 84% |
| 103.48 | A′ | 105.20 | 101.78 | 2.62 ± 0.06 | 1.38 | Y 76%, Sn 23% |
| 104.53 | A″ | 105.33 | 103.71 | 1.24 ± 0.05 | 0.65 | Y 77%, Sn 23% |
| 105.86 | A″ | 106.77 | 104.93 | 1.40 ± 0.05 | 0.72 | Y 75%, Sn 24% |
| 106.39 | A″ | 107.62 | 105.15 | 1.89 ± 0.05 | 0.97 | Y 71%, Sn 27% |
| 107.35 | A′ | 109.01 | 105.68 | 2.55 ± 0.06 | 1.29 | Y 85% |
| 107.53 | A′ | 108.97 | 106.10 | 2.19 ± 0.04 | 1.11 | Y 72%, Sn 21% |
| 108.19 | A′ | 109.83 | 106.55 | 2.51 ± 0.07 | 1.26 | Y 79%, Sn 18% |
| 108.53 | A′ | 109.80 | 107.27 | 1.94 ± 0.03 | 0.97 | Y 72%, Sn 23% |
| 109.38 | A′ | 110.47 | 108.30 | 1.66 ± 0.03 | 0.83 | Y 77%, Sn 17% |
| 110.24 | A″ | 111.33 | 109.16 | 1.66 ± 0.04 | 0.82 | Y 80%, Sn 20% |
| 113.74 | A′ | 115.22 | 112.24 | 2.28 ± 0.07 | 1.09 | Y 85% |
| 115.00 | A″ | 116.75 | 113.25 | 2.68 ± 0.06 | 1.27 | Y 86% |
| 116.59 | A′ | 118.21 | 114.96 | 2.49 ± 0.08 | 1.16 | Y 85% |
| 117.27 | A″ | 119.44 | 115.09 | 3.32 ± 0.09 | 1.54 | Y 76%, Sn 23% |
| 117.32 | A′ | 118.74 | 115.92 | 2.16 ± 0.04 | 1.00 | Y 80% |
| 118.85 | A′ | 120.64 | 117.07 | 2.73 ± 0.05 | 1.25 | Y 89% |
| 119.15 | A″ | 121.20 | 117.09 | 3.14 ± 0.09 | 1.44 | Y 85% |
| 121.96 | A″ | 124.17 | 119.75 | 3.38 ± 0.08 | 1.51 | Y 71%, Sn 28% |
| 122.37 | A″ | 125.00 | 119.73 | 4.03 ± 0.10 | 1.79 | Y 81%, Sn 19% |
| 122.70 | A′ | 124.51 | 120.90 | 2.76 ± 0.07 | 1.23 | Y 91% |
| 124.04 | A′ | 126.26 | 121.81 | 3.40 ± 0.09 | 1.49 | Y 75%, Sn 23% |
| 125.17 | A′ | 127.11 | 123.23 | 2.97 ± 0.07 | 1.29 | Y 79%, Sn 18% |
| 127.78 | A′ | 129.66 | 125.90 | 2.87 ± 0.06 | 1.22 | Y 81% |
| 129.00 | A″ | 131.55 | 126.48 | 3.87 ± 0.08 | 1.64 | Sn 52%, Y 48% |
| 130.74 | A′ | 132.88 | 128.62 | 3.26 ± 0.07 | 1.36 | Y 78%, Sn 17% |
| 131.11 | A″ | 133.35 | 128.88 | 3.42 ± 0.08 | 1.42 | Y 55%, Sn 45% |
| 131.49 | A″ | 133.65 | 129.34 | 3.30 ± 0.07 | 1.37 | Y 64%, Sn 36% |
| 134.80 | A′ | 136.74 | 132.87 | 2.96 ± 0.07 | 1.20 | Y 83%, Sn 16% |
| 136.11 | A′ | 138.82 | 133.41 | 4.14 ± 0.09 | 1.66 | Y 71%, Sn 29% |
| 136.93 | A″ | 139.31 | 134.57 | 3.63 ± 0.08 | 1.44 | Sn 83%, Y 17% |
| 138.67 | A′ | 140.09 | 137.23 | 2.19 ± 0.07 | 0.86 | Y 91% |
| 139.77 | A′ | 141.60 | 137.95 | 2.79 ± 0.06 | 1.09 | Y 83% |
| 141.74 | A′ | 144.59 | 138.91 | 4.34 ± 0.10 | 1.67 | Y 60%, Sn 40% |
| 142.38 | A″ | 145.22 | 139.57 | 4.32 ± 0.08 | 1.65 | Sn 51%, Y 49% |
| 142.79 | A′ | 144.19 | 141.33 | 2.19 ± 0.10 | 0.83 | Y 87% |
| 143.47 | A″ | 146.14 | 140.82 | 4.06 ± 0.08 | 1.54 | Y 51%, Sn 49% |
| 144.12 | A′ | 146.81 | 141.44 | 4.10 ± 0.09 | 1.55 | Y 58%, Sn 41% |
| 146.62 | A′ | 148.88 | 144.34 | 3.47 ± 0.10 | 1.29 | Y 58%, Sn 39% |
| 147.29 | A′ | 149.50 | 145.05 | 3.40 ± 0.11 | 1.26 | Y 55%, Sn 43% |
| 151.80 | A″ | 154.09 | 149.49 | 3.51 ± 0.10 | 1.26 | Y 94% |
| 152.28 | A′ | 154.70 | 149.86 | 3.70 ± 0.10 | 1.32 | Y 49%, Sn 48% |
| 152.75 | A″ | 154.77 | 150.73 | 3.08 ± 0.07 | 1.10 | Y 96% |
| 157.69 | A′ | 159.89 | 155.46 | 3.39 ± 0.11 | 1.17 | Y 93% |
| 158.42 | A′ | 160.10 | 156.72 | 2.58 ± 0.09 | 0.89 | Y 87% |
| 159.50 | A′ | 162.85 | 156.19 | 5.09 ± 0.10 | 1.74 | Y 63%, Sn 37% |
| 161.05 | A′ | 163.78 | 158.32 | 4.17 ± 0.10 | 1.41 | Y 90% |
| 162.51 | A′ | 164.98 | 160.03 | 3.79 ± 0.10 | 1.27 | Y 88% |
| 164.02 | A″ | 167.06 | 161.01 | 4.62 ± 0.09 | 1.54 | Y 70%, Sn 28% |
| 165.47 | A″ | 167.82 | 163.11 | 3.60 ± 0.09 | 1.18 | Y 92% |
| 168.54 | A″ | 171.16 | 165.92 | 4.00 ± 0.09 | 1.29 | Y 83% |
| 171.22 | A″ | 173.97 | 168.48 | 4.20 ± 0.09 | 1.34 | Y 79%, Sn 21% |
| 171.74 | A′ | 175.64 | 167.87 | 5.94 ± 0.12 | 1.89 | Y 67%, Sn 33% |
| 173.45 | A′ | 177.37 | 169.56 | 5.97 ± 0.12 | 1.88 | Y 63%, Sn 36% |
| 177.87 | A′ | 181.11 | 174.61 | 4.96 ± 0.14 | 1.52 | Y 56%, Zn 25%, Sn 18% |
| 180.26 | A′ | 183.29 | 177.20 | 4.66 ± 0.14 | 1.41 | Y 58%, Zn 26%, Sn 16% |
| 180.86 | A″ | 184.87 | 176.88 | 6.10 ± 0.12 | 1.84 | Y 60%, Sn 40% |
| 180.97 | A′ | 183.70 | 178.14 | 4.24 ± 0.19 | 1.28 | Y 56%, Zn 41% |
| 185.85 | A″ | 189.63 | 182.09 | 5.76 ± 0.12 | 1.69 | Y 59%, Sn 40% |
| 188.33 | A″ | 191.31 | 185.20 | 4.67 ± 0.23 | 1.35 | Zn 59%, Y 40% |
| 191.53 | A″ | 194.29 | 188.56 | 4.38 ± 0.27 | 1.25 | Zn 59%, Y 41% |

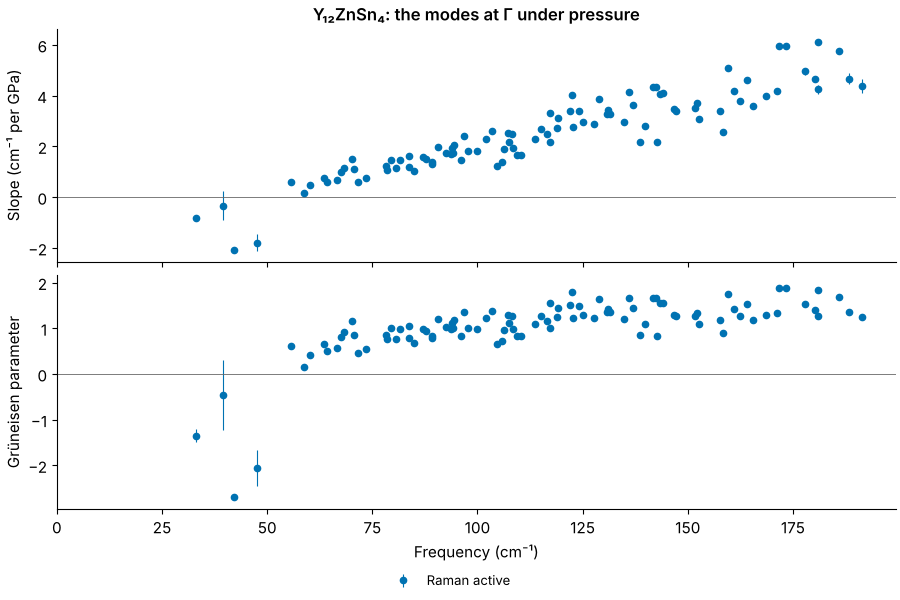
The slope with pressure (top) and the Grüneisen parameter (bottom) of each mode at Γ of polymorph F2 of Y12ZnSn4. An error bar is half the difference between the slopes from squeezing and from stretching.

The error bars are numerical, and rounded up. They leave out the functional's own error, which is usually the larger, and all effects of temperature.

```
Our DFT code, r²SCAN+rVV10, the stress and forces of a strained cell: 34 atoms (Cm at rest), 5×4×4 k-points, 500 eV, 17 s (median of 12 runs) on one NVIDIA H100 GPU
Our DFT code, r²SCAN+rVV10, the forces in the squeezed cell: 34 atoms (Cm at rest), 5×4×4 k-points, 500 eV, 7 s (median of 119 runs) on one NVIDIA H100 GPU
Our DFT code, r²SCAN+rVV10, the forces in the stretched cell: 34 atoms (Cm at rest), 5×4×4 k-points, 500 eV, 7 s (median of 119 runs) on one NVIDIA H100 GPU
```

## Valence photoemission of Y12ZnSn4, polymorph F2

An X-ray ejects a valence electron from close to a nucleus, where its orbital is much as in the free atom. So the spectrum is the density of filled states, with each element's s, p, d and f parts weighted by that atomic shell's cross-section: I(E) = Σ (σ/s) × D(E), with s the share that is explained below. The weights fall at different rates as the photons harden, so two photon energies tell the orbitals apart.

The states are from r²SCAN, at a cutoff of 500 eV, on the structure that r²SCAN+rVV10 relaxed, and are repeated in LAK, a meta-GGA of another design, for an error bar. Their energies are Kohn–Sham levels, which put localised bands at too small a binding energy. Spin–orbit splitting, satellites, lifetimes and the angle of emission are left out. Spectra are broadened to 0.6 eV at half height.

A cross-section is for a whole electron, while D(E) counts only the part of each state that lies inside the atoms' spheres. So each cross-section is divided by the share of the free atom's orbital that lies inside the same sphere. That is rough where the share is small, as for a cation's empty outer shells.

Nothing bound by more than 34 eV is shown.

Orderings of polymorph F2: F2-3, Cm, 34 atoms, standing for orderings with 49% of the polymorph's weight at 300 K; F2-1, Cm, 34 atoms, standing for orderings with 26% of the polymorph's weight at 300 K. Taken as metals: Y12ZnSn4, Y5Sn3, Y, YZn.

For reference, Y5Sn3, Y and YZn are relaxed in the same way and put through the same calculation. They made up the lowest mixture of competing phases at 0 K in the learned potential of the structure search. DFT may favour another mixture, so a sample that split could hold other phases, with other spectra.

The cross-sections are calculated for free atoms in their ground configurations, in the Hartree–Fock–Slater model, without relativity. For each electron of a shell l they are σ = (4π²αω/3)[l R(l − 1)² + (l + 1) R(l + 1)²]/(2l + 1), with R the radial dipole integral to the continuum. Each orbital is given the cross-section of the element's outermost shell of that kind. Where the filled s or p shell beneath is in the valence too, states within 6 eV of that deep band's peak are given the deep shell's cross-section instead. A d or f part with no such shell in the valence is mostly the neighbours' tails, and gets no weight.

| Shell | Level in the free atom (eV) | Barns per electron at 1.5 keV | Barns per electron at 6 keV | Radius set for the sphere (Å) | Share inside it |
| --- | --- | --- | --- | --- | --- |
| Zn 4s | -8.4 | 408 | 22.3 | 1.22 | 0.432 |
| Zn 4p | -3.8 | 107 | 2.31 | 1.22 | 0.129 |
| Zn 3d | -17.1 | 1080 | 5.15 | 1.22 | 0.985 |
| Y 5s | -5.5 | 206 | 13 | 1.45 | 0.189 |
| Y 5p | -3.1 | 89.2 | 2.83 | 1.45 | 0.0513 |
| Y 4p | -32.6 | 2000 | 63.6 | 1.45 | 0.981 |
| Y 4d | -5.6 | 428 | 3.37 | 1.45 | 0.743 |
| Sn 5s | -12.5 | 621 | 42.6 | 1.39 | 0.665 |
| Sn 5p | -6.0 | 393 | 17.3 | 1.39 | 0.398 |
| Sn 4d | -34.4 | 3640 | 48 | 1.39 | 0.995 |

### Y12ZnSn4, polymorph F2, ordering F2-3

In r²SCAN, on a 5×4×4 mesh, the Fermi level is at 3.8857 eV. The settings and the last cycles are below, and then, as a sample of VASP's projections, those of the highest filled band at the first k-point. The atoms are 2 Zn, 24 Y, 8 Sn, in that order.

```
ENCUT = 500
ISMEAR = 0
SIGMA = 0.1
METAGGA = R2SCAN
LORBIT = 1
RWIGS = 1.22 1.45 1.39

       N       E                     dE             d eps       ncg     rms          rms(c)
DAV:  11    -0.720573266913E+03   -0.16238E-04   -0.51491E-04 18528   0.137E-01    0.204E-02
DAV:  12    -0.720573291522E+03   -0.24610E-04   -0.23918E-04 15936   0.132E-01
   1 F= -.72057329E+03 E0= -.72049188E+03  d E =-.162818E+00

band   201 # energy    3.82919080 # occ.  1.57549052
ion      s     py     pz     px    dxy    dyz    dz2    dxz  x2-y2  fy3x2   fxyz   fyz2    fz3   fxz2   fzx2    fx3    tot
    1  0.000  0.003  0.000  0.000  0.000  0.001  0.000  0.000  0.000  0.000  0.000  0.000  0.000  0.000  0.000  0.000  0.004
    2  0.000  0.011  0.000  0.000  0.001  0.003  0.000  0.000  0.000  0.000  0.000  0.000  0.000  0.000  0.000  0.000  0.015
    3  0.000  0.000  0.000  0.000  0.007  0.006  0.000  0.000  0.000  0.000  0.000  0.000  0.000  0.000  0.000  0.000  0.013
    4  0.000  0.002  0.000  0.000  0.014  0.022  0.000  0.000  0.000  0.000  0.000  0.000  0.000  0.000  0.000  0.000  0.038
    5  0.000  0.000  0.000  0.000  0.000  0.001  0.000  0.023  0.000  0.000  0.000  0.000  0.000  0.000  0.000  0.000  0.025
    6  0.000  0.000  0.000  0.000  0.000  0.001  0.000  0.023  0.000  0.000  0.000  0.000  0.000  0.000  0.000  0.000  0.025
    7  0.000  0.000  0.000  0.000  0.008  0.014  0.000  0.000  0.000  0.000  0.000  0.000  0.000  0.000  0.000  0.000  0.022
    8  0.000  0.000  0.000  0.000  0.000  0.002  0.000  0.000  0.000  0.000  0.000  0.000  0.000  0.000  0.000  0.000  0.003
    9  0.000  0.000  0.000  0.000  0.010  0.006  0.000  0.000  0.000  0.000  0.000  0.000  0.000  0.000  0.000  0.000  0.015
   10  0.000  0.000  0.000  0.000  0.030  0.016  0.000  0.000  0.000  0.000  0.000  0.000  0.000  0.000  0.000  0.000  0.046
   11  0.000  0.000  0.000  0.000  0.001  0.002  0.000  0.000  0.000  0.000  0.000  0.000  0.000  0.000  0.000  0.000  0.002
   12  0.000  0.001  0.000  0.000  0.000  0.005  0.000  0.000  0.000  0.000  0.000  0.000  0.000  0.000  0.000  0.000  0.006
   13  0.000  0.001  0.000  0.000  0.001  0.002  0.000  0.000  0.000  0.000  0.000  0.000  0.000  0.000  0.000  0.000  0.004
   14  0.001  0.001  0.000  0.001  0.000  0.001  0.010  0.002  0.016  0.000  0.000  0.000  0.000  0.000  0.000  0.000  0.033
   15  0.000  0.000  0.000  0.000  0.000  0.000  0.000  0.000  0.000  0.000  0.000  0.000  0.000  0.000  0.000  0.000  0.001
   16  0.000  0.001  0.000  0.000  0.000  0.001  0.000  0.000  0.000  0.000  0.000  0.000  0.000  0.000  0.000  0.000  0.002
   17  0.000  0.000  0.000  0.000  0.000  0.000  0.000  0.000  0.000  0.000  0.000  0.000  0.000  0.000  0.000  0.000  0.000
   18  0.000  0.000  0.000  0.000  0.000  0.000  0.000  0.000  0.000  0.000  0.000  0.000  0.000  0.000  0.000  0.000  0.000
   19  0.000  0.001  0.001  0.000  0.003  0.003  0.006  0.011  0.012  0.000  0.000  0.000  0.000  0.000  0.000  0.000  0.037
   20  0.000  0.000  0.001  0.000  0.004  0.000  0.006  0.001  0.000  0.000  0.000  0.000  0.000  0.000  0.000  0.000  0.012
   21  0.001  0.001  0.000  0.001  0.000  0.001  0.010  0.002  0.016  0.000  0.000  0.000  0.000  0.000  0.000  0.000  0.033
   22  0.000  0.000  0.000  0.000  0.000  0.002  0.004  0.000  0.005  0.000  0.000  0.000  0.000  0.000  0.000  0.000  0.012
   23  0.000  0.001  0.001  0.000  0.002  0.003  0.006  0.011  0.012  0.000  0.000  0.000  0.000  0.000  0.000  0.000  0.037
   24  0.000  0.000  0.001  0.000  0.004  0.000  0.006  0.001  0.000  0.000  0.000  0.000  0.000  0.000  0.000  0.000  0.012
   25  0.000  0.000  0.000  0.000  0.017  0.002  0.000  0.000  0.000  0.000  0.000  0.000  0.000  0.000  0.000  0.000  0.019
   26  0.000  0.000  0.000  0.000  0.000  0.002  0.004  0.000  0.005  0.000  0.000  0.000  0.000  0.000  0.000  0.000  0.012
   27  0.000  0.001  0.001  0.000  0.000  0.000  0.000  0.000  0.000  0.000  0.000  0.000  0.000  0.000  0.000  0.000  0.002
   28  0.000  0.000  0.000  0.004  0.000  0.000  0.000  0.000  0.000  0.000  0.000  0.000  0.000  0.000  0.000  0.000  0.005
   29  0.000  0.000  0.000  0.000  0.000  0.000  0.000  0.000  0.000  0.000  0.000  0.000  0.000  0.000  0.000  0.000  0.001
   30  0.000  0.000  0.001  0.001  0.000  0.000  0.000  0.000  0.000  0.000  0.000  0.000  0.000  0.000  0.000  0.000  0.003
   31  0.000  0.000  0.001  0.001  0.000  0.000  0.000  0.000  0.000  0.000  0.000  0.000  0.000  0.000  0.000  0.000  0.003
   32  0.000  0.000  0.000  0.000  0.000  0.000  0.000  0.000  0.000  0.000  0.000  0.000  0.000  0.000  0.000  0.000  0.001
   33  0.000  0.000  0.000  0.004  0.000  0.000  0.000  0.000  0.000  0.000  0.000  0.000  0.000  0.000  0.000  0.000  0.005
   34  0.000  0.001  0.001  0.000  0.000  0.000  0.000  0.000  0.000  0.000  0.000  0.000  0.000  0.000  0.000  0.000  0.002
tot    0.005  0.025  0.008  0.013  0.103  0.096  0.054  0.077  0.068  0.001  0.001  0.000  0.001  0.001  0.000  0.000  0.453
```

In LAK, on a 5×4×4 mesh, the Fermi level is at 4.0583 eV. The settings and the last cycles are below, and then, as a sample of VASP's projections, those of the highest filled band at the first k-point. The atoms are 2 Zn, 24 Y, 8 Sn, in that order.

```
ENCUT = 500
ISMEAR = 0
SIGMA = 0.1
METAGGA = LAK
LORBIT = 1
RWIGS = 1.22 1.45 1.39

       N       E                     dE             d eps       ncg     rms          rms(c)
DAV:  15     0.630802007762E+03    0.34928E-04   -0.53298E-05 14832   0.798E-02    0.380E-03
DAV:  16     0.630802020257E+03    0.12494E-04   -0.33713E-05 14472   0.902E-02
   1 F= 0.63080202E+03 E0= 0.63087990E+03  d E =-.155755E+00

band   201 # energy    4.00398018 # occ.  1.55803262
ion      s     py     pz     px    dxy    dyz    dz2    dxz  x2-y2  fy3x2   fxyz   fyz2    fz3   fxz2   fzx2    fx3    tot
    1  0.000  0.002  0.000  0.000  0.000  0.001  0.000  0.000  0.000  0.000  0.000  0.000  0.000  0.000  0.000  0.000  0.003
    2  0.000  0.010  0.000  0.000  0.001  0.003  0.000  0.000  0.000  0.000  0.000  0.000  0.000  0.000  0.000  0.000  0.015
    3  0.000  0.000  0.000  0.000  0.008  0.005  0.000  0.000  0.000  0.000  0.000  0.000  0.000  0.000  0.000  0.000  0.012
    4  0.000  0.002  0.000  0.000  0.011  0.021  0.000  0.000  0.000  0.000  0.000  0.000  0.000  0.000  0.000  0.000  0.034
    5  0.000  0.000  0.000  0.000  0.000  0.001  0.000  0.027  0.000  0.000  0.000  0.000  0.000  0.000  0.000  0.000  0.028
    6  0.000  0.000  0.000  0.000  0.000  0.001  0.000  0.027  0.000  0.000  0.000  0.000  0.000  0.000  0.000  0.000  0.028
    7  0.000  0.000  0.000  0.000  0.007  0.013  0.000  0.000  0.000  0.000  0.000  0.000  0.000  0.000  0.000  0.000  0.020
    8  0.000  0.000  0.000  0.000  0.000  0.003  0.000  0.000  0.000  0.000  0.000  0.000  0.000  0.000  0.000  0.000  0.004
    9  0.000  0.000  0.000  0.000  0.010  0.007  0.000  0.000  0.000  0.000  0.000  0.000  0.000  0.000  0.000  0.000  0.017
   10  0.000  0.000  0.000  0.000  0.030  0.016  0.000  0.000  0.000  0.000  0.000  0.000  0.000  0.000  0.000  0.000  0.046
   11  0.000  0.000  0.000  0.000  0.001  0.002  0.000  0.000  0.000  0.000  0.000  0.000  0.000  0.000  0.000  0.000  0.003
   12  0.000  0.001  0.000  0.000  0.000  0.006  0.000  0.000  0.000  0.000  0.000  0.000  0.000  0.000  0.000  0.000  0.007
   13  0.000  0.001  0.000  0.000  0.002  0.003  0.000  0.000  0.000  0.000  0.000  0.000  0.000  0.000  0.000  0.000  0.006
   14  0.002  0.000  0.000  0.001  0.000  0.001  0.011  0.002  0.015  0.000  0.000  0.000  0.000  0.000  0.000  0.000  0.031
   15  0.000  0.000  0.000  0.000  0.000  0.000  0.000  0.000  0.000  0.000  0.000  0.000  0.000  0.000  0.000  0.000  0.001
   16  0.000  0.001  0.000  0.000  0.000  0.001  0.000  0.000  0.000  0.000  0.000  0.000  0.000  0.000  0.000  0.000  0.002
   17  0.000  0.000  0.000  0.000  0.000  0.000  0.000  0.000  0.000  0.000  0.000  0.000  0.000  0.000  0.000  0.000  0.000
   18  0.000  0.000  0.000  0.000  0.000  0.000  0.000  0.000  0.000  0.000  0.000  0.000  0.000  0.000  0.000  0.000  0.000
   19  0.000  0.001  0.001  0.000  0.002  0.002  0.007  0.010  0.011  0.000  0.000  0.000  0.000  0.000  0.000  0.000  0.035
   20  0.000  0.000  0.001  0.000  0.003  0.000  0.005  0.001  0.000  0.000  0.000  0.000  0.000  0.000  0.000  0.000  0.011
   21  0.002  0.000  0.000  0.001  0.000  0.001  0.011  0.002  0.015  0.000  0.000  0.000  0.000  0.000  0.000  0.000  0.031
   22  0.000  0.000  0.000  0.000  0.000  0.001  0.004  0.000  0.005  0.000  0.000  0.000  0.000  0.000  0.000  0.000  0.011
   23  0.000  0.001  0.001  0.000  0.002  0.002  0.007  0.010  0.011  0.000  0.000  0.000  0.000  0.000  0.000  0.000  0.035
   24  0.000  0.000  0.001  0.000  0.003  0.000  0.005  0.001  0.000  0.000  0.000  0.000  0.000  0.000  0.000  0.000  0.011
   25  0.000  0.000  0.000  0.000  0.017  0.002  0.000  0.000  0.000  0.000  0.000  0.000  0.000  0.000  0.000  0.000  0.019
   26  0.000  0.000  0.000  0.000  0.000  0.001  0.004  0.000  0.005  0.000  0.000  0.000  0.000  0.000  0.000  0.000  0.011
   27  0.000  0.001  0.001  0.000  0.000  0.000  0.000  0.000  0.000  0.000  0.000  0.000  0.000  0.000  0.000  0.000  0.003
   28  0.000  0.000  0.000  0.005  0.000  0.000  0.000  0.000  0.000  0.000  0.000  0.000  0.000  0.000  0.000  0.000  0.006
   29  0.000  0.000  0.000  0.000  0.000  0.000  0.000  0.000  0.000  0.000  0.000  0.000  0.000  0.000  0.000  0.000  0.001
   30  0.000  0.000  0.001  0.001  0.000  0.000  0.000  0.000  0.000  0.000  0.000  0.000  0.000  0.000  0.000  0.000  0.003
   31  0.000  0.000  0.001  0.001  0.000  0.000  0.000  0.000  0.000  0.000  0.000  0.000  0.000  0.000  0.000  0.000  0.003
   32  0.000  0.000  0.000  0.000  0.000  0.000  0.000  0.000  0.000  0.000  0.000  0.000  0.000  0.000  0.000  0.000  0.001
   33  0.000  0.000  0.000  0.005  0.000  0.000  0.000  0.000  0.000  0.000  0.000  0.000  0.000  0.000  0.000  0.000  0.006
   34  0.000  0.001  0.001  0.000  0.000  0.000  0.000  0.000  0.000  0.000  0.000  0.000  0.000  0.000  0.000  0.000  0.003
tot    0.005  0.022  0.008  0.014  0.100  0.093  0.056  0.084  0.062  0.001  0.000  0.000  0.001  0.001  0.000  0.000  0.447
```

The filled states of r²SCAN, per eV and atom, summed from VASP's projections with a Gaussian of standard deviation 0.15 eV, and the two spectra in barns per eV and atom, are below. Rows with next to no filled states are left out.

| Binding energy (eV) | Zn s | Zn p | Zn d | Y s | Y p | Y d | Sn s | Sn p | Sn d | At 1.5 keV | At 6 keV |
| --- | --- | --- | --- | --- | --- | --- | --- | --- | --- | --- | --- |
| -0.4 | 0.000 | 0.000 | 0.000 | 0.000 | 0.000 | 0.002 | 0.000 | 0.000 | 0.000 | 19.5 | 0.344 |
| -0.2 | 0.000 | 0.001 | 0.000 | 0.001 | 0.004 | 0.036 | 0.000 | 0.002 | 0.001 | 66.7 | 1.19 |
| 0.0 | 0.000 | 0.007 | 0.001 | 0.004 | 0.018 | 0.154 | 0.000 | 0.010 | 0.002 | 145 | 2.66 |
| 0.2 | 0.000 | 0.012 | 0.001 | 0.007 | 0.030 | 0.255 | 0.000 | 0.021 | 0.004 | 219 | 4.17 |
| 0.4 | 0.000 | 0.012 | 0.001 | 0.009 | 0.030 | 0.257 | 0.001 | 0.033 | 0.003 | 259 | 5.25 |
| 0.6 | 0.001 | 0.010 | 0.001 | 0.012 | 0.031 | 0.247 | 0.001 | 0.046 | 0.003 | 276 | 6.09 |
| 0.8 | 0.001 | 0.010 | 0.001 | 0.013 | 0.033 | 0.228 | 0.001 | 0.062 | 0.003 | 285 | 6.89 |
| 1.0 | 0.001 | 0.011 | 0.001 | 0.012 | 0.034 | 0.208 | 0.001 | 0.091 | 0.003 | 285 | 7.51 |
| 1.2 | 0.001 | 0.010 | 0.001 | 0.012 | 0.028 | 0.158 | 0.001 | 0.093 | 0.002 | 275 | 7.82 |
| 1.4 | 0.001 | 0.009 | 0.001 | 0.015 | 0.026 | 0.138 | 0.002 | 0.102 | 0.002 | 271 | 8.22 |
| 1.6 | 0.001 | 0.007 | 0.001 | 0.017 | 0.027 | 0.144 | 0.003 | 0.125 | 0.002 | 272 | 8.66 |
| 1.8 | 0.002 | 0.004 | 0.001 | 0.017 | 0.026 | 0.122 | 0.003 | 0.124 | 0.002 | 257 | 8.52 |
| 2.0 | 0.002 | 0.003 | 0.000 | 0.017 | 0.025 | 0.085 | 0.002 | 0.106 | 0.001 | 221 | 7.64 |
| 2.2 | 0.002 | 0.002 | 0.000 | 0.017 | 0.019 | 0.054 | 0.003 | 0.075 | 0.001 | 179 | 6.49 |
| 2.4 | 0.002 | 0.002 | 0.000 | 0.018 | 0.013 | 0.040 | 0.005 | 0.055 | 0.001 | 154 | 5.88 |
| 2.6 | 0.002 | 0.002 | 0.000 | 0.025 | 0.014 | 0.044 | 0.007 | 0.064 | 0.000 | 156 | 6.18 |
| 2.8 | 0.003 | 0.002 | 0.000 | 0.031 | 0.015 | 0.050 | 0.007 | 0.076 | 0.000 | 169 | 6.86 |
| 3.0 | 0.002 | 0.002 | 0.000 | 0.035 | 0.015 | 0.047 | 0.007 | 0.081 | 0.000 | 173 | 7.14 |
| 3.2 | 0.003 | 0.002 | 0.000 | 0.035 | 0.014 | 0.038 | 0.006 | 0.074 | 0.000 | 158 | 6.67 |
| 3.4 | 0.004 | 0.001 | 0.000 | 0.029 | 0.010 | 0.026 | 0.003 | 0.057 | 0.000 | 129 | 5.56 |
| 3.6 | 0.004 | 0.001 | 0.000 | 0.024 | 0.007 | 0.018 | 0.002 | 0.043 | 0.000 | 93.1 | 4.08 |
| 3.8 | 0.002 | 0.000 | 0.000 | 0.013 | 0.003 | 0.009 | 0.001 | 0.023 | 0.000 | 55.3 | 2.46 |
| 4.0 | 0.001 | 0.000 | 0.000 | 0.004 | 0.001 | 0.002 | 0.000 | 0.006 | 0.000 | 25.4 | 1.14 |
| 4.2 | 0.000 | 0.000 | 0.000 | 0.000 | 0.000 | 0.000 | 0.000 | 0.001 | 0.000 | 13.4 | 0.627 |
| 4.4 | 0.007 | 0.000 | 0.000 | 0.001 | 0.001 | 0.001 | 0.000 | 0.000 | 0.000 | 21.4 | 1.04 |
| 4.6 | 0.032 | 0.000 | 0.000 | 0.005 | 0.004 | 0.006 | 0.001 | 0.001 | 0.000 | 39.7 | 1.95 |
| 4.8 | 0.039 | 0.000 | 0.000 | 0.007 | 0.005 | 0.006 | 0.002 | 0.002 | 0.000 | 50.6 | 2.51 |
| 5.0 | 0.033 | 0.000 | 0.000 | 0.008 | 0.004 | 0.005 | 0.002 | 0.001 | 0.000 | 45.9 | 2.3 |
| 5.2 | 0.019 | 0.000 | 0.000 | 0.005 | 0.002 | 0.002 | 0.001 | 0.001 | 0.000 | 30 | 1.52 |
| 5.4 | 0.003 | 0.000 | 0.000 | 0.001 | 0.000 | 0.000 | 0.000 | 0.000 | 0.000 | 13.2 | 0.676 |
| 6.6 | 0.000 | 0.000 | 0.002 | 0.000 | 0.000 | 0.000 | 0.000 | 0.000 | 0.000 | 82 | 0.796 |
| 6.8 | 0.000 | 0.000 | 0.076 | 0.000 | 0.000 | 0.001 | 0.005 | 0.000 | 0.000 | 348 | 3.72 |
| 7.0 | 0.000 | 0.000 | 0.715 | 0.001 | 0.003 | 0.006 | 0.065 | 0.000 | 0.000 | 829 | 10.2 |
| 7.2 | 0.000 | 0.000 | 1.370 | 0.003 | 0.011 | 0.019 | 0.229 | 0.000 | 0.000 | 1120 | 16.8 |
| 7.4 | 0.000 | 0.000 | 0.577 | 0.005 | 0.014 | 0.017 | 0.268 | 0.001 | 0.000 | 902 | 18 |
| 7.6 | 0.000 | 0.000 | 0.056 | 0.006 | 0.010 | 0.007 | 0.184 | 0.001 | 0.000 | 474 | 14.3 |
| 7.8 | 0.000 | 0.000 | 0.002 | 0.007 | 0.007 | 0.004 | 0.131 | 0.001 | 0.000 | 214 | 10.1 |
| 8.0 | 0.000 | 0.000 | 0.000 | 0.007 | 0.004 | 0.002 | 0.094 | 0.001 | 0.000 | 116 | 7 |
| 8.2 | 0.000 | 0.000 | 0.000 | 0.005 | 0.002 | 0.001 | 0.062 | 0.000 | 0.000 | 73 | 4.7 |
| 8.4 | 0.000 | 0.000 | 0.000 | 0.004 | 0.001 | 0.001 | 0.038 | 0.000 | 0.000 | 43 | 2.81 |
| 8.6 | 0.000 | 0.000 | 0.000 | 0.001 | 0.000 | 0.000 | 0.012 | 0.000 | 0.000 | 20.1 | 1.32 |
| 8.8 | 0.000 | 0.000 | 0.000 | 0.000 | 0.000 | 0.000 | 0.001 | 0.000 | 0.000 | 6.44 | 0.425 |
| 20.6 | 0.000 | 0.000 | 0.000 | 0.000 | 0.000 | 0.000 | 0.000 | 0.000 | 0.002 | 790 | 10.4 |
| 20.8 | 0.000 | 0.000 | 0.000 | 0.000 | 0.001 | 0.000 | 0.000 | 0.000 | 0.164 | 3730 | 49.2 |
| 21.0 | 0.000 | 0.000 | 0.000 | 0.000 | 0.009 | 0.000 | 0.000 | 0.000 | 2.398 | 9520 | 126 |
| 21.2 | 0.000 | 0.000 | 0.000 | 0.000 | 0.022 | 0.000 | 0.000 | 0.000 | 6.070 | 13200 | 174 |
| 21.4 | 0.000 | 0.000 | 0.000 | 0.000 | 0.009 | 0.000 | 0.000 | 0.000 | 2.655 | 9860 | 130 |
| 21.6 | 0.000 | 0.000 | 0.000 | 0.000 | 0.001 | 0.000 | 0.000 | 0.000 | 0.201 | 4000 | 52.8 |
| 21.8 | 0.000 | 0.000 | 0.000 | 0.000 | 0.000 | 0.000 | 0.000 | 0.000 | 0.003 | 878 | 11.6 |
| 22.6 | 0.000 | 0.000 | 0.000 | 0.000 | 0.001 | 0.000 | 0.000 | 0.000 | 0.000 | 102 | 3.26 |
| 22.8 | 0.000 | 0.000 | 0.000 | 0.000 | 0.060 | 0.000 | 0.000 | 0.000 | 0.000 | 445 | 14.2 |
| 23.0 | 0.000 | 0.000 | 0.000 | 0.000 | 0.490 | 0.000 | 0.000 | 0.000 | 0.000 | 1300 | 41.2 |
| 23.2 | 0.000 | 0.000 | 0.000 | 0.000 | 1.050 | 0.000 | 0.000 | 0.000 | 0.000 | 3040 | 96.8 |
| 23.4 | 0.000 | 0.000 | 0.000 | 0.000 | 2.444 | 0.000 | 0.000 | 0.000 | 0.004 | 6120 | 195 |
| 23.6 | 0.000 | 0.000 | 0.000 | 0.000 | 5.705 | 0.000 | 0.000 | 0.000 | 0.012 | 9350 | 297 |
| 23.8 | 0.000 | 0.000 | 0.000 | 0.000 | 6.271 | 0.000 | 0.001 | 0.000 | 0.012 | 9790 | 311 |
| 24.0 | 0.000 | 0.000 | 0.000 | 0.000 | 3.288 | 0.000 | 0.001 | 0.000 | 0.005 | 6740 | 214 |
| 24.2 | 0.000 | 0.000 | 0.000 | 0.000 | 0.650 | 0.000 | 0.000 | 0.000 | 0.001 | 2970 | 94.6 |
| 24.4 | 0.000 | 0.000 | 0.000 | 0.000 | 0.036 | 0.000 | 0.000 | 0.000 | 0.000 | 817 | 26 |

The peaks at 1.5 keV are below. A peak's place in LAK is the energy that has the same share of the electrons above it.

| Phase | Binding energy (eV) | In LAK (eV) | Height (b/eV per atom) | Made of |
| --- | --- | --- | --- | --- |
| F2-3 | 0.9 ± <0.1 | 0.9 | 287 | Y d 43%, Sn p 25%, Y p 20% |
| F2-3 | 2.9 ± 0.1 | 3.0 | 173 | Sn p 43%, Y s 20%, Y d 15%, Y p 15% |
| F2-3 | 4.8 ± 0.4 | 5.2 | 50.6 | Zn s 60%, Y p 14%, Y s 14% |
| F2-3 | 7.2 ± <0.1 | 7.2 | 1120 | Zn d 83%, Sn s 15% |
| F2-3 | 21.2 ± 0.2 | 21.4 | 13200 | Sn d 100% |
| F2-3 | 23.7 ± 0.2 | 23.9 | 10100 | Y p 100% |

### Y12ZnSn4, polymorph F2, ordering F2-1

In r²SCAN, on a 5×4×4 mesh, the Fermi level is at 3.8892 eV. The settings and the last cycles are below, and then, as a sample of VASP's projections, those of the highest filled band at the first k-point. The atoms are 2 Zn, 24 Y, 8 Sn, in that order.

```
ENCUT = 500
ISMEAR = 0
SIGMA = 0.1
METAGGA = R2SCAN
LORBIT = 1
RWIGS = 1.22 1.45 1.39

       N       E                     dE             d eps       ncg     rms          rms(c)
DAV:  11    -0.720571499693E+03   -0.43183E-04   -0.50023E-04 17136   0.154E-01    0.725E-03
DAV:  12    -0.720571519355E+03   -0.19661E-04   -0.24963E-04 16088   0.110E-01
   1 F= -.72057152E+03 E0= -.72049084E+03  d E =-.161367E+00

band   201 # energy    3.82575115 # occ.  1.63076248
ion      s     py     pz     px    dxy    dyz    dz2    dxz  x2-y2  fy3x2   fxyz   fyz2    fz3   fxz2   fzx2    fx3    tot
    1  0.000  0.012  0.000  0.000  0.001  0.003  0.000  0.000  0.000  0.000  0.000  0.000  0.000  0.000  0.000  0.000  0.016
    2  0.000  0.003  0.000  0.000  0.000  0.001  0.000  0.000  0.000  0.000  0.000  0.000  0.000  0.000  0.000  0.000  0.004
    3  0.000  0.000  0.000  0.000  0.000  0.001  0.000  0.024  0.000  0.000  0.000  0.000  0.000  0.000  0.000  0.000  0.025
    4  0.000  0.000  0.000  0.000  0.000  0.001  0.000  0.024  0.000  0.000  0.000  0.000  0.000  0.000  0.000  0.000  0.025
    5  0.000  0.000  0.000  0.000  0.009  0.005  0.000  0.000  0.000  0.000  0.000  0.000  0.000  0.000  0.000  0.000  0.014
    6  0.000  0.000  0.000  0.000  0.029  0.015  0.000  0.000  0.000  0.000  0.000  0.000  0.000  0.000  0.000  0.000  0.044
    7  0.000  0.000  0.000  0.000  0.008  0.014  0.000  0.000  0.000  0.000  0.000  0.000  0.000  0.000  0.000  0.000  0.022
    8  0.000  0.000  0.000  0.000  0.000  0.003  0.000  0.000  0.000  0.000  0.000  0.000  0.000  0.000  0.000  0.000  0.003
    9  0.000  0.000  0.000  0.000  0.017  0.003  0.000  0.000  0.000  0.000  0.000  0.000  0.000  0.000  0.000  0.000  0.020
   10  0.000  0.001  0.000  0.000  0.001  0.002  0.000  0.000  0.000  0.000  0.000  0.000  0.000  0.000  0.000  0.000  0.004
   11  0.000  0.000  0.000  0.000  0.000  0.006  0.000  0.000  0.000  0.000  0.000  0.000  0.000  0.000  0.000  0.000  0.007
   12  0.000  0.000  0.001  0.000  0.004  0.000  0.006  0.001  0.000  0.000  0.000  0.000  0.000  0.000  0.000  0.000  0.012
   13  0.000  0.001  0.000  0.000  0.000  0.001  0.000  0.000  0.000  0.000  0.000  0.000  0.000  0.000  0.000  0.000  0.002
   14  0.000  0.000  0.000  0.000  0.000  0.000  0.000  0.000  0.000  0.000  0.000  0.000  0.000  0.000  0.000  0.000  0.001
   15  0.000  0.000  0.000  0.000  0.000  0.000  0.000  0.000  0.000  0.000  0.000  0.000  0.000  0.000  0.000  0.000  0.000
   16  0.000  0.000  0.000  0.000  0.000  0.000  0.000  0.000  0.000  0.000  0.000  0.000  0.000  0.000  0.000  0.000  0.000
   17  0.000  0.002  0.000  0.000  0.013  0.023  0.000  0.000  0.000  0.000  0.000  0.000  0.000  0.000  0.000  0.000  0.039
   18  0.000  0.000  0.000  0.000  0.007  0.007  0.000  0.000  0.000  0.000  0.000  0.000  0.000  0.000  0.000  0.000  0.014
   19  0.000  0.000  0.000  0.000  0.000  0.002  0.005  0.000  0.005  0.000  0.000  0.000  0.000  0.000  0.000  0.000  0.013
   20  0.001  0.001  0.000  0.001  0.000  0.001  0.010  0.002  0.016  0.000  0.000  0.000  0.000  0.000  0.000  0.000  0.032
   21  0.000  0.000  0.001  0.000  0.004  0.000  0.006  0.001  0.000  0.000  0.000  0.000  0.000  0.000  0.000  0.000  0.012
   22  0.000  0.001  0.001  0.000  0.002  0.003  0.006  0.010  0.012  0.000  0.000  0.000  0.000  0.000  0.000  0.000  0.036
   23  0.000  0.000  0.000  0.000  0.000  0.002  0.005  0.000  0.005  0.000  0.000  0.000  0.000  0.000  0.000  0.000  0.013
   24  0.001  0.001  0.000  0.001  0.000  0.001  0.010  0.002  0.016  0.000  0.000  0.000  0.000  0.000  0.000  0.000  0.032
   25  0.000  0.000  0.000  0.000  0.001  0.002  0.000  0.000  0.000  0.000  0.000  0.000  0.000  0.000  0.000  0.000  0.003
   26  0.000  0.001  0.001  0.000  0.002  0.003  0.006  0.010  0.012  0.000  0.000  0.000  0.000  0.000  0.000  0.000  0.036
   27  0.000  0.000  0.001  0.001  0.000  0.000  0.000  0.000  0.000  0.000  0.000  0.000  0.000  0.000  0.000  0.000  0.003
   28  0.000  0.000  0.000  0.000  0.000  0.000  0.000  0.000  0.000  0.000  0.000  0.000  0.000  0.000  0.000  0.000  0.001
   29  0.000  0.000  0.000  0.004  0.000  0.000  0.000  0.000  0.000  0.000  0.000  0.000  0.000  0.000  0.000  0.000  0.005
   30  0.000  0.001  0.001  0.000  0.000  0.000  0.000  0.000  0.000  0.000  0.000  0.000  0.000  0.000  0.000  0.000  0.003
   31  0.000  0.001  0.001  0.000  0.000  0.000  0.000  0.000  0.000  0.000  0.000  0.000  0.000  0.000  0.000  0.000  0.003
   32  0.000  0.000  0.000  0.004  0.000  0.000  0.000  0.000  0.000  0.000  0.000  0.000  0.000  0.000  0.000  0.000  0.005
   33  0.000  0.000  0.000  0.000  0.000  0.000  0.000  0.000  0.000  0.000  0.000  0.000  0.000  0.000  0.000  0.000  0.001
   34  0.000  0.000  0.001  0.001  0.000  0.000  0.000  0.000  0.000  0.000  0.000  0.000  0.000  0.000  0.000  0.000  0.003
tot    0.005  0.026  0.008  0.013  0.102  0.100  0.054  0.076  0.068  0.001  0.001  0.000  0.001  0.001  0.000  0.000  0.455
```

In LAK, on a 5×4×4 mesh, the Fermi level is at 4.0619 eV. The settings and the last cycles are below, and then, as a sample of VASP's projections, those of the highest filled band at the first k-point. The atoms are 2 Zn, 24 Y, 8 Sn, in that order.

```
ENCUT = 500
ISMEAR = 0
SIGMA = 0.1
METAGGA = LAK
LORBIT = 1
RWIGS = 1.22 1.45 1.39

       N       E                     dE             d eps       ncg     rms          rms(c)
DAV:  12     0.630818053920E+03   -0.10446E-03   -0.37070E-04 18792   0.181E-01    0.291E-02
DAV:  13     0.630818059159E+03    0.52397E-05   -0.16743E-04 16296   0.122E-01
   1 F= 0.63081806E+03 E0= 0.63089532E+03  d E =-.154519E+00

band   201 # energy    4.00096517 # occ.  1.61114402
ion      s     py     pz     px    dxy    dyz    dz2    dxz  x2-y2  fy3x2   fxyz   fyz2    fz3   fxz2   fzx2    fx3    tot
    1  0.000  0.011  0.000  0.000  0.001  0.003  0.000  0.000  0.000  0.000  0.000  0.000  0.000  0.000  0.000  0.000  0.015
    2  0.000  0.002  0.000  0.000  0.000  0.001  0.000  0.000  0.000  0.000  0.000  0.000  0.000  0.000  0.000  0.000  0.003
    3  0.000  0.000  0.000  0.000  0.000  0.001  0.000  0.028  0.000  0.000  0.000  0.000  0.000  0.000  0.000  0.000  0.029
    4  0.000  0.000  0.000  0.000  0.000  0.001  0.000  0.028  0.000  0.000  0.000  0.000  0.000  0.000  0.000  0.000  0.029
    5  0.000  0.000  0.000  0.000  0.010  0.006  0.000  0.000  0.000  0.000  0.000  0.000  0.000  0.000  0.000  0.000  0.016
    6  0.000  0.000  0.000  0.000  0.029  0.015  0.000  0.000  0.000  0.000  0.000  0.000  0.000  0.000  0.000  0.000  0.045
    7  0.000  0.000  0.000  0.000  0.007  0.014  0.000  0.000  0.000  0.000  0.000  0.000  0.000  0.000  0.000  0.000  0.021
    8  0.000  0.000  0.000  0.000  0.001  0.003  0.000  0.000  0.000  0.000  0.000  0.000  0.000  0.000  0.000  0.000  0.004
    9  0.000  0.000  0.000  0.000  0.018  0.002  0.000  0.000  0.000  0.000  0.000  0.000  0.000  0.000  0.000  0.000  0.020
   10  0.000  0.001  0.000  0.000  0.002  0.003  0.000  0.000  0.000  0.000  0.000  0.000  0.000  0.000  0.000  0.000  0.006
   11  0.000  0.001  0.000  0.000  0.000  0.006  0.000  0.000  0.000  0.000  0.000  0.000  0.000  0.000  0.000  0.000  0.007
   12  0.000  0.000  0.001  0.000  0.003  0.000  0.006  0.001  0.000  0.000  0.000  0.000  0.000  0.000  0.000  0.000  0.011
   13  0.000  0.001  0.000  0.000  0.000  0.001  0.000  0.000  0.000  0.000  0.000  0.000  0.000  0.000  0.000  0.000  0.002
   14  0.000  0.000  0.000  0.000  0.000  0.000  0.000  0.000  0.000  0.000  0.000  0.000  0.000  0.000  0.000  0.000  0.001
   15  0.000  0.000  0.000  0.000  0.000  0.000  0.000  0.000  0.000  0.000  0.000  0.000  0.000  0.000  0.000  0.000  0.000
   16  0.000  0.000  0.000  0.000  0.000  0.000  0.000  0.000  0.000  0.000  0.000  0.000  0.000  0.000  0.000  0.000  0.000
   17  0.000  0.002  0.000  0.000  0.011  0.022  0.000  0.000  0.000  0.000  0.000  0.000  0.000  0.000  0.000  0.000  0.034
   18  0.000  0.000  0.000  0.000  0.008  0.005  0.000  0.000  0.000  0.000  0.000  0.000  0.000  0.000  0.000  0.000  0.013
   19  0.000  0.000  0.000  0.000  0.000  0.001  0.004  0.000  0.005  0.000  0.000  0.000  0.000  0.000  0.000  0.000  0.012
   20  0.002  0.000  0.000  0.001  0.000  0.001  0.010  0.002  0.014  0.000  0.000  0.000  0.000  0.000  0.000  0.000  0.031
   21  0.000  0.000  0.001  0.000  0.003  0.000  0.006  0.001  0.000  0.000  0.000  0.000  0.000  0.000  0.000  0.000  0.011
   22  0.000  0.001  0.001  0.000  0.002  0.002  0.007  0.009  0.011  0.000  0.000  0.000  0.000  0.000  0.000  0.000  0.034
   23  0.000  0.000  0.000  0.000  0.000  0.001  0.004  0.000  0.005  0.000  0.000  0.000  0.000  0.000  0.000  0.000  0.012
   24  0.002  0.000  0.000  0.001  0.000  0.001  0.010  0.002  0.014  0.000  0.000  0.000  0.000  0.000  0.000  0.000  0.031
   25  0.000  0.000  0.000  0.000  0.001  0.002  0.000  0.000  0.000  0.000  0.000  0.000  0.000  0.000  0.000  0.000  0.004
   26  0.000  0.001  0.001  0.000  0.002  0.002  0.007  0.009  0.011  0.000  0.000  0.000  0.000  0.000  0.000  0.000  0.034
   27  0.000  0.000  0.001  0.001  0.000  0.000  0.000  0.000  0.000  0.000  0.000  0.000  0.000  0.000  0.000  0.000  0.003
   28  0.000  0.000  0.000  0.000  0.000  0.000  0.000  0.000  0.000  0.000  0.000  0.000  0.000  0.000  0.000  0.000  0.001
   29  0.000  0.000  0.000  0.005  0.000  0.000  0.000  0.000  0.000  0.000  0.000  0.000  0.000  0.000  0.000  0.000  0.006
   30  0.000  0.001  0.001  0.000  0.000  0.000  0.000  0.001  0.000  0.000  0.000  0.000  0.000  0.000  0.000  0.000  0.003
   31  0.000  0.001  0.001  0.000  0.000  0.000  0.000  0.001  0.000  0.000  0.000  0.000  0.000  0.000  0.000  0.000  0.003
   32  0.000  0.000  0.000  0.005  0.000  0.000  0.000  0.000  0.000  0.000  0.000  0.000  0.000  0.000  0.000  0.000  0.006
   33  0.000  0.000  0.000  0.000  0.000  0.000  0.000  0.000  0.000  0.000  0.000  0.000  0.000  0.000  0.000  0.000  0.001
   34  0.000  0.000  0.001  0.001  0.000  0.000  0.000  0.000  0.000  0.000  0.000  0.000  0.000  0.000  0.000  0.000  0.003
tot    0.005  0.023  0.008  0.014  0.099  0.095  0.056  0.083  0.062  0.001  0.000  0.000  0.001  0.001  0.001  0.000  0.448
```

The filled states of r²SCAN, per eV and atom, summed from VASP's projections with a Gaussian of standard deviation 0.15 eV, and the two spectra in barns per eV and atom, are below. Rows with next to no filled states are left out.

| Binding energy (eV) | Zn s | Zn p | Zn d | Y s | Y p | Y d | Sn s | Sn p | Sn d | At 1.5 keV | At 6 keV |
| --- | --- | --- | --- | --- | --- | --- | --- | --- | --- | --- | --- |
| -0.4 | 0.000 | 0.000 | 0.000 | 0.000 | 0.000 | 0.002 | 0.000 | 0.000 | 0.000 | 19.4 | 0.344 |
| -0.2 | 0.000 | 0.001 | 0.000 | 0.001 | 0.004 | 0.036 | 0.000 | 0.002 | 0.001 | 66.6 | 1.19 |
| 0.0 | 0.000 | 0.007 | 0.001 | 0.004 | 0.018 | 0.154 | 0.000 | 0.010 | 0.002 | 145 | 2.67 |
| 0.2 | 0.000 | 0.013 | 0.001 | 0.007 | 0.030 | 0.255 | 0.000 | 0.021 | 0.004 | 220 | 4.18 |
| 0.4 | 0.000 | 0.012 | 0.001 | 0.009 | 0.030 | 0.258 | 0.001 | 0.033 | 0.003 | 259 | 5.27 |
| 0.6 | 0.001 | 0.010 | 0.001 | 0.012 | 0.031 | 0.247 | 0.001 | 0.046 | 0.003 | 276 | 6.09 |
| 0.8 | 0.001 | 0.010 | 0.001 | 0.013 | 0.033 | 0.228 | 0.001 | 0.061 | 0.003 | 285 | 6.89 |
| 1.0 | 0.001 | 0.011 | 0.001 | 0.012 | 0.034 | 0.207 | 0.001 | 0.091 | 0.003 | 285 | 7.51 |
| 1.2 | 0.001 | 0.010 | 0.001 | 0.012 | 0.028 | 0.158 | 0.001 | 0.093 | 0.002 | 275 | 7.83 |
| 1.4 | 0.001 | 0.008 | 0.001 | 0.015 | 0.026 | 0.138 | 0.002 | 0.102 | 0.002 | 271 | 8.22 |
| 1.6 | 0.001 | 0.007 | 0.001 | 0.017 | 0.027 | 0.144 | 0.003 | 0.125 | 0.002 | 272 | 8.66 |
| 1.8 | 0.002 | 0.004 | 0.001 | 0.017 | 0.027 | 0.122 | 0.003 | 0.124 | 0.002 | 257 | 8.53 |
| 2.0 | 0.002 | 0.003 | 0.000 | 0.017 | 0.025 | 0.085 | 0.002 | 0.106 | 0.001 | 221 | 7.64 |
| 2.2 | 0.002 | 0.002 | 0.000 | 0.017 | 0.019 | 0.054 | 0.003 | 0.075 | 0.001 | 179 | 6.49 |
| 2.4 | 0.002 | 0.002 | 0.000 | 0.018 | 0.013 | 0.040 | 0.005 | 0.055 | 0.001 | 154 | 5.87 |
| 2.6 | 0.002 | 0.002 | 0.000 | 0.024 | 0.014 | 0.044 | 0.007 | 0.064 | 0.000 | 156 | 6.18 |
| 2.8 | 0.003 | 0.002 | 0.000 | 0.031 | 0.015 | 0.050 | 0.007 | 0.076 | 0.000 | 169 | 6.86 |
| 3.0 | 0.002 | 0.002 | 0.000 | 0.035 | 0.015 | 0.047 | 0.007 | 0.081 | 0.000 | 173 | 7.14 |
| 3.2 | 0.003 | 0.002 | 0.000 | 0.035 | 0.014 | 0.038 | 0.006 | 0.074 | 0.000 | 158 | 6.68 |
| 3.4 | 0.004 | 0.001 | 0.000 | 0.029 | 0.010 | 0.026 | 0.003 | 0.057 | 0.000 | 130 | 5.57 |
| 3.6 | 0.004 | 0.001 | 0.000 | 0.024 | 0.007 | 0.018 | 0.002 | 0.043 | 0.000 | 93.3 | 4.09 |
| 3.8 | 0.002 | 0.000 | 0.000 | 0.013 | 0.003 | 0.009 | 0.001 | 0.023 | 0.000 | 55.4 | 2.46 |
| 4.0 | 0.001 | 0.000 | 0.000 | 0.004 | 0.001 | 0.002 | 0.000 | 0.006 | 0.000 | 25.5 | 1.15 |
| 4.2 | 0.000 | 0.000 | 0.000 | 0.000 | 0.000 | 0.000 | 0.000 | 0.001 | 0.000 | 13.5 | 0.632 |
| 4.4 | 0.007 | 0.000 | 0.000 | 0.001 | 0.001 | 0.001 | 0.000 | 0.000 | 0.000 | 21.6 | 1.05 |
| 4.6 | 0.032 | 0.000 | 0.000 | 0.005 | 0.004 | 0.006 | 0.001 | 0.001 | 0.000 | 39.7 | 1.95 |
| 4.8 | 0.039 | 0.000 | 0.000 | 0.007 | 0.005 | 0.006 | 0.002 | 0.002 | 0.000 | 50.5 | 2.5 |
| 5.0 | 0.032 | 0.000 | 0.000 | 0.008 | 0.004 | 0.005 | 0.002 | 0.001 | 0.000 | 45.8 | 2.3 |
| 5.2 | 0.019 | 0.000 | 0.000 | 0.005 | 0.002 | 0.002 | 0.001 | 0.001 | 0.000 | 30.1 | 1.53 |
| 5.4 | 0.004 | 0.000 | 0.000 | 0.001 | 0.000 | 0.000 | 0.000 | 0.000 | 0.000 | 13.4 | 0.683 |
| 6.6 | 0.000 | 0.000 | 0.001 | 0.000 | 0.000 | 0.000 | 0.000 | 0.000 | 0.000 | 81.2 | 0.79 |
| 6.8 | 0.000 | 0.000 | 0.074 | 0.000 | 0.000 | 0.001 | 0.005 | 0.000 | 0.000 | 346 | 3.71 |
| 7.0 | 0.000 | 0.000 | 0.711 | 0.001 | 0.003 | 0.006 | 0.065 | 0.000 | 0.000 | 827 | 10.2 |
| 7.2 | 0.000 | 0.000 | 1.372 | 0.003 | 0.011 | 0.019 | 0.229 | 0.000 | 0.000 | 1130 | 16.8 |
| 7.4 | 0.000 | 0.000 | 0.581 | 0.005 | 0.014 | 0.017 | 0.268 | 0.001 | 0.000 | 904 | 18.1 |
| 7.6 | 0.000 | 0.000 | 0.057 | 0.006 | 0.010 | 0.007 | 0.184 | 0.001 | 0.000 | 475 | 14.3 |
| 7.8 | 0.000 | 0.000 | 0.002 | 0.007 | 0.007 | 0.004 | 0.131 | 0.001 | 0.000 | 215 | 10.1 |
| 8.0 | 0.000 | 0.000 | 0.000 | 0.007 | 0.004 | 0.002 | 0.094 | 0.001 | 0.000 | 116 | 7.01 |
| 8.2 | 0.000 | 0.000 | 0.000 | 0.005 | 0.002 | 0.001 | 0.062 | 0.000 | 0.000 | 73.1 | 4.71 |
| 8.4 | 0.000 | 0.000 | 0.000 | 0.004 | 0.001 | 0.001 | 0.038 | 0.000 | 0.000 | 43.2 | 2.82 |
| 8.6 | 0.000 | 0.000 | 0.000 | 0.001 | 0.000 | 0.000 | 0.012 | 0.000 | 0.000 | 20.2 | 1.33 |
| 8.8 | 0.000 | 0.000 | 0.000 | 0.000 | 0.000 | 0.000 | 0.001 | 0.000 | 0.000 | 6.51 | 0.429 |
| 20.6 | 0.000 | 0.000 | 0.000 | 0.000 | 0.000 | 0.000 | 0.000 | 0.000 | 0.002 | 793 | 10.5 |
| 20.8 | 0.000 | 0.000 | 0.000 | 0.000 | 0.001 | 0.000 | 0.000 | 0.000 | 0.165 | 3740 | 49.4 |
| 21.0 | 0.000 | 0.000 | 0.000 | 0.000 | 0.009 | 0.000 | 0.000 | 0.000 | 2.409 | 9530 | 126 |
| 21.2 | 0.000 | 0.000 | 0.000 | 0.000 | 0.022 | 0.000 | 0.000 | 0.000 | 6.073 | 13200 | 174 |
| 21.4 | 0.000 | 0.000 | 0.000 | 0.000 | 0.009 | 0.000 | 0.000 | 0.000 | 2.643 | 9850 | 130 |
| 21.6 | 0.000 | 0.000 | 0.000 | 0.000 | 0.001 | 0.000 | 0.000 | 0.000 | 0.198 | 3990 | 52.6 |
| 21.8 | 0.000 | 0.000 | 0.000 | 0.000 | 0.000 | 0.000 | 0.000 | 0.000 | 0.003 | 874 | 11.5 |
| 22.6 | 0.000 | 0.000 | 0.000 | 0.000 | 0.002 | 0.000 | 0.000 | 0.000 | 0.000 | 109 | 3.46 |
| 22.8 | 0.000 | 0.000 | 0.000 | 0.000 | 0.068 | 0.000 | 0.000 | 0.000 | 0.000 | 460 | 14.7 |
| 23.0 | 0.000 | 0.000 | 0.000 | 0.000 | 0.507 | 0.000 | 0.000 | 0.000 | 0.000 | 1320 | 41.9 |
| 23.2 | 0.000 | 0.000 | 0.000 | 0.000 | 1.045 | 0.000 | 0.000 | 0.000 | 0.000 | 3070 | 97.8 |
| 23.4 | 0.000 | 0.000 | 0.000 | 0.000 | 2.494 | 0.000 | 0.000 | 0.000 | 0.004 | 6170 | 196 |
| 23.6 | 0.000 | 0.000 | 0.000 | 0.000 | 5.745 | 0.000 | 0.000 | 0.000 | 0.012 | 9380 | 298 |
| 23.8 | 0.000 | 0.000 | 0.000 | 0.000 | 6.215 | 0.000 | 0.001 | 0.000 | 0.012 | 9750 | 310 |
| 24.0 | 0.000 | 0.000 | 0.000 | 0.000 | 3.245 | 0.000 | 0.001 | 0.000 | 0.005 | 6680 | 212 |
| 24.2 | 0.000 | 0.000 | 0.000 | 0.000 | 0.639 | 0.000 | 0.000 | 0.000 | 0.001 | 2940 | 93.4 |
| 24.4 | 0.000 | 0.000 | 0.000 | 0.000 | 0.035 | 0.000 | 0.000 | 0.000 | 0.000 | 805 | 25.6 |

The peaks at 1.5 keV are below. A peak's place in LAK is the energy that has the same share of the electrons above it.

| Phase | Binding energy (eV) | In LAK (eV) | Height (b/eV per atom) | Made of |
| --- | --- | --- | --- | --- |
| F2-1 | 0.9 ± <0.1 | 0.9 | 287 | Y d 43%, Sn p 25%, Y p 20% |
| F2-1 | 2.9 ± 0.1 | 3.0 | 173 | Sn p 43%, Y s 20%, Y d 15%, Y p 15% |
| F2-1 | 4.8 ± 0.4 | 5.2 | 50.5 | Zn s 60%, Y p 14%, Y s 14% |
| F2-1 | 7.2 ± <0.1 | 7.2 | 1130 | Zn d 83%, Sn s 15% |
| F2-1 | 21.2 ± 0.2 | 21.4 | 13200 | Sn d 100% |
| F2-1 | 23.7 ± 0.2 | 23.9 | 10100 | Y p 100% |

### Y5Sn3, a competing phase

In r²SCAN, on a 6×5×5 mesh, the Fermi level is at 4.4179 eV. The settings and the last cycles are below, and then, as a sample of VASP's projections, those of the highest filled band at the first k-point. The atoms are 10 Y, 6 Sn, in that order.

```
ENCUT = 500
ISMEAR = 0
SIGMA = 0.1
METAGGA = R2SCAN
LORBIT = 1
RWIGS = 1.45 1.39

       N       E                     dE             d eps       ncg     rms          rms(c)
DAV:   9    -0.365512602176E+03    0.22090E-04   -0.31358E-04  7104   0.164E-01    0.143E-01
DAV:  10    -0.365512602671E+03   -0.49463E-06   -0.17931E-05  3296   0.591E-02
   1 F= -.36551260E+03 E0= -.36548928E+03  d E =-.466545E-01

band    99 # energy    4.24836129 # occ.  1.98352969
ion      s     py     pz     px    dxy    dyz    dz2    dxz  x2-y2  fy3x2   fxyz   fyz2    fz3   fxz2   fzx2    fx3    tot
    1  0.000  0.000  0.000  0.000  0.000  0.011  0.000  0.032  0.000  0.000  0.000  0.000  0.000  0.000  0.000  0.000  0.042
    2  0.000  0.000  0.000  0.000  0.000  0.011  0.000  0.032  0.000  0.000  0.000  0.000  0.000  0.000  0.000  0.000  0.042
    3  0.000  0.000  0.000  0.000  0.000  0.042  0.000  0.000  0.000  0.000  0.000  0.000  0.000  0.000  0.000  0.000  0.042
    4  0.012  0.000  0.000  0.000  0.000  0.000  0.015  0.000  0.000  0.000  0.000  0.000  0.000  0.000  0.000  0.000  0.027
    5  0.000  0.000  0.000  0.000  0.000  0.042  0.000  0.000  0.000  0.000  0.000  0.000  0.000  0.000  0.000  0.000  0.042
    6  0.012  0.000  0.000  0.000  0.000  0.000  0.015  0.000  0.000  0.000  0.000  0.000  0.000  0.000  0.000  0.000  0.027
    7  0.000  0.000  0.000  0.000  0.000  0.011  0.000  0.032  0.000  0.000  0.000  0.000  0.000  0.000  0.000  0.000  0.042
    8  0.012  0.000  0.000  0.000  0.000  0.000  0.015  0.000  0.000  0.000  0.000  0.000  0.000  0.000  0.000  0.000  0.027
    9  0.000  0.000  0.000  0.000  0.000  0.011  0.000  0.032  0.000  0.000  0.000  0.000  0.000  0.000  0.000  0.000  0.042
   10  0.012  0.000  0.000  0.000  0.000  0.000  0.015  0.000  0.000  0.000  0.000  0.000  0.000  0.000  0.000  0.000  0.027
   11  0.000  0.000  0.000  0.000  0.000  0.001  0.000  0.004  0.000  0.000  0.000  0.000  0.000  0.000  0.000  0.000  0.005
   12  0.000  0.000  0.000  0.000  0.000  0.005  0.000  0.000  0.000  0.000  0.000  0.000  0.000  0.000  0.000  0.000  0.005
   13  0.000  0.000  0.000  0.000  0.000  0.005  0.000  0.000  0.000  0.000  0.000  0.000  0.000  0.000  0.000  0.000  0.005
   14  0.000  0.000  0.000  0.000  0.000  0.001  0.000  0.004  0.000  0.000  0.000  0.000  0.000  0.000  0.000  0.000  0.005
   15  0.000  0.000  0.000  0.000  0.000  0.001  0.000  0.004  0.000  0.000  0.000  0.000  0.000  0.000  0.000  0.000  0.005
   16  0.000  0.000  0.000  0.000  0.000  0.001  0.000  0.004  0.000  0.000  0.000  0.000  0.000  0.000  0.000  0.000  0.005
tot    0.050  0.000  0.000  0.000  0.000  0.143  0.059  0.143  0.000  0.001  0.001  0.000  0.000  0.000  0.001  0.000  0.397
```

In LAK, on a 6×5×5 mesh, the Fermi level is at 4.5950 eV. The settings and the last cycles are below, and then, as a sample of VASP's projections, those of the highest filled band at the first k-point. The atoms are 10 Y, 6 Sn, in that order.

```
ENCUT = 500
ISMEAR = 0
SIGMA = 0.1
METAGGA = LAK
LORBIT = 1
RWIGS = 1.45 1.39

       N       E                     dE             d eps       ncg     rms          rms(c)
DAV:  12     0.318977617290E+03   -0.15994E-03   -0.16134E-05  3248   0.727E-02    0.611E-03
DAV:  13     0.318977617863E+03    0.57364E-06   -0.97914E-06  3200   0.589E-02
   1 F= 0.31897762E+03 E0= 0.31900053E+03  d E =-.458164E-01

band    99 # energy    4.42505275 # occ.  1.98378216
ion      s     py     pz     px    dxy    dyz    dz2    dxz  x2-y2  fy3x2   fxyz   fyz2    fz3   fxz2   fzx2    fx3    tot
    1  0.000  0.000  0.000  0.000  0.000  0.010  0.000  0.031  0.000  0.000  0.000  0.000  0.000  0.000  0.000  0.000  0.042
    2  0.000  0.000  0.000  0.000  0.000  0.010  0.000  0.031  0.000  0.000  0.000  0.000  0.000  0.000  0.000  0.000  0.042
    3  0.000  0.000  0.000  0.000  0.000  0.042  0.000  0.000  0.000  0.000  0.000  0.000  0.000  0.000  0.000  0.000  0.042
    4  0.012  0.000  0.000  0.000  0.000  0.000  0.015  0.000  0.000  0.000  0.000  0.000  0.000  0.000  0.000  0.000  0.027
    5  0.000  0.000  0.000  0.000  0.000  0.042  0.000  0.000  0.000  0.000  0.000  0.000  0.000  0.000  0.000  0.000  0.042
    6  0.012  0.000  0.000  0.000  0.000  0.000  0.015  0.000  0.000  0.000  0.000  0.000  0.000  0.000  0.000  0.000  0.027
    7  0.000  0.000  0.000  0.000  0.000  0.010  0.000  0.031  0.000  0.000  0.000  0.000  0.000  0.000  0.000  0.000  0.042
    8  0.012  0.000  0.000  0.000  0.000  0.000  0.015  0.000  0.000  0.000  0.000  0.000  0.000  0.000  0.000  0.000  0.027
    9  0.000  0.000  0.000  0.000  0.000  0.010  0.000  0.031  0.000  0.000  0.000  0.000  0.000  0.000  0.000  0.000  0.042
   10  0.012  0.000  0.000  0.000  0.000  0.000  0.015  0.000  0.000  0.000  0.000  0.000  0.000  0.000  0.000  0.000  0.027
   11  0.000  0.000  0.000  0.000  0.000  0.001  0.000  0.004  0.000  0.000  0.000  0.000  0.000  0.000  0.000  0.000  0.005
   12  0.000  0.000  0.000  0.000  0.000  0.005  0.000  0.000  0.000  0.000  0.000  0.000  0.000  0.000  0.000  0.000  0.005
   13  0.000  0.000  0.000  0.000  0.000  0.005  0.000  0.000  0.000  0.000  0.000  0.000  0.000  0.000  0.000  0.000  0.005
   14  0.000  0.000  0.000  0.000  0.000  0.001  0.000  0.004  0.000  0.000  0.000  0.000  0.000  0.000  0.000  0.000  0.005
   15  0.000  0.000  0.000  0.000  0.000  0.001  0.000  0.004  0.000  0.000  0.000  0.000  0.000  0.000  0.000  0.000  0.005
   16  0.000  0.000  0.000  0.000  0.000  0.001  0.000  0.004  0.000  0.000  0.000  0.000  0.000  0.000  0.000  0.000  0.005
tot    0.048  0.000  0.000  0.000  0.000  0.141  0.059  0.141  0.000  0.001  0.001  0.000  0.000  0.000  0.001  0.000  0.391
```

The filled states of r²SCAN, per eV and atom, summed from VASP's projections with a Gaussian of standard deviation 0.15 eV, and the two spectra in barns per eV and atom, are below. Rows with next to no filled states are left out.

| Binding energy (eV) | Y s | Y p | Y d | Sn s | Sn p | Sn d | At 1.5 keV | At 6 keV |
| --- | --- | --- | --- | --- | --- | --- | --- | --- |
| -0.4 | 0.000 | 0.000 | 0.002 | 0.000 | 0.000 | 0.000 | 12.3 | 0.183 |
| -0.2 | 0.000 | 0.001 | 0.025 | 0.000 | 0.002 | 0.001 | 41 | 0.629 |
| 0.0 | 0.002 | 0.004 | 0.100 | 0.000 | 0.007 | 0.005 | 88.2 | 1.43 |
| 0.2 | 0.003 | 0.010 | 0.159 | 0.001 | 0.016 | 0.006 | 133 | 2.38 |
| 0.4 | 0.005 | 0.016 | 0.165 | 0.001 | 0.028 | 0.005 | 158 | 3.21 |
| 0.6 | 0.004 | 0.014 | 0.119 | 0.001 | 0.033 | 0.003 | 183 | 4.35 |
| 0.8 | 0.003 | 0.017 | 0.146 | 0.001 | 0.085 | 0.004 | 245 | 6.58 |
| 1.0 | 0.004 | 0.032 | 0.225 | 0.003 | 0.169 | 0.007 | 314 | 9.04 |
| 1.2 | 0.005 | 0.036 | 0.169 | 0.004 | 0.162 | 0.006 | 333 | 10.1 |
| 1.4 | 0.006 | 0.030 | 0.114 | 0.005 | 0.139 | 0.003 | 328 | 10.6 |
| 1.6 | 0.007 | 0.039 | 0.133 | 0.006 | 0.194 | 0.002 | 346 | 11.6 |
| 1.8 | 0.008 | 0.043 | 0.148 | 0.005 | 0.225 | 0.002 | 355 | 12.1 |
| 2.0 | 0.011 | 0.031 | 0.115 | 0.005 | 0.175 | 0.002 | 320 | 11.1 |
| 2.2 | 0.015 | 0.023 | 0.090 | 0.006 | 0.139 | 0.002 | 270 | 9.63 |
| 2.4 | 0.018 | 0.019 | 0.076 | 0.007 | 0.123 | 0.002 | 227 | 8.31 |
| 2.6 | 0.018 | 0.014 | 0.057 | 0.008 | 0.096 | 0.001 | 186 | 7.07 |
| 2.8 | 0.016 | 0.011 | 0.039 | 0.008 | 0.074 | 0.001 | 155 | 6.07 |
| 3.0 | 0.016 | 0.009 | 0.029 | 0.007 | 0.061 | 0.001 | 148 | 5.99 |
| 3.2 | 0.025 | 0.011 | 0.039 | 0.009 | 0.089 | 0.001 | 171 | 7.08 |
| 3.4 | 0.038 | 0.015 | 0.051 | 0.010 | 0.123 | 0.001 | 191 | 8.05 |
| 3.6 | 0.037 | 0.013 | 0.037 | 0.006 | 0.101 | 0.001 | 172 | 7.36 |
| 3.8 | 0.027 | 0.008 | 0.020 | 0.004 | 0.059 | 0.000 | 121 | 5.24 |
| 4.0 | 0.014 | 0.003 | 0.009 | 0.002 | 0.027 | 0.000 | 66 | 2.92 |
| 4.2 | 0.004 | 0.001 | 0.002 | 0.000 | 0.007 | 0.000 | 27.6 | 1.24 |
| 4.4 | 0.001 | 0.000 | 0.000 | 0.000 | 0.001 | 0.000 | 8.27 | 0.375 |
| 6.4 | 0.000 | 0.000 | 0.000 | 0.001 | 0.000 | 0.000 | 10.3 | 0.649 |
| 6.6 | 0.000 | 0.001 | 0.001 | 0.013 | 0.000 | 0.000 | 41.8 | 2.64 |
| 6.8 | 0.001 | 0.004 | 0.005 | 0.083 | 0.000 | 0.000 | 110 | 6.93 |
| 7.0 | 0.003 | 0.009 | 0.014 | 0.202 | 0.001 | 0.000 | 196 | 12.4 |
| 7.2 | 0.004 | 0.011 | 0.020 | 0.274 | 0.002 | 0.000 | 256 | 16.2 |
| 7.4 | 0.005 | 0.012 | 0.017 | 0.258 | 0.002 | 0.000 | 268 | 17 |
| 7.6 | 0.005 | 0.012 | 0.012 | 0.223 | 0.002 | 0.000 | 253 | 16 |
| 7.8 | 0.006 | 0.013 | 0.010 | 0.231 | 0.002 | 0.000 | 227 | 14.4 |
| 8.0 | 0.007 | 0.009 | 0.006 | 0.167 | 0.002 | 0.000 | 181 | 11.6 |
| 8.2 | 0.007 | 0.005 | 0.002 | 0.102 | 0.001 | 0.000 | 129 | 8.31 |
| 8.4 | 0.006 | 0.003 | 0.001 | 0.074 | 0.001 | 0.000 | 90.7 | 5.89 |
| 8.6 | 0.006 | 0.002 | 0.000 | 0.060 | 0.001 | 0.000 | 64.7 | 4.24 |
| 8.8 | 0.004 | 0.001 | 0.000 | 0.037 | 0.000 | 0.000 | 41.6 | 2.74 |
| 9.0 | 0.002 | 0.000 | 0.000 | 0.014 | 0.000 | 0.000 | 21 | 1.39 |
| 9.2 | 0.000 | 0.000 | 0.000 | 0.002 | 0.000 | 0.000 | 7.49 | 0.499 |
| 20.8 | 0.000 | 0.000 | 0.000 | 0.000 | 0.000 | 0.025 | 2630 | 34.7 |
| 21.0 | 0.000 | 0.005 | 0.000 | 0.000 | 0.000 | 1.014 | 9540 | 126 |
| 21.2 | 0.000 | 0.031 | 0.000 | 0.000 | 0.000 | 7.034 | 18800 | 248 |
| 21.4 | 0.000 | 0.035 | 0.000 | 0.000 | 0.000 | 8.430 | 20000 | 264 |
| 21.6 | 0.000 | 0.007 | 0.000 | 0.000 | 0.000 | 1.745 | 11500 | 152 |
| 21.8 | 0.000 | 0.000 | 0.000 | 0.000 | 0.000 | 0.062 | 3600 | 47.6 |
| 23.0 | 0.000 | 0.004 | 0.000 | 0.000 | 0.000 | 0.000 | 240 | 7.62 |
| 23.2 | 0.000 | 0.107 | 0.000 | 0.000 | 0.000 | 0.000 | 1270 | 40.4 |
| 23.4 | 0.000 | 1.044 | 0.000 | 0.000 | 0.000 | 0.004 | 4220 | 134 |
| 23.6 | 0.000 | 4.846 | 0.000 | 0.000 | 0.000 | 0.019 | 8490 | 269 |
| 23.8 | 0.000 | 7.406 | 0.000 | 0.002 | 0.001 | 0.029 | 10300 | 326 |
| 24.0 | 0.000 | 3.572 | 0.000 | 0.001 | 0.001 | 0.013 | 7420 | 236 |
| 24.2 | 0.000 | 0.635 | 0.000 | 0.000 | 0.000 | 0.002 | 3250 | 103 |
| 24.4 | 0.000 | 0.048 | 0.000 | 0.000 | 0.000 | 0.000 | 870 | 27.6 |
| 24.6 | 0.000 | 0.001 | 0.000 | 0.000 | 0.000 | 0.000 | 145 | 4.6 |

The peaks at 1.5 keV are below. A peak's place in LAK is the energy that has the same share of the electrons above it.

| Phase | Binding energy (eV) | In LAK (eV) | Height (b/eV per atom) | Made of |
| --- | --- | --- | --- | --- |
| Y5Sn3 | 1.7 ± <0.1 | 1.7 | 355 | Sn p 54%, Y d 22%, Y p 19% |
| Y5Sn3 | 3.4 ± 0.1 | 3.5 | 191 | Sn p 52%, Y s 18%, Y d 12%, Y p 11% |
| Y5Sn3 | 7.4 ± 0.1 | 7.5 | 268 | Sn s 86% |
| Y5Sn3 | 21.3 ± 0.2 | 21.5 | 20900 | Sn d 100% |
| Y5Sn3 | 23.8 ± 0.2 | 24.0 | 10300 | Y p 99% |

### Y, a competing phase

In r²SCAN, on a 12×12×7 mesh, the Fermi level is at 2.9929 eV. The settings and the last cycles are below, and then, as a sample of VASP's projections, those of the highest filled band at the first k-point. The atoms are 2 Y, in that order.

```
ENCUT = 500
ISMEAR = 0
SIGMA = 0.1
METAGGA = R2SCAN
LORBIT = 1
RWIGS = 1.45

       N       E                     dE             d eps       ncg     rms          rms(c)
DAV:   6    -0.405501992769E+02    0.53392E-05   -0.10370E-05  3548   0.239E-02    0.227E-02
DAV:   7    -0.405501998729E+02   -0.59603E-06   -0.38180E-07  1860   0.481E-03
   1 F= -.40550200E+02 E0= -.40540562E+02  d E =-.192763E-01

band    10 # energy    1.14011199 # occ.  2.00000000
ion      s     py     pz     px    dxy    dyz    dz2    dxz  x2-y2  fy3x2   fxyz   fyz2    fz3   fxz2   fzx2    fx3    tot
    1  0.034  0.000  0.000  0.000  0.000  0.000  0.138  0.000  0.000  0.000  0.000  0.000  0.000  0.000  0.000  0.000  0.172
    2  0.034  0.000  0.000  0.000  0.000  0.000  0.138  0.000  0.000  0.000  0.000  0.000  0.000  0.000  0.000  0.000  0.172
tot    0.067  0.000  0.000  0.000  0.000  0.000  0.277  0.000  0.000  0.001  0.000  0.000  0.000  0.000  0.000  0.000  0.344
```

In LAK, on a 12×12×7 mesh, the Fermi level is at 3.1308 eV. The settings and the last cycles are below, and then, as a sample of VASP's projections, those of the highest filled band at the first k-point. The atoms are 2 Y, in that order.

```
ENCUT = 500
ISMEAR = 0
SIGMA = 0.1
METAGGA = LAK
LORBIT = 1
RWIGS = 1.45

       N       E                     dE             d eps       ncg     rms          rms(c)
DAV:  13     0.328200084175E+02   -0.22933E-05   -0.12902E-08  1632   0.890E-04    0.130E-04
DAV:  14     0.328200076046E+02   -0.81290E-06   -0.43774E-09  1620   0.465E-04
   1 F= 0.32820008E+02 E0= 0.32829005E+02  d E =-.179946E-01

band    10 # energy    1.32090410 # occ.  2.00000000
ion      s     py     pz     px    dxy    dyz    dz2    dxz  x2-y2  fy3x2   fxyz   fyz2    fz3   fxz2   fzx2    fx3    tot
    1  0.032  0.000  0.000  0.000  0.000  0.000  0.139  0.000  0.000  0.000  0.000  0.000  0.000  0.000  0.000  0.000  0.171
    2  0.032  0.000  0.000  0.000  0.000  0.000  0.139  0.000  0.000  0.000  0.000  0.000  0.000  0.000  0.000  0.000  0.171
tot    0.063  0.000  0.000  0.000  0.000  0.000  0.277  0.000  0.000  0.001  0.000  0.000  0.000  0.000  0.000  0.000  0.342
```

The filled states of r²SCAN, per eV and atom, summed from VASP's projections with a Gaussian of standard deviation 0.15 eV, and the two spectra in barns per eV and atom, are below. Rows with next to no filled states are left out.

| Binding energy (eV) | Y s | Y p | Y d | At 1.5 keV | At 6 keV |
| --- | --- | --- | --- | --- | --- |
| -0.4 | 0.000 | 0.001 | 0.005 | 33.2 | 0.554 |
| -0.2 | 0.001 | 0.012 | 0.069 | 110 | 1.84 |
| 0.0 | 0.004 | 0.047 | 0.271 | 236 | 3.93 |
| 0.2 | 0.007 | 0.077 | 0.477 | 349 | 5.73 |
| 0.4 | 0.009 | 0.071 | 0.502 | 387 | 6.28 |
| 0.6 | 0.011 | 0.052 | 0.461 | 363 | 5.96 |
| 0.8 | 0.021 | 0.039 | 0.383 | 320 | 5.69 |
| 1.0 | 0.035 | 0.036 | 0.304 | 282 | 5.79 |
| 1.2 | 0.045 | 0.036 | 0.249 | 252 | 5.98 |
| 1.4 | 0.048 | 0.029 | 0.190 | 230 | 6.2 |
| 1.6 | 0.062 | 0.031 | 0.175 | 217 | 6.51 |
| 1.8 | 0.071 | 0.033 | 0.155 | 196 | 6.38 |
| 2.0 | 0.049 | 0.023 | 0.082 | 159 | 5.63 |
| 2.2 | 0.049 | 0.023 | 0.048 | 127 | 4.94 |
| 2.4 | 0.049 | 0.023 | 0.033 | 105 | 4.39 |
| 2.6 | 0.036 | 0.015 | 0.017 | 85.5 | 3.78 |
| 2.8 | 0.037 | 0.014 | 0.012 | 72.1 | 3.35 |
| 3.0 | 0.034 | 0.012 | 0.009 | 63.6 | 3.07 |
| 3.2 | 0.033 | 0.010 | 0.005 | 55.6 | 2.77 |
| 3.4 | 0.028 | 0.008 | 0.003 | 47.5 | 2.44 |
| 3.6 | 0.025 | 0.006 | 0.002 | 41 | 2.17 |
| 3.8 | 0.027 | 0.005 | 0.001 | 35.6 | 1.94 |
| 4.0 | 0.020 | 0.003 | 0.001 | 29.7 | 1.66 |
| 4.2 | 0.019 | 0.002 | 0.000 | 24.2 | 1.38 |
| 4.4 | 0.016 | 0.002 | 0.000 | 19.1 | 1.12 |
| 4.6 | 0.011 | 0.001 | 0.000 | 13.3 | 0.793 |
| 4.8 | 0.006 | 0.000 | 0.000 | 7.65 | 0.463 |
| 5.0 | 0.001 | 0.000 | 0.000 | 3.28 | 0.201 |
| 22.8 | 0.000 | 0.017 | 0.000 | 1070 | 34.1 |
| 23.0 | 0.000 | 0.647 | 0.000 | 4380 | 140 |
| 23.2 | 0.000 | 5.188 | 0.000 | 10400 | 332 |
| 23.4 | 0.000 | 10.194 | 0.000 | 15000 | 480 |
| 23.6 | 0.000 | 7.976 | 0.000 | 13900 | 441 |
| 23.8 | 0.000 | 3.745 | 0.000 | 8470 | 270 |
| 24.0 | 0.000 | 0.616 | 0.000 | 3410 | 109 |
| 24.2 | 0.000 | 0.023 | 0.000 | 864 | 27.5 |

The peaks at 1.5 keV are below. A peak's place in LAK is the energy that has the same share of the electrons above it.

| Phase | Binding energy (eV) | In LAK (eV) | Height (b/eV per atom) | Made of |
| --- | --- | --- | --- | --- |
| Y | 0.4 ± <0.1 | 0.4 | 387 | Y d 69%, Y p 29% |
| Y | 23.5 ± 0.2 | 23.7 | 15200 | Y p 100% |

### YZn, a competing phase

In r²SCAN, on a 11×11×11 mesh, the Fermi level is at 4.3443 eV. The settings and the last cycles are below, and then, as a sample of VASP's projections, those of the highest filled band at the first k-point. The atoms are 1 Zn, 1 Y, in that order.

```
ENCUT = 500
ISMEAR = 0
SIGMA = 0.1
METAGGA = R2SCAN
LORBIT = 1
RWIGS = 1.22 1.45

       N       E                     dE             d eps       ncg     rms          rms(c)
DAV:   7    -0.299919123372E+02   -0.47932E-05   -0.10262E-05  2944   0.347E-02    0.289E-02
DAV:   8    -0.299919133058E+02   -0.96861E-06   -0.12487E-06  1700   0.251E-02
   1 F= -.29991913E+02 E0= -.29987428E+02  d E =-.897157E-02

band    10 # energy   -2.81246470 # occ.  2.00000000
ion      s     py     pz     px    dxy    dyz    dz2    dxz  x2-y2  fy3x2   fxyz   fyz2    fz3   fxz2   fzx2    fx3    tot
    1  0.000  0.000  0.000  0.000  0.000  0.268  0.000  0.696  0.000  0.000  0.000  0.000  0.000  0.000  0.000  0.000  0.963
    2  0.000  0.000  0.000  0.000  0.000  0.001  0.000  0.002  0.000  0.000  0.000  0.000  0.000  0.000  0.000  0.000  0.003
tot    0.000  0.000  0.000  0.000  0.000  0.268  0.000  0.698  0.000  0.000  0.000  0.000  0.000  0.000  0.000  0.000  0.966
```

In LAK, on a 11×11×11 mesh, the Fermi level is at 4.5652 eV. The settings and the last cycles are below, and then, as a sample of VASP's projections, those of the highest filled band at the first k-point. The atoms are 1 Zn, 1 Y, in that order.

```
ENCUT = 500
ISMEAR = 0
SIGMA = 0.1
METAGGA = LAK
LORBIT = 1
RWIGS = 1.22 1.45

       N       E                     dE             d eps       ncg     rms          rms(c)
DAV:   7     0.303203272832E+02   -0.45956E-04   -0.27852E-05  3164   0.480E-02    0.192E-02
DAV:   8     0.303203284947E+02    0.12115E-05   -0.52834E-06  2616   0.368E-02
   1 F= 0.30320328E+02 E0= 0.30324393E+02  d E =-.812853E-02

band    10 # energy   -2.56665628 # occ.  2.00000000
ion      s     py     pz     px    dxy    dyz    dz2    dxz  x2-y2  fy3x2   fxyz   fyz2    fz3   fxz2   fzx2    fx3    tot
    1  0.000  0.000  0.000  0.000  0.000  0.130  0.000  0.834  0.000  0.000  0.000  0.000  0.000  0.000  0.000  0.000  0.964
    2  0.000  0.000  0.000  0.000  0.000  0.000  0.000  0.002  0.000  0.000  0.000  0.000  0.000  0.000  0.000  0.000  0.003
tot    0.000  0.000  0.000  0.000  0.000  0.130  0.000  0.836  0.000  0.000  0.000  0.000  0.000  0.000  0.000  0.000  0.966
```

The filled states of r²SCAN, per eV and atom, summed from VASP's projections with a Gaussian of standard deviation 0.15 eV, and the two spectra in barns per eV and atom, are below. Rows with next to no filled states are left out.

| Binding energy (eV) | Zn s | Zn p | Zn d | Y s | Y p | Y d | At 1.5 keV | At 6 keV |
| --- | --- | --- | --- | --- | --- | --- | --- | --- |
| -0.4 | 0.000 | 0.001 | 0.000 | 0.000 | 0.000 | 0.003 | 17.3 | 0.282 |
| -0.2 | 0.001 | 0.007 | 0.003 | 0.000 | 0.003 | 0.029 | 56.7 | 0.952 |
| 0.0 | 0.002 | 0.032 | 0.010 | 0.001 | 0.016 | 0.097 | 120 | 2.09 |
| 0.2 | 0.002 | 0.066 | 0.015 | 0.001 | 0.029 | 0.147 | 175 | 3.15 |
| 0.4 | 0.002 | 0.075 | 0.013 | 0.002 | 0.029 | 0.133 | 193 | 3.63 |
| 0.6 | 0.005 | 0.062 | 0.010 | 0.005 | 0.021 | 0.106 | 191 | 3.79 |
| 0.8 | 0.010 | 0.070 | 0.013 | 0.010 | 0.021 | 0.131 | 194 | 4.01 |
| 1.0 | 0.010 | 0.066 | 0.012 | 0.010 | 0.018 | 0.121 | 203 | 4.32 |
| 1.2 | 0.007 | 0.083 | 0.012 | 0.016 | 0.020 | 0.135 | 217 | 4.77 |
| 1.4 | 0.007 | 0.098 | 0.013 | 0.024 | 0.024 | 0.141 | 221 | 5 |
| 1.6 | 0.008 | 0.078 | 0.009 | 0.018 | 0.017 | 0.117 | 198 | 4.63 |
| 1.8 | 0.010 | 0.059 | 0.007 | 0.017 | 0.013 | 0.086 | 161 | 3.98 |
| 2.0 | 0.010 | 0.046 | 0.007 | 0.019 | 0.012 | 0.057 | 122 | 3.28 |
| 2.2 | 0.007 | 0.027 | 0.004 | 0.014 | 0.008 | 0.027 | 83 | 2.4 |
| 2.4 | 0.004 | 0.012 | 0.002 | 0.007 | 0.003 | 0.012 | 53.6 | 1.66 |
| 2.6 | 0.004 | 0.014 | 0.002 | 0.010 | 0.003 | 0.012 | 43.2 | 1.43 |
| 2.8 | 0.007 | 0.014 | 0.002 | 0.010 | 0.003 | 0.014 | 43.6 | 1.5 |
| 3.0 | 0.013 | 0.013 | 0.002 | 0.008 | 0.002 | 0.017 | 44.6 | 1.58 |
| 3.2 | 0.015 | 0.010 | 0.001 | 0.006 | 0.002 | 0.015 | 44.3 | 1.62 |
| 3.4 | 0.022 | 0.006 | 0.001 | 0.002 | 0.001 | 0.016 | 47.6 | 1.8 |
| 3.6 | 0.034 | 0.004 | 0.002 | 0.000 | 0.002 | 0.020 | 62.9 | 2.45 |
| 3.8 | 0.053 | 0.005 | 0.005 | 0.000 | 0.004 | 0.027 | 98 | 3.88 |
| 4.0 | 0.097 | 0.006 | 0.011 | 0.001 | 0.007 | 0.042 | 155 | 6.21 |
| 4.2 | 0.157 | 0.006 | 0.021 | 0.002 | 0.015 | 0.056 | 213 | 8.69 |
| 4.4 | 0.183 | 0.007 | 0.024 | 0.005 | 0.023 | 0.047 | 235 | 9.76 |
| 4.6 | 0.140 | 0.006 | 0.017 | 0.007 | 0.022 | 0.024 | 205 | 8.69 |
| 4.8 | 0.087 | 0.005 | 0.010 | 0.007 | 0.014 | 0.013 | 154 | 6.65 |
| 5.0 | 0.063 | 0.004 | 0.007 | 0.007 | 0.010 | 0.008 | 118 | 5.22 |
| 5.2 | 0.065 | 0.005 | 0.007 | 0.010 | 0.010 | 0.006 | 103 | 4.64 |
| 5.4 | 0.062 | 0.004 | 0.007 | 0.011 | 0.009 | 0.004 | 91.7 | 4.19 |
| 5.6 | 0.043 | 0.003 | 0.005 | 0.008 | 0.006 | 0.002 | 76.2 | 3.52 |
| 5.8 | 0.037 | 0.002 | 0.004 | 0.008 | 0.005 | 0.002 | 64.4 | 3.01 |
| 6.0 | 0.037 | 0.002 | 0.005 | 0.009 | 0.005 | 0.001 | 58.8 | 2.77 |
| 6.2 | 0.034 | 0.002 | 0.005 | 0.009 | 0.004 | 0.001 | 58.3 | 2.56 |
| 6.4 | 0.029 | 0.001 | 0.005 | 0.008 | 0.003 | 0.000 | 112 | 2.51 |
| 6.6 | 0.020 | 0.001 | 0.018 | 0.006 | 0.002 | 0.000 | 544 | 4.29 |
| 6.8 | 0.023 | 0.001 | 0.501 | 0.007 | 0.002 | 0.001 | 2240 | 12.3 |
| 7.0 | 0.020 | 0.001 | 4.639 | 0.006 | 0.005 | 0.009 | 5520 | 28.2 |
| 7.2 | 0.024 | 0.002 | 11.199 | 0.010 | 0.013 | 0.027 | 7800 | 39.2 |
| 7.4 | 0.015 | 0.001 | 6.467 | 0.008 | 0.007 | 0.019 | 6260 | 31.3 |
| 7.6 | 0.003 | 0.000 | 0.834 | 0.002 | 0.001 | 0.003 | 2830 | 14.2 |
| 7.8 | 0.000 | 0.000 | 0.023 | 0.000 | 0.000 | 0.000 | 719 | 3.62 |
| 23.0 | 0.000 | 0.000 | 0.000 | 0.000 | 0.010 | 0.000 | 572 | 18.2 |
| 23.2 | 0.000 | 0.000 | 0.000 | 0.000 | 0.363 | 0.000 | 2320 | 73.8 |
| 23.4 | 0.000 | 0.000 | 0.001 | 0.000 | 2.692 | 0.000 | 5520 | 176 |
| 23.6 | 0.001 | 0.001 | 0.001 | 0.000 | 5.443 | 0.000 | 7970 | 254 |
| 23.8 | 0.002 | 0.002 | 0.001 | 0.000 | 4.378 | 0.000 | 7060 | 225 |
| 24.0 | 0.001 | 0.000 | 0.000 | 0.000 | 1.213 | 0.000 | 3830 | 122 |
| 24.2 | 0.000 | 0.000 | 0.000 | 0.000 | 0.080 | 0.000 | 1250 | 39.8 |
| 24.4 | 0.000 | 0.000 | 0.000 | 0.000 | 0.001 | 0.000 | 237 | 7.55 |

The peaks at 1.5 keV are below. A peak's place in LAK is the energy that has the same share of the electrons above it.

| Phase | Binding energy (eV) | In LAK (eV) | Height (b/eV per atom) | Made of |
| --- | --- | --- | --- | --- |
| YZn | 1.3 ± <0.1 | 1.3 | 222 | Y d 34%, Zn p 32%, Y p 16% |
| YZn | 4.4 ± <0.1 | 4.4 | 235 | Zn s 62%, Y p 14%, Y d 10% |
| YZn | 7.2 ± <0.1 | 7.2 | 7800 | Zn d 99% |
| YZn | 23.7 ± 0.2 | 23.9 | 7970 | Y p 100% |

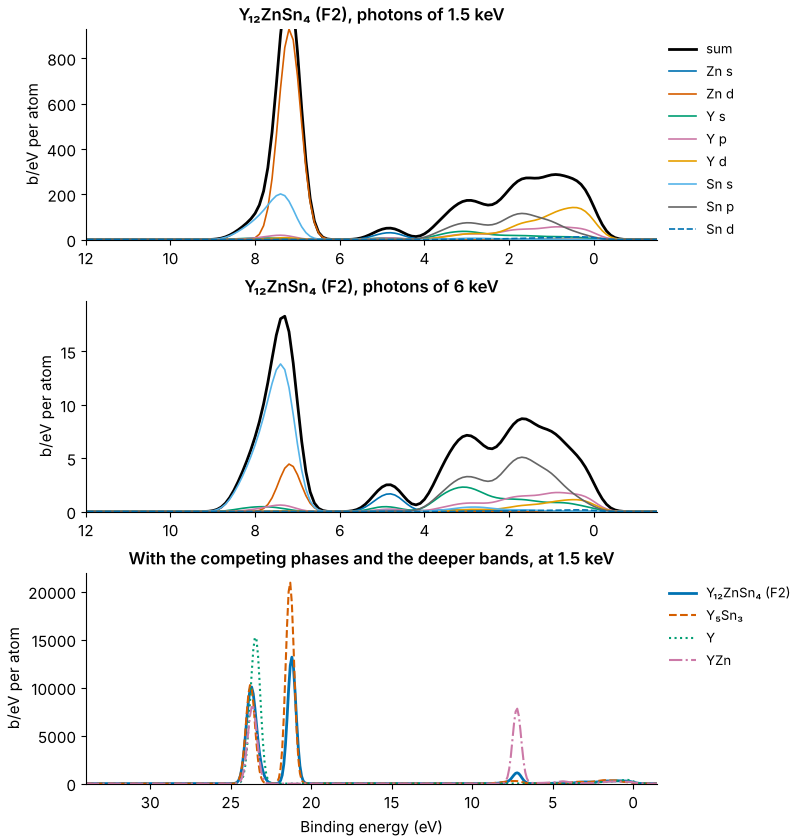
The valence photoemission of Y12ZnSn4 (F2) in r²SCAN without spin–orbit coupling, by orbital at two photon energies, and beside its competing phases. Each crystal's energies are counted from its own valence top, or Fermi level if it has no gap, and lines are drawn 0.6 eV wide. The first two panels are scaled to the upper band, so a deeper peak may run off them.

Each is the whole time from the start to the converged result. Like runs can differ several times over from one machine to another.

```
```

## Surface energies, cleavage and equilibrium shape of Y₁₂ZnSn₄, polymorph F2

### Set-up

The slabs are cut from F2-3, the ordering of polymorph F2 that stands for the most weight at 300 K, 49%. Miller indices refer to the conventional Cm cell with a = 20.701, b = 9.229 and c = 14.649 Å, α = 90.0°, β = 134.8° and γ = 90.0°.

A face's energy γ is what it costs to make a unit of its area, found from a slab with two faces: γ = (E_slab − N e_crystal)/2A, where the slab has N atoms and A is the area of one side. It sets which faces a crystal shows, where it cleaves, and how much small particles or thin films pay for their surface.

The many faces and cuts are ranked first in PET-MAD, an open machine-learned potential trained on r²SCAN, with the D3 dispersion correction added. The faces tried are the lattice's densest planes and those whose planes of atoms lie furthest apart. Each is cut between every two planes of atoms, through a plane whose atoms can be shared between the two sides, and along the path that breaks the weakest bonds, which needn't be flat. Every slab has the crystal's own composition. The lowest cuts are relaxed with their middle held, first in their own symmetry and then after a random shake of 0.1 Å.

### The ranking in PET-MAD

| Face | Spacing of lattice planes (Å) | Widest empty space between planes of atoms (Å) | Faces of its kind, with their opposites |
| --- | --- | --- | --- |
| (001) | 10.39 | 1.83 | 2 |
| (2 0 −1) | 10.35 | 1.77 | 2 |
| (110) | 7.81 | 0.60 | 4 |
| (1 1 −1) | 7.81 | 0.67 | 4 |
| (100) | 7.34 | 1.05 | 2 |
| (1 0 −1) | 7.33 | 0.91 | 2 |
| (111) | 5.35 | 0.87 | 4 |
| (1 1 −2) | 5.35 | 0.85 | 4 |
| (3 1 −1) | 5.34 | 0.86 | 4 |
| (3 1 −2) | 5.34 | 0.81 | 4 |
| (010) | 4.61 | 1.87 | 2 |

For the cuts that were relaxed the program returned the following, with energies in J/m². Each relaxation has at most 90 steps, and a shake is kept only if it gains over 0.02 J/m² and 4%. A result is rejected if an atom moves over 3 Å, atoms come too close, the slab swells by 2.4 Å or its surface energy falls below −0.03 J/m², which may also drop a real reconstruction. Broken bonds are counted for one surface cell, whose area is given. A bond's cutoff is put in the widest gap among that pair's distances in the crystal, between 1.15 and 1.4 times the shortest, which gives 3.92 Å for Sn–Y, 4.32 Å for Y–Y and 3.60 Å for Y–Zn.

| Face | Atoms | Area (Å²) | Like sides | Broken bonds | Largest move (Å) | As cut | Relaxed | Shaken |
| --- | --- | --- | --- | --- | --- | --- | --- | --- |
| (2 0 −1) | 68 | 95.9 | no | 21 Y–Y, 14 Sn–Y | 0.92 | 1.398 | 1.268 | 1.268 |
| (001) | 68 | 95.5 | no | 21 Y–Y, 14 Sn–Y | 0.79 | 1.403 | 1.269 | 1.269 |
| (111) | 68 | 185.4 | no | 18 Sn–Y, 40 Y–Y, 3 Y–Zn | 2.37 | 1.370 | 1.278 | 1.278 |
| (111) | 136 | 370.7 | no | 79 Y–Y, 7 Y–Zn, 36 Sn–Y | 2.35 | 1.371 | 1.285 | 1.285 |
| (001) | 68 | 95.5 | no | 24 Y–Y, 8 Sn–Y | 0.62 | 1.377 | 1.285 | 1.282 |
| (3 1 −2) | 68 | 185.8 | no | 39 Y–Y, 18 Sn–Y, 4 Y–Zn | 0.61 | 1.370 | 1.288 | 1.288 |
| (3 1 −2) | 136 | 371.7 | no | 79 Y–Y, 7 Y–Zn, 36 Sn–Y | 1.71 | 1.377 | 1.291 | 1.291 |
| (1 1 −2) | 68 | 185.5 | no | 5 Y–Zn, 39 Y–Y, 18 Sn–Y | 1.03 | 1.381 | 1.292 | 1.292 |
| (3 1 −1) | 136 | 371.4 | no | 80 Y–Y, 36 Sn–Y, 6 Y–Zn | 1.01 | 1.375 | 1.293 | 1.293 |
| (3 1 −1) | 68 | 185.7 | no | 40 Y–Y, 18 Sn–Y, 3 Y–Zn | 1.01 | 1.375 | 1.293 | 1.293 |
| (001) | 68 | 95.5 | no | 6 Y–Zn, 8 Sn–Y, 19 Y–Y | 1.47 | 1.437 | 1.294 | 1.294 |
| (111) | 68 | 185.4 | no | 39 Y–Y, 4 Y–Zn, 18 Sn–Y | 0.94 | 1.371 | 1.296 | 1.296 |
| (1 1 −2) | 136 | 371.0 | no | 84 Y–Y, 36 Sn–Y, 4 Y–Zn | 1.16 | 1.393 | 1.296 | 1.297 |
| (1 1 −2) | 68 | 185.5 | no | 42 Y–Y, 18 Sn–Y, 2 Y–Zn | 1.16 | 1.393 | 1.297 | 1.297 |
| (3 1 −2) | 68 | 185.8 | no | 40 Y–Y, 3 Y–Zn, 18 Sn–Y | 1.74 | 1.383 | 1.300 | 1.300 |
| (2 0 −1) | 68 | 95.9 | no | 19 Y–Y, 8 Sn–Y, 3 Y–Zn | 0.68 | 1.391 | 1.301 | 1.301 |
| (2 0 −1) | 136 | 191.7 | no | 7 Y–Zn, 38 Y–Y, 16 Sn–Y | 0.97 | 1.394 | 1.304 | 1.304 |
| (1 1 −2) | 68 | 185.5 | no | 39 Y–Y, 18 Sn–Y, 4 Y–Zn | 1.11 | 1.387 | 1.308 | 1.308 |
| (2 0 −1) | 68 | 95.9 | no | 4 Y–Zn, 19 Y–Y, 8 Sn–Y | 1.19 | 1.397 | 1.309 | 1.296 |
| (1 1 −2) | 68 | 185.5 | no | 44 Y–Y, 1 Y–Zn, 20 Sn–Y | 1.24 | 1.408 | 1.311 | 1.311 |
| (3 1 −1) | 68 | 185.7 | no | 41 Y–Y, 18 Sn–Y, 3 Y–Zn | 0.94 | 1.399 | 1.315 | 1.315 |
| (111) | 68 | 185.4 | no | 18 Sn–Y, 41 Y–Y, 4 Y–Zn | 1.37 | 1.412 | 1.315 | 1.315 |
| (1 1 −2) | 68 | 185.5 | no | 41 Y–Y, 18 Sn–Y, 3 Y–Zn | 0.58 | 1.397 | 1.317 | 1.310 |
| (3 1 −2) | 68 | 185.8 | no | 18 Sn–Y, 41 Y–Y, 4 Y–Zn | 1.08 | 1.416 | 1.322 | 1.322 |
| (1 0 −1) | 68 | 135.5 | no | 3 Y–Zn, 32 Y–Y, 12 Sn–Y | 1.19 | 1.439 | 1.324 | 1.323 |
| (001) | 136 | 191.0 | no | 47 Y–Y, 1 Y–Zn, 16 Sn–Y | 0.88 | 1.419 | 1.326 | 1.326 |
| (111) | 68 | 185.4 | no | 18 Sn–Y, 42 Y–Y, 2 Y–Zn | 0.78 | 1.407 | 1.327 | 1.327 |
| (010) | 68 | 215.0 | no | 4 Y–Zn, 42 Y–Y, 24 Sn–Y | 0.65 | 1.439 | 1.335 | 1.335 |
| (1 1 −1) | 68 | 127.1 | no | 15 Sn–Y, 25 Y–Y, 3 Y–Zn | 0.79 | 1.472 | 1.339 | 1.339 |
| (100) | 68 | 135.2 | no | 16 Sn–Y, 34 Y–Y, 1 Y–Zn | 0.98 | 1.419 | 1.339 | 1.337 |
| (1 0 −1) | 68 | 135.5 | no | 16 Sn–Y, 34 Y–Y, 1 Y–Zn | 1.42 | 1.427 | 1.340 | 1.340 |
| (100) | 136 | 270.4 | no | 32 Sn–Y, 68 Y–Y, 4 Y–Zn | 1.06 | 1.437 | 1.342 | 1.341 |
| (100) | 68 | 135.2 | no | 16 Sn–Y, 34 Y–Y, 2 Y–Zn | 1.06 | 1.437 | 1.342 | 1.342 |
| (3 1 −2) | 68 | 185.8 | no | 44 Y–Y, 20 Sn–Y, 2 Y–Zn | 0.97 | 1.436 | 1.344 | 1.344 |
| (1 1 −1) | 136 | 254.1 | no | 30 Sn–Y, 56 Y–Y, 4 Y–Zn | 1.50 | 1.474 | 1.345 | 1.341 |
| (1 1 −1) | 68 | 127.1 | no | 15 Sn–Y, 28 Y–Y, 2 Y–Zn | 1.50 | 1.474 | 1.345 | 1.345 |
| (110) | 136 | 254.0 | no | 30 Sn–Y, 52 Y–Y, 4 Y–Zn | 0.69 | 1.464 | 1.347 | 1.347 |
| (110) | 68 | 127.0 | no | 15 Sn–Y, 26 Y–Y, 2 Y–Zn | 0.69 | 1.464 | 1.347 | 1.347 |
| (100) | 136 | 270.4 | no | 32 Sn–Y, 68 Y–Y, 4 Y–Zn | 1.33 | 1.441 | 1.347 | 1.347 |
| (1 1 −1) | 136 | 254.1 | no | 30 Sn–Y, 56 Y–Y, 2 Y–Zn | 2.35 | 1.482 | 1.348 | 1.348 |
| (3 1 −1) | 68 | 185.7 | no | 45 Y–Y, 20 Sn–Y, 1 Y–Zn | 0.68 | 1.442 | 1.355 (cut to 15 steps, as more were rejected) | rejected |
| (1 0 −1) | 68 | 135.5 | no | 29 Y–Y, 4 Y–Zn, 12 Sn–Y | 1.16 | 1.480 | 1.364 | 1.364 |
| (1 1 −1) | 68 | 127.1 | no | 30 Y–Y, 14 Sn–Y, 1 Y–Zn | 1.38 | 1.514 | 1.367 | 1.367 |
| (100) | 68 | 135.2 | no | 30 Y–Y, 4 Y–Zn, 12 Sn–Y | 0.96 | 1.472 | 1.368 | 1.368 |
| (1 0 −1) | 136 | 270.9 | no | 68 Y–Y, 4 Y–Zn, 32 Sn–Y | 0.32 | 1.445 | 1.378 | 1.366 |
| (1 0 −1) | 68 | 135.5 | no | 34 Y–Y, 2 Y–Zn, 16 Sn–Y | 0.32 | 1.445 | 1.378 | 1.378 |
| (110) | 68 | 127.0 | no | 14 Sn–Y, 29 Y–Y, 1 Y–Zn | 1.08 | 1.544 | 1.380 | 1.380 |
| (010) | 68 | 215.0 | no | 43 Y–Y, 26 Sn–Y, 4 Y–Zn | 0.75 | 1.511 | 1.385 | 1.385 |
| (010) | 68 | 215.0 | no | 26 Sn–Y, 43 Y–Y, 3 Y–Zn | 0.68 | 1.505 | 1.392 | 1.392 |
| (111) | 68 | 185.4 | no | 48 Y–Y, 20 Sn–Y, 2 Y–Zn | 2.17 | 1.554 | 1.399 (cut to 15 steps, as more were rejected) | rejected |
| (100) | 68 | 135.2 | no | 20 Sn–Y, 32 Y–Y | 1.12 | 1.538 | 1.401 | 1.401 |
| (110) | 68 | 127.0 | no | 31 Y–Y, 2 Y–Zn, 16 Sn–Y | 2.43 | 1.625 | 1.424 | 1.424 |
| (1 1 −1) | 68 | 127.1 | no | 16 Sn–Y, 30 Y–Y, 1 Y–Zn | 0.70 | 1.554 | 1.427 | 1.427 |
| (1 0 −1) | 68 | 135.5 | no | 38 Y–Y, 2 Y–Zn, 12 Sn–Y | 1.12 | 1.544 | 1.437 | 1.437 |
| (010) | 68 | 215.0 | no | 28 Sn–Y, 43 Y–Y, 4 Y–Zn | 0.92 | 1.564 | 1.437 | 1.437 |
| (010) | 68 | 215.0 | no | 50 Y–Y, 3 Y–Zn, 28 Sn–Y | 2.90 | 1.685 | 1.479 (cut to 40 steps, as more were rejected) | rejected |
| (010) | 68 | 215.0 | yes | 44 Y–Y, 32 Sn–Y, 6 Y–Zn | 2.26 | 1.733 | 1.523 | 1.523 |

A face's best cut is its lowest, though a tie within 5% goes to one with like sides, and then to the one with fewest atoms.

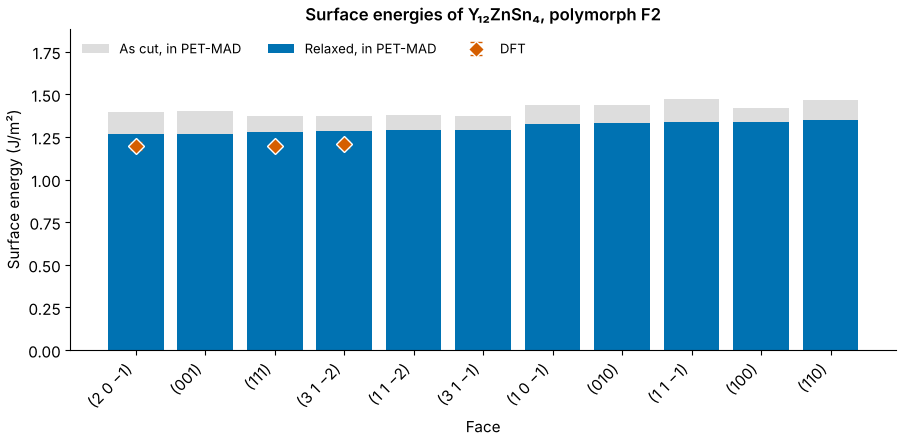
The energy of each face's best cut, before and after relaxing in PET-MAD, and in DFT for the faces that were run there, with their numerical errors where those are larger than the markers.

### The equilibrium shape

By Wulff's construction, the shape of least surface energy for its volume has each face at a distance from the centre in proportion to its γ. A face whose plane lies outside the others' doesn't appear. Where a slab's sides differ, both get their mean energy.

| Face | γ (J/m²) | Share of the area |
| --- | --- | --- |
| (2 0 −1) | 1.268 | 8% |
| (001) | 1.269 | 8% |
| (111) | 1.278 | 14% |
| (3 1 −2) | 1.288 | 13% |
| (1 1 −2) | 1.292 | 12% |
| (3 1 −1) | 1.293 | 13% |
| (1 0 −1) | 1.324 | 7% |
| (010) | 1.335 | 5% |
| (1 1 −1) | 1.339 | 7% |
| (100) | 1.339 | 6% |
| (110) | 1.347 | 7% |

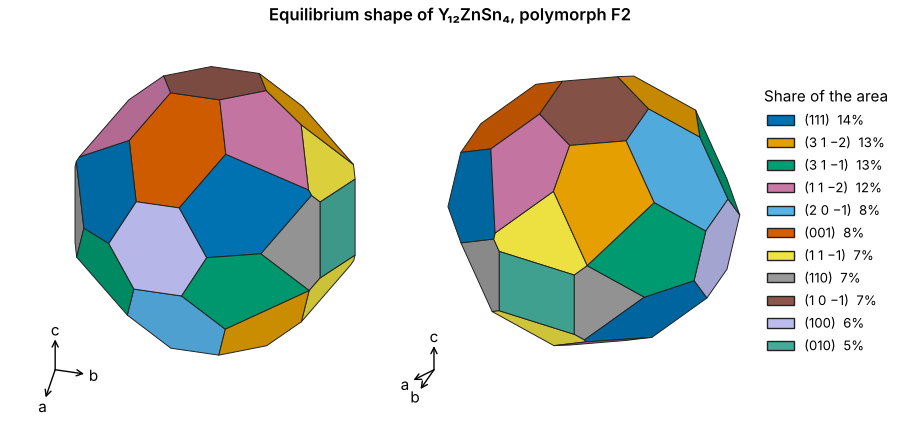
The equilibrium shape by Wulff's construction from PET-MAD's surface energies, seen from two directions. Faces that symmetry makes equal share a colour with their opposites, and the arrows are the cell's edges.

The mean over the area is Σ share × γ = 1.300 J/m², and the faces' spread about it is 2% of that. With the distances in units of γ, the shape has an area of 23.64 and a volume of 10.24, so its shape factor A/V^(2/3) is 5.01, against (36π)^(1/3) = 4.84 for a sphere. The crystal has 29.18 Å³ an atom, so a particle whose volume is that of a cube of side L has a surface energy per atom of 81.14 meV/Å² × 5.01 × 29.18 Å³/L, which is 237 meV for 5 nm, 59 meV for 20 nm and 12 meV for 100 nm.

### Slabs in DFT

The faces (2 0 −1), (111) and (3 1 −2) are calculated in r²SCAN+rVV10, in VASP with a 600 eV cutoff. As it is calculated here, without spin or U, the crystal is a metal, so its levels are smeared by a Gaussian of 0.1 eV, and the energies used are energy(sigma->0). Each run starts from PET-MAD's slab. After each DFT point, the next geometry is the least of PET-MAD's energy with its slope corrected to DFT's forces, within 0.2 Å.

#### The (2 0 −1) face

The slab has 68 atoms in 2 repeats of the crystal, and as cut is 19.0 Å thick between its outermost atoms, with 15.3 Å of vacuum. Its surface cell is 9.229 by 11.365 Å at 66.0°, with an area of 95.86 Å², and its k-mesh is 4×3×1. The cut breaks 21 Y–Y bonds and 14 Sn–Y bonds in each surface cell. For speed the projectors are applied in real space, here and in the crystal's run. Its two sides differ, so a dipole correction is applied, and the energy is the mean of the two. The 24 atoms nearest the middle are held.

The crystal itself is calculated first, in a cell with the same surface vectors and a 4×3×3 mesh, so that errors of the mesh cancel. VASP printed:

```
  FREE ENERGIE OF THE ION-ELECTRON SYSTEM (eV)
  ---------------------------------------------------
  free  energy   TOTEN  =      -711.15254863 eV

  energy  without entropy=     -710.98903937  energy(sigma->0) =     -711.07079400

 POSITION                                       TOTAL-FORCE (eV/Angst)
 -----------------------------------------------------------------------------------
     13.84311      8.78119      4.45087        -0.000000     -0.001966     -0.023238
      9.22874      9.96283      2.25070        -0.000000     -0.019572     -0.004743
      4.61437      0.11551      5.04166        -0.000000     -0.007197     -0.014787
      9.22874      1.22828      4.08797        -0.000000     -0.014771      0.004884
     11.57565      5.34311      9.23795        -0.001858     -0.003386     -0.002574
      6.88183      5.34311      9.23795         0.001858     -0.003386     -0.002574
      9.22874      3.27311      7.24262        -0.000000     -0.008776      0.000157
     13.84311      3.27296      7.15103         0.000000      0.006797     -0.006966
      4.61437      7.38839      0.88383         0.000000      0.002959     -0.006979
      9.22874      7.36516      0.92933        -0.000000      0.003148      0.006602
      4.61437      3.34249      0.94807         0.000000      0.012507      0.005005
      9.22874      3.21448      0.97394         0.000000     -0.002938     -0.012670
     13.84311      7.42901      7.18270         0.000000      0.005911      0.012899
     11.18396      7.93293      4.00823         0.011322      0.010680      0.005236
      9.22874      5.07223      4.09041         0.000000     -0.022592      0.008563
      4.61437      5.53819      4.09253        -0.000000      0.009317      0.007850
      4.61437      0.14505      8.98401         0.000000     -0.009500     -0.014519
      9.22874      0.13988      9.46677        -0.000000      0.011721     -0.003740
      7.27415      0.12912      1.51358        -0.007806     -0.002435      0.010740
     11.96188      2.77604      4.02564        -0.006361      0.003202      0.011989
      7.27352      7.93293      4.00823        -0.011322      0.010680      0.005236
      7.35843      0.12832      6.66899        -0.005893      0.007789      0.002827
      1.95459      0.12912      1.51358         0.007806     -0.002435      0.010740
      6.49559      2.77604      4.02564         0.006361      0.003202      0.011989
      9.22874      7.38248      7.15419         0.000000     -0.007883     -0.020873
     11.09905      0.12832      6.66899         0.005893      0.007789      0.002827
      6.92708      5.34828      6.16072        -0.003194      0.001611      0.002483
     11.52085      8.43435      9.24420        -0.000712      0.001201      0.000145
     11.53302      2.24131      9.28200        -0.007093      0.002263      0.003169
     11.54206      5.36887      1.97664         0.003183      0.000493     -0.002737
      6.91541      5.36887      1.97664        -0.003183      0.000493     -0.002737
      6.92446      2.24131      9.28200         0.007093      0.002263      0.003169
     16.16537      8.43435      9.24420         0.000712      0.001201      0.000145
     11.53040      5.34828      6.16072         0.003194      0.001611      0.002483
 -----------------------------------------------------------------------------------
    total drift:                                0.004909      0.006120      0.004555
```

Its 34 atoms have −711.0708 eV, or −20.91385 eV each, and its largest force is 0.024 eV/Å. Those leftover forces are taken off the slab's, and the work that they do is added back to its energy, so that only the face moves the atoms.

The slab's point 1:

```
       N       E                     dE             d eps       ncg     rms          rms(c)
DAV:   1    -0.140802640638E+04   -0.14080E+04   -0.16653E-03  8205   0.105E-01    0.218E-01
DAV:   2    -0.140803858590E+04   -0.12180E-01   -0.99184E-02  6780   0.631E-01    0.170E+00
DAV:   3    -0.140802499230E+04    0.13594E-01   -0.97175E-02  9315   0.646E-01    0.170E-01
DAV:   4    -0.140802621223E+04   -0.12199E-02   -0.19722E-03  8475   0.113E-01    0.563E-02
DAV:   5    -0.140802622581E+04   -0.13572E-04   -0.17338E-04  7230   0.467E-02
   1 F= -.14080262E+04 E0= -.14078423E+04  d E =-.367924E+00

  FREE ENERGIE OF THE ION-ELECTRON SYSTEM (eV)
  ---------------------------------------------------
  free  energy   TOTEN  =     -1408.02622581 eV

  energy  without entropy=    -1407.65830184  energy(sigma->0) =    -1407.84226382

 dipolmoment           0.000000      0.000000     -0.068261 electrons x Angstroem

 POSITION                                       TOTAL-FORCE (eV/Angst)
 -----------------------------------------------------------------------------------
      4.61437      9.95021     11.28758        -0.001484      0.009038     -0.045107
      9.22874      8.80138     13.46746         0.003669     -0.033138     -0.041416
      9.22874     10.01550     21.61969        -0.000889      0.109313      0.116056
      4.61437      8.67325     22.91350        -0.000282      0.006081      0.105015
      4.61437      0.14983      7.50555         0.000897      0.043617      0.306778
     11.46930      5.31844      7.89594        -0.000147     -0.007397     -0.007547
      6.98818      5.31844      7.89594         0.000320     -0.008038     -0.004495
      9.22874      0.12220      7.75658         0.000840     -0.022145      0.180970
      9.22874      7.36181      9.91086        -0.000266     -0.054673     -0.006634
      4.61437      7.37656      9.90088        -0.001911     -0.110281     -0.037506
      9.22874      3.29699      9.95834        -0.000403     -0.061619     -0.048024
      4.61437      3.27932      9.92509        -0.002077     -0.058615      0.050272
      2.60749      0.15772     10.51843         0.247239      0.088100     -0.020548
      6.62125      0.15772     10.51843        -0.244169      0.085889     -0.021382
      6.56658      7.92160     13.10833         0.061534      0.041678     -0.215095
     11.89090      7.92160     13.10833        -0.063026      0.040664     -0.218005
      7.34238      2.82068     13.17628         0.059308     -0.004324     -0.247412
      1.88636      2.82068     13.17628        -0.059297     -0.004635     -0.250724
      4.61437      1.24675     13.11488        -0.001944     -0.054211      0.002359
      4.61437      5.07625     13.08441         0.001300     -0.028670      0.005761
      9.22874      5.55635     13.08010         0.000964     -0.040965      0.011575
      9.22874      0.13571     14.05825         0.003212     -0.016716     -0.092076
      2.74406      0.14852     15.68558         0.026739     -0.027622      0.107637
      6.48468      0.14852     15.68558        -0.025081     -0.026449      0.105005
      9.22874      3.29316     16.16762        -0.000506      0.052075      0.145259
      4.61437      7.40268     16.17078         0.002087     -0.002360      0.047603
      9.22874      7.44920     16.19929        -0.001621      0.009790      0.016700
      4.61437      3.29331     16.25921        -0.000894     -0.020175      0.013957
      9.22874      0.16524     18.00060         0.001176      0.061134     -0.103777
      6.96128      5.36331     18.25454        -0.008871     -0.004001     -0.007521
     11.49620      5.36331     18.25454         0.009954     -0.006649     -0.007061
      4.61437      0.16008     18.48336        -0.000655      0.011906      0.017594
      4.61437      7.42878     20.25101        -0.001231     -0.181679     -0.122188
      9.22874      7.40555     20.29651         0.003622     -0.071639     -0.160609
      4.61437      3.38288     20.31526        -0.003248     -0.139131     -0.003495
      9.22874      3.25487     20.34112         0.000369     -0.053086     -0.045914
      7.27415      0.16951     20.88076         0.100281     -0.050497      0.084616
      1.95459      0.16951     20.88076        -0.097476     -0.049259      0.081900
     11.17022      8.08580     23.44584        -0.112687      0.018765      0.059823
      7.28726      8.08580     23.44584         0.115051      0.016778      0.058948
      2.63140      2.79890     23.48020         0.081454     -0.029839      0.015152
      6.59734      2.79890     23.48020        -0.081395     -0.028058      0.016595
      9.22874      1.05381     23.60064         0.001829      0.010025     -0.145557
      9.22874      5.20926     23.44818        -0.000425      0.000644     -0.097551
      4.61437      5.52139     23.39712        -0.000188      0.107179     -0.065602
      4.61437      0.22752     24.41801        -0.001892      0.058611      0.007566
      7.27313      0.29712     26.19806         0.108463     -0.088905      0.063155
      1.95561      0.29712     26.19806        -0.110207     -0.086834      0.062759
      4.61437      3.34596     26.25128         0.000180     -0.049458     -0.036949
      9.22874      7.51886     26.26466         0.000319      0.152547     -0.059405
      4.61437      7.67960     25.89994         0.000824      0.205886     -0.012494
      9.22874      3.38235     26.21882         0.000982     -0.141044     -0.153415
     11.49207      8.46770      8.09179         0.056730     -0.232918      0.052191
      6.96541      8.46770      8.09179        -0.057336     -0.232561      0.049363
      2.30714      2.18440      8.10592        -0.082018      0.294358      0.006534
      6.92159      2.18440      8.10592         0.082023      0.294109      0.004098
      6.91760      5.35821     10.98993         0.000130      0.014959     -0.005395
     11.53988      5.35821     10.98993        -0.002081      0.013393     -0.007329
     11.54145      5.36847     15.17730         0.003977      0.026619      0.024585
      6.91603      5.36847     15.17730        -0.004336      0.027072      0.025487
      6.90647      8.45455     18.26079         0.034678      0.033924      0.033504
     11.55100      8.45455     18.26079        -0.041531      0.034945      0.031601
      6.91865      2.26150     18.29859         0.013764     -0.000724      0.010035
      2.31009      2.26150     18.29859        -0.015569      0.000010      0.010280
     11.51902      5.38420     21.34538        -0.005284      0.080259     -0.001583
      6.93845      5.38420     21.34538         0.006366      0.079444     -0.000769
      6.89671      5.48009     25.60765         0.003616      0.000102      0.180602
     11.56077      5.48009     25.60765        -0.003471     -0.000600      0.181246
 -----------------------------------------------------------------------------------
    total drift:                               -0.024278     -0.011900      0.154187
```

For each point the relaxation's driver returned the following. Its force is the largest on a free atom, after the crystal's are taken off.

| Point | Energy (eV) | Work added back (eV) | Largest force (eV/Å) | Surface energy (J/m²) | Expected further fall (J/m²) | Electronic cycles |
| --- | --- | --- | --- | --- | --- | --- |
| 1 | −1407.8423 | 0.0239 | 0.324 | 1.1970 | 0.0210 | 5 |

At the lowest point, γ = (E_slab + W − N e_crystal)/2A = (−1407.8423 + (0.0239) − 68 × (−20.91385))/(2 × 95.86) = 0.07471 eV/Å², or 1.197 J/m². PET-MAD gave 1.268. The largest force on a held atom is 0.22 eV/Å. No step was taken in DFT, so this is its energy at PET-MAD's geometry, and a step is expected to gain 0.0210 J/m².

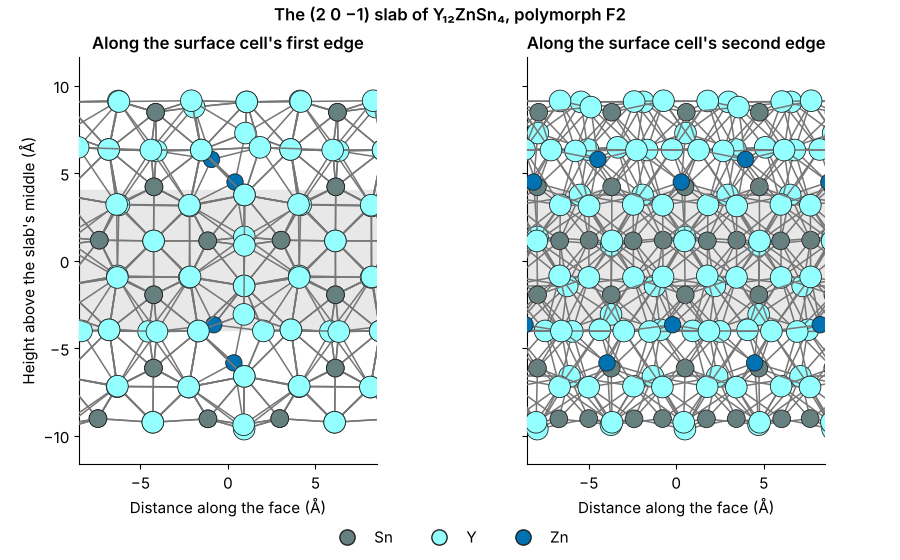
The (2 0 −1) slab as PET-MAD relaxed it, seen edge on from two directions, with vacuum above and below. The grey band spans the atoms that were held where the crystal has them.

To test the thickness, the same cut is relaxed in PET-MAD with more repeats and a deeper skin of free atoms, in the cut's own symmetry. It returned:

| Atoms | Thickness (Å) | Energy (eV) | Crystal's energy per atom (eV) | γ (J/m²) |
| --- | --- | --- | --- | --- |
| 68 | 18.96 | −350.2725 | −5.374193 | 1.2680 |
| 102 | 29.31 | −533.0917 | −5.374193 | 1.2599 |

Once relaxed it has Y outermost on top and Y and Sn below. The atom that moved most is Zn 4, by 0.92 Å. The atoms are numbered in the order of VASP's output. In the table x and y lie in the face and z is the height above the slab's middle, all in Å. The move is from the atom's place in the crystal, and a positive outward move is away from the middle. Neighbours are counted out to the bonds' cutoffs.

| Atom | x | y | z | Move | Outward | Neighbours in the crystal, as cut and relaxed |
| --- | --- | --- | --- | --- | --- | --- |
| Zn 1 | 4.614 | 9.950 | −5.842 | 0.039 | −0.020 | 7, 7, 7 |
| Zn 2 | 9.229 | 8.801 | −3.662 | held |  | 7, 7, 7 |
| Zn 3 | 9.229 | 10.015 | 4.490 | 0.012 | +0.002 | 7, 7, 7 |
| Zn 4 | 4.614 | 8.673 | 5.784 | 0.917 | −0.905 | 7, 7, 8 |
| Y 5 | 4.614 | 0.150 | −9.624 | 0.145 | +0.144 | 13, 8, 8 |
| Y 6 | 11.469 | 5.318 | −9.234 | 0.109 | +0.008 | 12, 7, 7 |
| Y 7 | 6.988 | 5.318 | −9.234 | 0.109 | +0.008 | 12, 7, 7 |
| Y 8 | 9.229 | 0.122 | −9.373 | 0.377 | +0.376 | 13, 9, 9 |
| Y 9 | 9.229 | 7.362 | −7.219 | 0.048 | −0.010 | 14, 13, 13 |
| Y 10 | 4.614 | 7.377 | −7.229 | 0.046 | +0.045 | 15, 14, 14 |
| Y 11 | 9.229 | 3.297 | −7.172 | 0.066 | +0.006 | 14, 13, 13 |
| Y 12 | 4.614 | 3.279 | −7.205 | 0.079 | +0.065 | 15, 14, 14 |
| Y 13 | 2.607 | 0.158 | −6.611 | 0.054 | +0.012 | 13, 13, 13 |
| Y 14 | 6.621 | 0.158 | −6.611 | 0.054 | +0.012 | 13, 13, 13 |
| Y 15 | 6.567 | 7.922 | −4.022 | 0.089 | −0.084 | 14, 14, 14 |
| Y 16 | 11.891 | 7.922 | −4.022 | 0.089 | −0.084 | 14, 14, 14 |
| Y 17 | 7.342 | 2.821 | −3.954 | 0.136 | −0.134 | 13, 13, 13 |
| Y 18 | 1.886 | 2.821 | −3.954 | 0.136 | −0.134 | 13, 13, 13 |
| Y 19 | 4.614 | 1.247 | −4.015 | 0.010 | −0.010 | 10, 10, 10 |
| Y 20 | 4.614 | 5.076 | −4.045 | 0.028 | +0.023 | 13, 13, 13 |
| Y 21 | 9.229 | 5.556 | −4.050 | 0.029 | +0.029 | 13, 13, 13 |
| Y 22 | 9.229 | 0.136 | −3.072 | held |  | 10, 10, 10 |
| Y 23 | 2.744 | 0.149 | −1.444 | held |  | 14, 14, 14 |
| Y 24 | 6.485 | 0.149 | −1.444 | held |  | 14, 14, 14 |
| Y 25 | 9.229 | 3.293 | −0.962 | held |  | 15, 15, 15 |
| Y 26 | 4.614 | 7.403 | −0.959 | held |  | 15, 15, 15 |
| Y 27 | 9.229 | 7.449 | −0.931 | held |  | 15, 15, 15 |
| Y 28 | 4.614 | 3.293 | −0.871 | held |  | 15, 15, 15 |
| Y 29 | 9.229 | 0.165 | 0.871 | held |  | 13, 13, 13 |
| Y 30 | 6.961 | 5.363 | 1.125 | held |  | 12, 12, 12 |
| Y 31 | 11.496 | 5.363 | 1.125 | held |  | 12, 12, 12 |
| Y 32 | 4.614 | 0.160 | 1.353 | held |  | 13, 13, 13 |
| Y 33 | 4.614 | 7.429 | 3.121 | held |  | 14, 14, 15 |
| Y 34 | 9.229 | 7.406 | 3.167 | held |  | 15, 15, 15 |
| Y 35 | 4.614 | 3.383 | 3.185 | held |  | 14, 14, 14 |
| Y 36 | 9.229 | 3.255 | 3.211 | held |  | 15, 15, 15 |
| Y 37 | 7.274 | 0.170 | 3.751 | held |  | 13, 13, 14 |
| Y 38 | 1.955 | 0.170 | 3.751 | held |  | 13, 13, 14 |
| Y 39 | 11.170 | 8.086 | 6.316 | 0.133 | +0.070 | 14, 14, 15 |
| Y 40 | 7.287 | 8.086 | 6.316 | 0.133 | +0.070 | 14, 14, 15 |
| Y 41 | 2.631 | 2.799 | 6.350 | 0.135 | +0.087 | 13, 13, 13 |
| Y 42 | 6.597 | 2.799 | 6.350 | 0.135 | +0.087 | 13, 13, 13 |
| Y 43 | 9.229 | 1.054 | 6.471 | 0.259 | +0.145 | 10, 10, 12 |
| Y 44 | 9.229 | 5.209 | 6.318 | 0.097 | −0.009 | 13, 13, 13 |
| Y 45 | 4.614 | 5.521 | 6.267 | 0.085 | −0.063 | 13, 13, 13 |
| Y 46 | 4.614 | 0.228 | 7.288 | 0.072 | +0.009 | 10, 9, 9 |
| Y 47 | 7.273 | 0.297 | 9.068 | 0.224 | +0.162 | 14, 10, 9 |
| Y 48 | 1.956 | 0.297 | 9.068 | 0.224 | +0.162 | 14, 10, 9 |
| Y 49 | 4.614 | 3.346 | 9.121 | 0.269 | −0.267 | 15, 9, 8 |
| Y 50 | 9.229 | 7.519 | 9.135 | 0.274 | −0.257 | 15, 9, 9 |
| Y 51 | 4.614 | 7.680 | 8.770 | 0.683 | −0.650 | 15, 9, 8 |
| Y 52 | 9.229 | 3.382 | 9.089 | 0.397 | −0.391 | 15, 9, 9 |
| Sn 53 | 11.492 | 8.468 | −9.038 | 0.187 | −0.182 | 9, 6, 6 |
| Sn 54 | 6.965 | 8.468 | −9.038 | 0.187 | −0.182 | 9, 6, 6 |
| Sn 55 | 2.307 | 2.184 | −9.024 | 0.168 | −0.158 | 9, 6, 6 |
| Sn 56 | 6.922 | 2.184 | −9.024 | 0.168 | −0.158 | 9, 6, 6 |
| Sn 57 | 6.918 | 5.358 | −6.140 | 0.033 | +0.003 | 9, 9, 9 |
| Sn 58 | 11.540 | 5.358 | −6.140 | 0.033 | +0.003 | 9, 9, 9 |
| Sn 59 | 11.541 | 5.368 | −1.953 | held |  | 9, 9, 9 |
| Sn 60 | 6.916 | 5.368 | −1.953 | held |  | 9, 9, 9 |
| Sn 61 | 6.906 | 8.455 | 1.131 | held |  | 9, 9, 9 |
| Sn 62 | 11.551 | 8.455 | 1.131 | held |  | 9, 9, 9 |
| Sn 63 | 6.919 | 2.261 | 1.169 | held |  | 9, 9, 9 |
| Sn 64 | 2.310 | 2.261 | 1.169 | held |  | 9, 9, 9 |
| Sn 65 | 11.519 | 5.384 | 4.215 | 0.034 | +0.002 | 9, 9, 9 |
| Sn 66 | 6.938 | 5.384 | 4.215 | 0.034 | +0.002 | 9, 9, 9 |
| Sn 67 | 6.897 | 5.480 | 8.478 | 0.125 | +0.080 | 9, 8, 8 |
| Sn 68 | 11.561 | 5.480 | 8.478 | 0.125 | +0.080 | 9, 8, 8 |

These are the cut slab's bonds that have an atom within 2 Å of the outermost ones, with the same pairs of atoms after relaxing.

| Bond | Count | Mean and range as cut (Å) | Relaxed (Å) |
| --- | --- | --- | --- |
| Sn–Y | 42 | 3.214 (3.09 to 3.38) | 3.180 (3.10 to 3.44) |
| Y–Y | 54 | 3.745 (3.19 to 4.25) | 3.673 (3.20 to 4.35) |
| Y–Zn | 5 | 3.166 (2.84 to 3.38) | 3.644 (2.86 to 4.32) |

The surface stress f is the face's pull on the crystal along it. VASP printed these stresses for the slab's lowest point and then for the crystal, where a negative one is tension. x and y are those of the coordinates above, in which the surface cell's edges are (9.229, 0.000) and (4.614, 10.387) Å.

```
  Direction    XX          YY          ZZ          XY          YZ          ZX
  in kB      -3.92193    -5.51545    -0.33411     0.00153     0.09410    -0.00105

  Direction    XX          YY          ZZ          XY          YZ          ZX
  in kB      -0.96745    -0.14759    -0.30445     0.00000    -0.10205     0.00000
```

With the slab's cell of 3284.0 Å³, and the 1984.3 Å³ that its atoms fill in the crystal, f = −0.01 (σ_slab V_slab − σ_crystal V_crystal)/2A in N/m. So f_xx = −0.01 × (−3.922 × 3284.0 − (−0.967) × 1984.3)/(2 × 95.86) = 0.57 N/m, and likewise f_yy = 0.93 and f_xy = 0.00. Its principal values are 0.57 and 0.93 N/m. A positive value means that the face would shrink, and each is the mean of the slab's two sides.

By Tersoff and Hamann's rule, an STM's current follows the density of the states between the Fermi level and the bias, at the tip. The tip is set to follow the density that those states have on average 2.5 Å above the outermost atom, or 8 times their largest near 5 Å if that is more. From VASP's partial densities the program returned:

| States | Window on the slab's zero (eV) | Levels in it | Density followed (e/Å³) | Lowest and highest tip (Å) | Corrugation (Å) |
| --- | --- | --- | --- | --- | --- |
| filled | 0.66 to 1.16 | 116 | 1.58e−03 | 0.97 and 3.25 | 2.28 |
| empty | 1.16 to 1.66 | 108 | 4.13e−03 | 0.16 and 3.14 | at least 2.98 |

The tip is kept between −2.0 and 5 Å. An image that rests on few levels depends on the k-mesh.

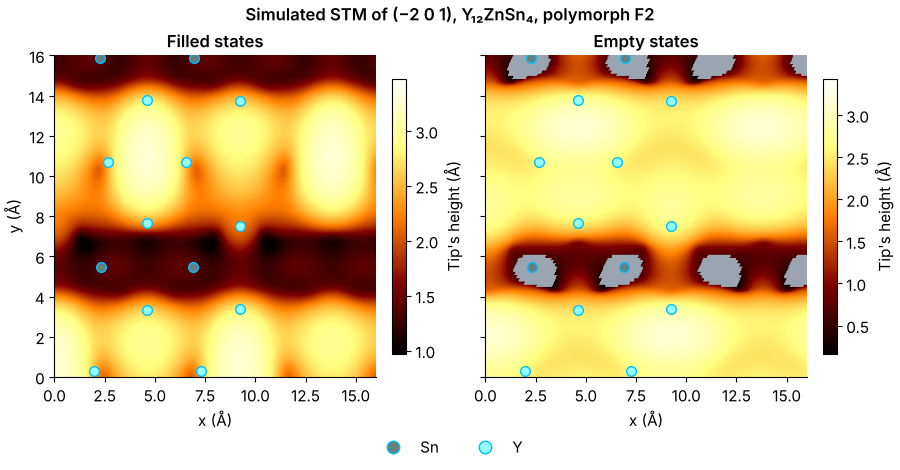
The (2 0 −1) slab's upper side, which is (−2 0 1), in a simulated constant-current STM, from its filled and empty states within 0.5 eV of the Fermi level. Heights are from the outermost atom, and the atoms within 1.2 Å of that are marked up to x = 10 Å. In the grey areas the tip came within 1.5 Å of an atom, or within 0.15 Å of its lowest allowed height, before it reached that current, and gaps of under about 1 Å between such areas are grey too.

#### The (111) face

The slab has 68 atoms in 2 repeats of the crystal, and as cut is 10.4 Å thick between its outermost atoms, with 15.3 Å of vacuum. Its surface cell is 11.333 by 17.306 Å at 109.1°, with an area of 185.36 Å², and its k-mesh is 3×2×1. The cut breaks 18 Sn–Y bonds, 40 Y–Y bonds and 3 Y–Zn bonds in each surface cell. For speed the projectors are applied in real space, here and in the crystal's run. Its two sides differ, so a dipole correction is applied, and the energy is the mean of the two. The 29 atoms nearest the middle are held.

The crystal itself is calculated first, in a cell with the same surface vectors and a 3×2×6 mesh, so that errors of the mesh cancel. VASP printed:

```
  FREE ENERGIE OF THE ION-ELECTRON SYSTEM (eV)
  ---------------------------------------------------
  free  energy   TOTEN  =      -711.15227494 eV

  energy  without entropy=     -710.99263983  energy(sigma->0) =     -711.07245739

 POSITION                                       TOTAL-FORCE (eV/Angst)
 -----------------------------------------------------------------------------------
      1.37464      9.30539      4.09360        -0.023274     -0.009875     -0.004326
      1.24609      4.60524      1.76516        -0.001950      0.010265     -0.013857
      3.79617      5.14448      2.89945        -0.014865     -0.001678     -0.008395
     -0.84914     17.23808      0.83818         0.001099      0.010853     -0.012431
      6.66404     11.39834      1.35140        -0.001222      0.001624     -0.006822
      4.81753     14.59801      3.98161        -0.003106      0.004888     -0.004139
      2.03580     16.93702      3.22976        -0.002524      0.004104     -0.006765
      3.83101     13.65246      0.52982        -0.004021     -0.003291      0.001181
     -1.88579      9.06257      2.10003        -0.003890     -0.002434      0.000231
     -3.72313     12.34740      4.77006         0.004982     -0.000247      0.003799
     -5.59205     18.16102      4.34163         0.002265     -0.006961      0.010058
     -3.68979     14.99467      1.57304        -0.011279     -0.000775     -0.006976
      3.86735     11.02587      3.75060         0.011469     -0.000187      0.008279
      2.05159      7.82754      1.78183        -0.000548      0.005969      0.016248
     -0.84005     14.80024      3.81020         0.009784      0.017302     -0.014179
      1.04158     11.24959      1.49464         0.007983     -0.002221      0.008307
      7.39696      6.37067      3.93568        -0.013198     -0.000189     -0.009036
      9.71674      3.27066      1.37950        -0.006154     -0.010075      0.007936
     -0.50917      5.89837      3.54570         0.014904      0.000301     -0.005604
     -2.01618     18.16490      3.60378         0.014818     -0.004841      0.003555
     -0.11390     11.57994      4.86639         0.010738     -0.013587      0.000172
      4.16520      7.58634      4.91920         0.008439     -0.006467      0.002242
      1.65683      2.14509      0.46041         0.007488      0.013151      0.004959
      0.20957     14.30809      0.43338         0.008803      0.005583      0.012124
      5.72008      7.79066      1.03102        -0.016598     -0.002464     -0.008655
      6.39984      3.71412      1.73614         0.002984      0.002986      0.010013
      1.98853     13.65493      3.22082         0.002403     -0.001413     -0.000983
      6.69758      9.40057      3.71076        -0.000428     -0.002506     -0.000113
      2.95838     19.86141      4.29287         0.003985     -0.008134     -0.001120
     -3.71206     15.57676      4.83785        -0.004067      0.000196      0.003334
     -1.82820     12.31236      2.15444        -0.001031     -0.005064     -0.000991
      4.83488     16.60978      1.61995        -0.002539      0.003171      0.008172
      8.56416      6.16612      1.05196        -0.001780     -0.000164      0.001812
      3.87189     10.39140      0.53812         0.000330      0.002179      0.001970
 -----------------------------------------------------------------------------------
    total drift:                               -0.001018      0.004311      0.004214
```

Its 34 atoms have −711.0725 eV, or −20.91390 eV each, and its largest force is 0.026 eV/Å. Those leftover forces are taken off the slab's, and the work that they do is added back to its energy, so that only the face moves the atoms.

The slab's point 1:

```
       N       E                     dE             d eps       ncg     rms          rms(c)
DAV:   1    -0.139583382590E+04   -0.13958E+04   -0.25624E+01  6480   0.177E+01    0.155E+01
DAV:   2    -0.139886771029E+04   -0.30339E+01   -0.28282E+01  7320   0.146E+01    0.271E+01
DAV:   3    -0.139399485371E+04    0.48729E+01   -0.12207E+01  7080   0.834E+00    0.988E+00
DAV:   4    -0.139433467897E+04   -0.33983E+00   -0.85597E-01  7275   0.307E+00    0.107E+01
DAV:   5    -0.139444177351E+04   -0.10709E+00   -0.21714E-01  7665   0.222E+00    0.128E+01
DAV:   6    -0.139420877749E+04    0.23300E+00   -0.15990E+00  7095   0.514E+00    0.378E+00
DAV:   7    -0.139424685016E+04   -0.38073E-01   -0.39585E-01  7215   0.247E+00    0.281E+00
DAV:   8    -0.139424603889E+04    0.81127E-03   -0.66041E-02  7470   0.134E+00    0.201E+00
DAV:   9    -0.139424747281E+04   -0.14339E-02   -0.58659E-02  6915   0.156E+00    0.121E+00
DAV:  10    -0.139425072010E+04   -0.32473E-02   -0.19116E-02  7395   0.574E-01    0.787E-01
DAV:  11    -0.139425316282E+04   -0.24427E-02   -0.43571E-03  7500   0.392E-01    0.673E-01
DAV:  12    -0.139426104381E+04   -0.78810E-02   -0.73639E-03  6600   0.232E-01    0.251E-01
DAV:  13    -0.139426183320E+04   -0.78939E-03   -0.16492E-03  6255   0.189E-01    0.180E-01
DAV:  14    -0.139426380482E+04   -0.19716E-02   -0.82328E-04  4125   0.802E-02    0.155E-01
DAV:  15    -0.139427092874E+04   -0.71239E-02   -0.61278E-03  6045   0.147E-01    0.691E-02
DAV:  16    -0.139427112540E+04   -0.19666E-03   -0.10159E-03  4500   0.122E-01    0.645E-02
DAV:  17    -0.139427264136E+04   -0.15160E-02   -0.68372E-04  4050   0.669E-02    0.752E-02
DAV:  18    -0.139427589149E+04   -0.32501E-02   -0.22681E-03  4950   0.835E-02    0.440E-02
DAV:  19    -0.139427654401E+04   -0.65252E-03   -0.67287E-04  4080   0.871E-02    0.522E-02
DAV:  20    -0.139427748137E+04   -0.93736E-03   -0.62960E-04  4020   0.482E-02    0.367E-02
DAV:  21    -0.139427788198E+04   -0.40061E-03   -0.22602E-04  3690   0.641E-02    0.253E-02
DAV:  22    -0.139427816731E+04   -0.28533E-03   -0.37592E-04  4155   0.353E-02    0.197E-02
DAV:  23    -0.139427831814E+04   -0.15083E-03   -0.71411E-05  3405   0.492E-02    0.147E-02
DAV:  24    -0.139427841198E+04   -0.93843E-04   -0.69121E-05  3600   0.281E-02    0.104E-02
DAV:  25    -0.139427853674E+04   -0.12476E-03   -0.46289E-05  3135   0.354E-02    0.935E-03
DAV:  26    -0.139427864405E+04   -0.10731E-03   -0.59682E-05  3390   0.247E-02    0.651E-03
DAV:  27    -0.139427873339E+04   -0.89342E-04   -0.10176E-05  2775   0.323E-02    0.425E-03
DAV:  28    -0.139427879808E+04   -0.64685E-04   -0.18751E-05  2910   0.212E-02    0.394E-03
DAV:  29    -0.139427885584E+04   -0.57765E-04   -0.15636E-05  2790   0.286E-02    0.240E-03
DAV:  30    -0.139427888661E+04   -0.30763E-04   -0.23300E-05  3030   0.216E-02    0.255E-03
DAV:  31    -0.139427890426E+04   -0.17657E-04   -0.71977E-06  2595   0.240E-02
   1 F= -.13942789E+04 E0= -.13940932E+04  d E =-.371456E+00

  FREE ENERGIE OF THE ION-ELECTRON SYSTEM (eV)
  ---------------------------------------------------
  free  energy   TOTEN  =     -1394.27890426 eV

  energy  without entropy=    -1393.90744803  energy(sigma->0) =    -1394.09317615

 dipolmoment           0.000000      0.000000      0.027559 electrons x Angstroem

 POSITION                                       TOTAL-FORCE (eV/Angst)
 -----------------------------------------------------------------------------------
      1.50579      8.85942      8.43849        -0.156039     -0.023854     -0.098981
     -2.51164     11.11670     11.54691         0.083885     -0.221277      0.073825
     -2.38309     15.81684     13.87535        -0.048277     -0.031455      0.235168
      9.09976      2.90847     17.45739         0.016410     -0.051465     -0.053031
      7.69715      0.53019      7.91236        -0.067042      0.082144     -0.019270
     -0.35892      5.74395      8.15951         0.044918      0.197607     -0.028598
      3.83106      1.80173      8.09486         0.007766      0.170232      0.073088
      3.79463     11.01282      8.33365         0.092329      0.136517      0.128767
     -0.81242     14.73424      8.18615        -0.024508      0.006990     -0.022980
      7.34337      6.29582      8.34469         0.041264      0.016931      0.127149
      4.80176     14.64322      8.39930        -0.169206      0.112361      0.108995
      0.00865      1.83568      8.92147         0.061602      0.048914     -0.002484
     -3.73025     12.24273      9.26000         0.053308      0.016788      0.104772
      0.12262     11.45779      9.27686        -0.170255      0.123592      0.065564
      4.20030      7.41132      9.25310        -0.097745      0.061866      0.040533
      2.24379      4.44682     10.22569        -0.006461     -0.202012     -0.233487
     -2.16518      8.67057     10.03137         0.068538     -0.024755      0.069375
      5.82578      3.77709     10.43602        -0.095797     -0.009746      0.096765
      1.01996      7.37422     10.68657         0.005479     -0.004765      0.079097
      1.96235     14.30211     10.81277        -0.098721     -0.133714      0.170255
      8.56142      1.55337     11.13315        -0.061905      0.055688      0.036173
      5.95901      9.78211     11.16125         0.024635     -0.161760      0.096209
      2.93895      1.40461     11.27639        -0.060664      0.017467      0.015916
      9.54018      5.14970     11.35480         0.007784      0.083526     -0.039669
      2.64211     10.22557     11.51789        -0.041207     -0.057420      0.247317
     -1.70614     14.33899     11.56358         0.010541     -0.258199     -0.260248
      5.68907     15.57402     11.88178         0.162628     -0.036199     -0.031800
      0.03844     11.65593     12.68120         0.033363     -0.098189     -0.240739
      3.93318      7.09205     13.01152        -0.021840      0.059457     -0.027621
     -4.26690     12.40983     13.32745         0.075636      0.514181      0.193456
     -0.11881      8.31993     13.38553        -0.138017      0.196890      0.158129
      5.76472      1.18090     13.53235        -0.066001     -0.087191      0.115368
      1.05732      4.95527     13.59195        -0.172606      0.017305     -0.036596
      3.63923     12.88212     13.71744         0.006440      0.058719     -0.146213
      6.71490      4.75304     13.76336         0.119312      0.003876      0.174878
      7.63792      8.31605     14.12339         0.036618     -0.013546     -0.244008
      9.50683      2.50242     14.55181         0.317558     -0.192755      0.072005
      1.78348      1.73496     14.64815        -0.083077      0.216439     -0.230230
      0.40747     14.09779     14.70095        -0.072259      0.100544      0.545785
     -1.81737     11.00571     15.47945         0.129467     -0.128649     -0.146328
      5.34112     15.15446     15.49305         0.133340     -0.071592     -0.222628
      1.95767     10.40522     15.47759        -0.109949     -0.095066     -0.158200
     -2.86902     14.22566     16.22846        -0.095693      0.036770     -0.123022
      3.90367      4.48469     16.02853        -0.003731     -0.067384     -0.059790
      4.85282      8.02150     16.52202         0.150078     -0.211878     -0.087415
      2.20011     16.26726     16.61382         0.091091      0.065343     -0.119506
     -0.88113      8.01875     16.62353        -0.124753     -0.169083      0.180775
      5.74885     11.61692     16.53663         0.141645      0.035393     -0.020861
      4.22090      0.82995     16.73787         0.141936     -0.141127     -0.172822
      0.11762      4.70448     16.94374         0.043498     -0.061402     -0.161967
      7.62887      5.74009     17.06260         0.069730     -0.109221      0.084762
      0.27897      1.30879     17.57519        -0.065959     -0.006794      0.059029
      2.00713     13.62979      7.69061         0.070084     -0.158329     -0.225909
      6.53475      9.34847      8.12573         0.006517      0.117687     -0.198804
      8.63503      3.51000      8.65449         0.008115     -0.068994     -0.204704
     -3.67734     15.61975      9.14150        -0.134900     -0.165736     -0.134291
      5.75065      0.49429     10.33552         0.050310      0.048912      0.010678
      4.80643     12.67757     10.83371         0.164116      0.106045     -0.202305
      6.73225      6.76481     11.40170         0.000378     -0.053688     -0.226507
      0.06918      2.46739     11.93619         0.119432      0.077313      0.183877
      3.88590      3.80995     13.00258        -0.042898     -0.024969     -0.048744
      2.93985     15.91202     13.49251        -0.273118      0.209791      0.212028
      4.85575     10.01644     14.07462        -0.111942     -0.239447     -0.091233
     -1.81469      5.73179     14.61960         0.084515      0.150617     -0.163083
      2.00517      7.07041     15.78475         0.104626      0.183605      0.146526
      6.58622      2.80064     16.25672         0.010186      0.020032      0.264686
      2.97178     13.21748     16.71024        -0.024364     -0.059036      0.167669
      7.62764      9.04854     17.24223        -0.150142      0.091155      0.145456
 -----------------------------------------------------------------------------------
    total drift:                                0.007139     -0.000769     -0.018602
```

The slab's point 2, which is its lowest:

```
       N       E                     dE             d eps       ncg     rms          rms(c)
DAV:   1    -0.137146542768E+04   -0.13715E+04   -0.32095E+03  5850   0.169E+02    0.131E+01
DAV:   2    -0.139296668514E+04   -0.21501E+02   -0.21047E+02  7080   0.496E+01    0.530E+00
DAV:   3    -0.139432071407E+04   -0.13540E+01   -0.12481E+01  7650   0.190E+01    0.456E+00
DAV:   4    -0.139451808154E+04   -0.19737E+00   -0.22044E+00  7680   0.687E+00    0.453E+00
DAV:   5    -0.139454303909E+04   -0.24958E-01   -0.66039E-01  7680   0.392E+00    0.385E+00
DAV:   6    -0.139457091590E+04   -0.27877E-01   -0.40225E-01  7440   0.237E+00    0.188E+00
DAV:   7    -0.139460556395E+04   -0.34648E-01   -0.22396E-01  7335   0.181E+00    0.142E+00
DAV:   8    -0.139460886187E+04   -0.32979E-02   -0.73434E-02  7530   0.984E-01    0.918E-01
DAV:   9    -0.139461202725E+04   -0.31654E-02   -0.30154E-02  7620   0.718E-01    0.532E-01
DAV:  10    -0.139461584520E+04   -0.38179E-02   -0.13925E-02  7545   0.395E-01    0.325E-01
DAV:  11    -0.139461861886E+04   -0.27737E-02   -0.85442E-03  7080   0.351E-01    0.174E-01
DAV:  12    -0.139461959426E+04   -0.97540E-03   -0.39921E-03  6705   0.193E-01    0.122E-01
DAV:  13    -0.139462018688E+04   -0.59263E-03   -0.20321E-03  5040   0.171E-01    0.782E-02
DAV:  14    -0.139462059318E+04   -0.40630E-03   -0.12321E-03  4950   0.106E-01    0.366E-02
DAV:  15    -0.139462079095E+04   -0.19777E-03   -0.63200E-04  4215   0.103E-01    0.234E-02
DAV:  16    -0.139462100899E+04   -0.21803E-03   -0.38686E-04  3915   0.672E-02    0.147E-02
DAV:  17    -0.139462114960E+04   -0.14061E-03   -0.20271E-04  3540   0.695E-02    0.872E-03
DAV:  18    -0.139462126899E+04   -0.11939E-03   -0.12429E-04  3450   0.457E-02    0.566E-03
DAV:  19    -0.139462136832E+04   -0.99330E-04   -0.75398E-05  3270   0.506E-02    0.389E-03
DAV:  20    -0.139462142255E+04   -0.54227E-04   -0.56962E-05  3360   0.371E-02    0.345E-03
DAV:  21    -0.139462149076E+04   -0.68217E-04   -0.58406E-05  3300   0.391E-02    0.247E-03
DAV:  22    -0.139462152324E+04   -0.32473E-04   -0.22197E-05  3045   0.324E-02    0.190E-03
DAV:  23    -0.139462155467E+04   -0.31436E-04   -0.22645E-05  3000   0.314E-02    0.150E-03
DAV:  24    -0.139462157999E+04   -0.25317E-04   -0.27797E-05  3045   0.274E-02    0.166E-03
DAV:  25    -0.139462158925E+04   -0.92611E-05   -0.92037E-06  2835   0.301E-02
   1 F= -.13946216E+04 E0= -.13944476E+04  d E =-.347956E+00

  FREE ENERGIE OF THE ION-ELECTRON SYSTEM (eV)
  ---------------------------------------------------
  free  energy   TOTEN  =     -1394.62158925 eV

  energy  without entropy=    -1394.27363302  energy(sigma->0) =    -1394.44761113

 dipolmoment           0.000000      0.000000      0.008423 electrons x Angstroem

 POSITION                                       TOTAL-FORCE (eV/Angst)
 -----------------------------------------------------------------------------------
      1.30579      8.89287      8.47118        -0.005777      0.009489      0.018949
     -2.51164     11.11670     11.54691         0.087560     -0.184042      0.097910
     -2.38309     15.81684     13.87535        -0.061702     -0.071223      0.200321
      9.17625      2.75477     17.45507         0.005917     -0.050204      0.025057
      7.60891      0.62391      7.88443        -0.020946     -0.015296     -0.036757
     -0.36693      5.92761      8.15546         0.015662     -0.051895     -0.014414
      3.84846      1.93070      8.10857        -0.016335     -0.050487     -0.001984
      3.74532     11.08009      8.37915        -0.014937      0.013538     -0.023737
     -0.86104     14.80423      8.17111         0.039821      0.023752     -0.016957
      7.32127      6.35270      8.38590         0.007330      0.013169     -0.004069
      4.65912     14.74527      8.49775         0.018212     -0.036806      0.019743
      0.02890      1.90024      8.90325        -0.008727      0.025360      0.043476
     -3.73638     12.29636      9.29531         0.003055      0.004637     -0.008417
      0.03964     11.57102      9.29617         0.030176     -0.034975      0.006803
      4.14242      7.48938      9.25035        -0.025671      0.015946     -0.017123
      2.24188      4.42213     10.15130         0.002864      0.031635      0.029315
     -2.12639      8.67952     10.06765        -0.041201      0.021192     -0.001339
      5.80961      3.79333     10.46611         0.006299     -0.008622      0.009182
      1.04797      7.35225     10.72718         0.007137      0.042508     -0.013586
      1.96235     14.30211     10.81277        -0.242305     -0.083740      0.078065
      8.56142      1.55337     11.13315        -0.000840      0.041613     -0.163210
      5.95901      9.78211     11.16125         0.075917     -0.173327     -0.075595
      2.93895      1.40461     11.27639        -0.167899     -0.034305     -0.105152
      9.54018      5.14970     11.35480         0.007474      0.066379     -0.139163
      2.64211     10.22557     11.51789        -0.155499     -0.074119      0.222399
     -1.70614     14.33899     11.56358         0.006394     -0.191484     -0.307557
      5.68907     15.57402     11.88178         0.187462     -0.017743     -0.089256
      0.03844     11.65593     12.68120         0.046911     -0.049858     -0.279541
      3.93318      7.09205     13.01152        -0.027796      0.046104     -0.046868
     -4.26690     12.40983     13.32745         0.097104      0.392437      0.093706
     -0.11881      8.31993     13.38553        -0.201649      0.073465      0.338464
      5.76472      1.18090     13.53235         0.003607     -0.029778      0.125454
      1.05732      4.95527     13.59195        -0.018591      0.080973     -0.069660
      3.63923     12.88212     13.71744        -0.046559      0.026937     -0.006479
      6.71490      4.75304     13.76336         0.081676      0.043062      0.432703
      7.63792      8.31605     14.12339         0.125427     -0.087369     -0.224603
      9.50683      2.50242     14.55181         0.314096     -0.192173     -0.052390
      1.78348      1.73496     14.64815        -0.098489      0.306230     -0.211537
      0.40747     14.09779     14.70095        -0.008365      0.022827      0.572523
     -1.77188     10.90580     15.42496        -0.013750      0.024175      0.017716
      5.42859     15.09662     15.36850        -0.046607      0.015052      0.047577
      1.95241     10.31258     15.41326         0.030658      0.035138     -0.005799
     -2.86803     14.12969     16.15762         0.018906     -0.029504     -0.008299
      3.92191      4.37363     16.02683        -0.034330     -0.010630     -0.018823
      4.98161      7.86032     16.41307        -0.035245      0.043253     -0.000868
      2.30175     16.21442     16.57381         0.011782     -0.032744      0.000216
     -0.90308      7.91870     16.70276        -0.048033     -0.034554      0.019858
      5.81084     11.59690     16.51838        -0.005206     -0.056609      0.022937
      4.30217      0.65803     16.62739         0.021088      0.002467     -0.015554
      0.16715      4.58725     16.85732        -0.003818     -0.009590     -0.008039
      7.74203      5.59186     17.12940         0.021392      0.035585     -0.017427
      0.31055      1.13228     17.59515         0.006595     -0.015321      0.037599
      1.94931     13.64174      7.59127         0.030681      0.031020      0.045258
      6.50482      9.43480      8.07735         0.010513     -0.054487      0.047190
      8.63484      3.54877      8.59967        -0.012419      0.021806      0.000765
     -3.74663     15.61075      9.10176        -0.007178      0.030824     -0.023611
      5.74380      0.52090     10.34123         0.014672     -0.010846      0.030816
      4.80643     12.67757     10.83371         0.124309      0.172614     -0.150150
      6.73225      6.76481     11.40170        -0.022123      0.021365     -0.163433
      0.06918      2.46739     11.93619         0.108743      0.090963      0.144690
      3.88590      3.80995     13.00258        -0.074178     -0.039502     -0.131871
      2.93985     15.91202     13.49251        -0.225729      0.193398      0.094490
      4.85575     10.01644     14.07462        -0.055226     -0.307551     -0.090204
     -1.81469      5.73179     14.61960         0.125775      0.072914     -0.193677
      2.04838      7.05342     15.87809         0.018142     -0.027022     -0.010915
      6.61412      2.74129     16.33735         0.023235     -0.011849     -0.013026
      2.99014     13.13447     16.73628         0.009981      0.032356     -0.048075
      7.62890      9.04267     17.30748         0.000561     -0.046526     -0.014018
 -----------------------------------------------------------------------------------
    total drift:                               -0.005576      0.009269     -0.000806
```

For each point the relaxation's driver returned the following. Its force is the largest on a free atom, after the crystal's are taken off.

| Point | Energy (eV) | Work added back (eV) | Largest force (eV/Å) | Surface energy (J/m²) | Expected further fall (J/m²) | Electronic cycles |
| --- | --- | --- | --- | --- | --- | --- |
| 1 | −1394.0932 | 0.0077 | 0.321 | 1.2127 | 0.0152 | 31 |
| 2 | −1394.4476 | 0.0033 | 0.071 | 1.1972 | 0.0007 | 25 |

At the lowest point, γ = (E_slab + W − N e_crystal)/2A = (−1394.4476 + (0.0033) − 68 × (−20.91390))/(2 × 185.36) = 0.07472 eV/Å², or 1.197 J/m². PET-MAD gave 1.278. The largest force on a held atom is 0.57 eV/Å. The relaxation ends here, since a further step is expected to gain under 0.004 J/m².

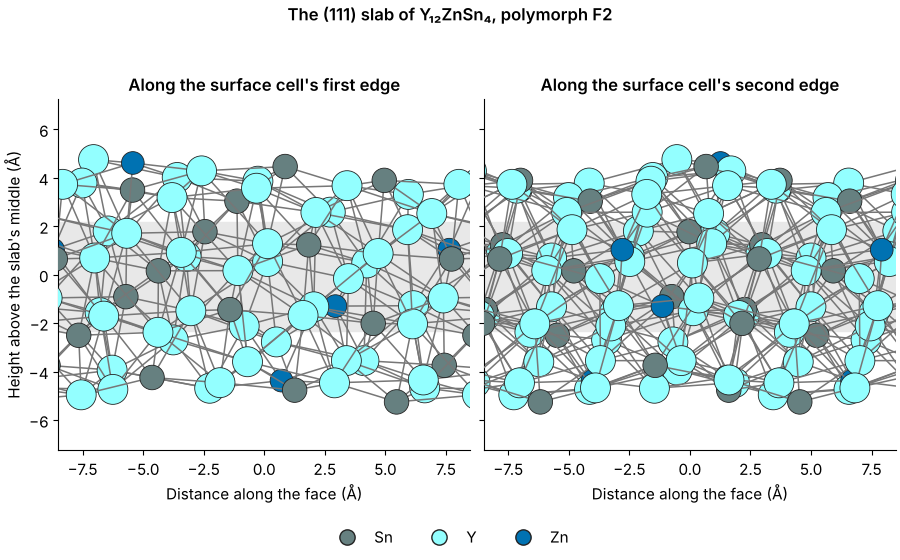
The (111) slab at its lowest point in DFT, seen edge on from two directions, with vacuum above and below. The grey band spans the atoms that were held where the crystal has them.

To test the thickness, the same cut is relaxed in PET-MAD with more repeats and a deeper skin of free atoms, in the cut's own symmetry. It returned:

| Atoms | Thickness (Å) | Energy (eV) | Crystal's energy per atom (eV) | γ (J/m²) |
| --- | --- | --- | --- | --- |
| 68 | 10.38 | −335.9048 | −5.374759 | 1.2783 |
| 102 | 15.74 | −518.7294 | −5.374759 | 1.2748 |

Once relaxed it has Y, Zn and Sn outermost on top and Sn and Y below. The atom that moved most is Zn 4, by 2.21 Å. The atoms are numbered in the order of VASP's output. In the table x and y lie in the face and z is the height above the slab's middle, all in Å. The move is from the atom's place in the crystal, and a positive outward move is away from the middle. Neighbours are counted out to the bonds' cutoffs.

| Atom | x | y | z | Move | Outward | Neighbours in the crystal, as cut and relaxed |
| --- | --- | --- | --- | --- | --- | --- |
| Zn 1 | 1.306 | 8.893 | −4.371 | 0.421 | +0.052 | 7, 5, 6 |
| Zn 2 | −2.512 | 11.117 | −1.295 | held |  | 7, 7, 7 |
| Zn 3 | −2.383 | 15.817 | 1.033 | held |  | 7, 7, 7 |
| Zn 4 | 9.176 | 2.755 | 4.613 | 2.210 | +0.556 | 7, 6, 5 |
| Y 5 | 7.609 | 0.624 | −4.957 | 0.244 | −0.225 | 15, 9, 9 |
| Y 6 | −0.367 | 5.928 | −4.686 | 0.232 | −0.181 | 13, 7, 8 |
| Y 7 | 3.848 | 1.931 | −4.733 | 0.254 | −0.076 | 13, 8, 8 |
| Y 8 | 3.745 | 11.080 | −4.463 | 0.240 | −0.199 | 15, 10, 10 |
| Y 9 | −0.861 | 14.804 | −4.671 | 0.072 | +0.068 | 13, 9, 9 |
| Y 10 | 7.321 | 6.353 | −4.456 | 0.081 | −0.021 | 13, 8, 8 |
| Y 11 | 4.659 | 14.745 | −4.344 | 0.233 | −0.087 | 12, 9, 9 |
| Y 12 | 0.029 | 1.900 | −3.939 | 0.167 | −0.132 | 14, 11, 11 |
| Y 13 | −3.736 | 12.296 | −3.547 | 0.110 | −0.096 | 15, 12, 12 |
| Y 14 | 0.040 | 11.571 | −3.546 | 0.154 | −0.001 | 14, 11, 11 |
| Y 15 | 4.142 | 7.489 | −3.592 | 0.140 | +0.098 | 14, 11, 11 |
| Y 16 | 2.242 | 4.422 | −2.691 | 0.155 | +0.064 | 13, 12, 12 |
| Y 17 | −2.126 | 8.680 | −2.774 | 0.178 | +0.175 | 13, 12, 11 |
| Y 18 | 5.810 | 3.793 | −2.376 | 0.175 | −0.155 | 15, 13, 13 |
| Y 19 | 1.048 | 7.352 | −2.115 | 0.115 | −0.107 | 10, 10, 10 |
| Y 20 | 1.962 | 14.302 | −2.029 | held |  | 15, 15, 15 |
| Y 21 | 8.561 | 1.553 | −1.709 | held |  | 12, 12, 12 |
| Y 22 | 5.959 | 9.782 | −1.681 | held |  | 13, 13, 13 |
| Y 23 | 2.939 | 1.405 | −1.566 | held |  | 13, 13, 13 |
| Y 24 | 9.540 | 5.150 | −1.487 | held |  | 15, 15, 15 |
| Y 25 | 2.642 | 10.226 | −1.324 | held |  | 14, 14, 14 |
| Y 26 | −1.706 | 14.339 | −1.278 | held |  | 14, 14, 14 |
| Y 27 | 5.689 | 15.574 | −0.960 | held |  | 14, 14, 14 |
| Y 28 | 0.038 | 11.656 | −0.161 | held |  | 10, 10, 10 |
| Y 29 | 3.933 | 7.092 | 0.170 | held |  | 15, 15, 15 |
| Y 30 | −4.267 | 12.410 | 0.486 | held |  | 13, 13, 13 |
| Y 31 | −0.119 | 8.320 | 0.544 | held |  | 13, 13, 13 |
| Y 32 | 5.765 | 1.181 | 0.690 | held |  | 15, 15, 15 |
| Y 33 | 1.057 | 4.955 | 0.750 | held |  | 13, 13, 13 |
| Y 34 | 3.639 | 12.882 | 0.876 | held |  | 13, 13, 13 |
| Y 35 | 6.715 | 4.753 | 0.921 | held |  | 12, 12, 12 |
| Y 36 | 7.638 | 8.316 | 1.282 | held |  | 14, 14, 13 |
| Y 37 | 9.507 | 2.502 | 1.710 | held |  | 15, 14, 15 |
| Y 38 | 1.783 | 1.735 | 1.806 | held |  | 14, 14, 13 |
| Y 39 | 0.407 | 14.098 | 1.859 | held |  | 14, 13, 13 |
| Y 40 | −1.772 | 10.906 | 2.583 | 0.199 | −0.143 | 13, 10, 10 |
| Y 41 | 5.429 | 15.097 | 2.527 | 0.242 | −0.226 | 13, 11, 11 |
| Y 42 | 1.952 | 10.313 | 2.571 | 0.252 | −0.251 | 15, 12, 12 |
| Y 43 | −2.868 | 14.130 | 3.316 | 0.332 | +0.185 | 10, 7, 7 |
| Y 44 | 3.922 | 4.374 | 3.185 | 0.173 | −0.139 | 15, 12, 11 |
| Y 45 | 4.982 | 7.860 | 3.571 | 0.281 | −0.073 | 12, 9, 9 |
| Y 46 | 2.302 | 16.214 | 3.732 | 0.141 | +0.060 | 13, 9, 10 |
| Y 47 | −0.903 | 7.919 | 3.861 | 0.112 | +0.074 | 13, 9, 9 |
| Y 48 | 5.811 | 11.597 | 3.676 | 0.202 | −0.189 | 15, 10, 10 |
| Y 49 | 4.302 | 0.658 | 3.785 | 0.439 | −0.243 | 14, 9, 9 |
| Y 50 | 0.167 | 4.587 | 4.015 | 0.113 | −0.059 | 14, 10, 10 |
| Y 51 | 7.742 | 5.592 | 4.288 | 0.232 | −0.105 | 14, 9, 10 |
| Y 52 | 0.311 | 1.132 | 4.753 | 1.815 | −0.439 | 10, 5, 7 |
| Sn 53 | 1.949 | 13.642 | −5.251 | 0.072 | +0.059 | 9, 6, 6 |
| Sn 54 | 6.505 | 9.435 | −4.765 | 0.206 | +0.063 | 9, 6, 6 |
| Sn 55 | 8.635 | 3.549 | −4.242 | 0.132 | +0.122 | 9, 7, 7 |
| Sn 56 | −3.747 | 15.611 | −3.740 | 0.172 | +0.165 | 9, 8, 8 |
| Sn 57 | 5.744 | 0.521 | −2.501 | 0.042 | −0.021 | 9, 9, 9 |
| Sn 58 | 4.806 | 12.678 | −2.008 | held |  | 9, 9, 9 |
| Sn 59 | 6.732 | 6.765 | −1.440 | held |  | 9, 9, 9 |
| Sn 60 | 0.069 | 2.467 | −0.906 | held |  | 9, 9, 9 |
| Sn 61 | 3.886 | 3.810 | 0.161 | held |  | 9, 9, 9 |
| Sn 62 | 2.940 | 15.912 | 0.651 | held |  | 9, 9, 9 |
| Sn 63 | 4.856 | 10.016 | 1.233 | held |  | 9, 9, 9 |
| Sn 64 | −1.815 | 5.732 | 1.778 | held |  | 9, 9, 9 |
| Sn 65 | 2.048 | 7.053 | 3.036 | 0.209 | +0.206 | 9, 8, 8 |
| Sn 66 | 6.614 | 2.741 | 3.495 | 0.198 | +0.151 | 9, 7, 7 |
| Sn 67 | 2.990 | 13.134 | 3.894 | 0.144 | −0.018 | 9, 6, 6 |
| Sn 68 | 7.629 | 9.043 | 4.466 | 0.068 | +0.019 | 9, 6, 6 |

These are the cut slab's bonds that have an atom within 2 Å of the outermost ones, with the same pairs of atoms after relaxing.

| Bond | Count | Mean and range as cut (Å) | Relaxed (Å) |
| --- | --- | --- | --- |
| Sn–Y | 70 | 3.228 (3.08 to 3.39) | 3.234 (3.03 to 3.54) |
| Y–Y | 103 | 3.722 (3.14 to 4.25) | 3.724 (3.26 to 5.10) |
| Y–Zn | 15 | 3.091 (2.81 to 3.38) | 3.351 (2.74 to 4.94) |

No surface stress is taken from this slab, since a held atom is under more than 0.5 eV/Å or has lost a neighbour.

By Tersoff and Hamann's rule, an STM's current follows the density of the states between the Fermi level and the bias, at the tip. The tip is set to follow the density that those states have on average 2.5 Å above the outermost atom, or 8 times their largest near 5 Å if that is more. From VASP's partial densities the program returned:

| States | Window on the slab's zero (eV) | Levels in it | Density followed (e/Å³) | Lowest and highest tip (Å) | Corrugation (Å) |
| --- | --- | --- | --- | --- | --- |
| filled | −0.76 to −0.26 | 65 | 3.58e−04 | 1.17 and 3.43 | 2.26 |
| empty | −0.26 to 0.24 | 83 | 8.03e−04 | 0.52 and 3.48 | 2.96 |

The tip is kept between −2.0 and 5 Å. An image that rests on few levels depends on the k-mesh.

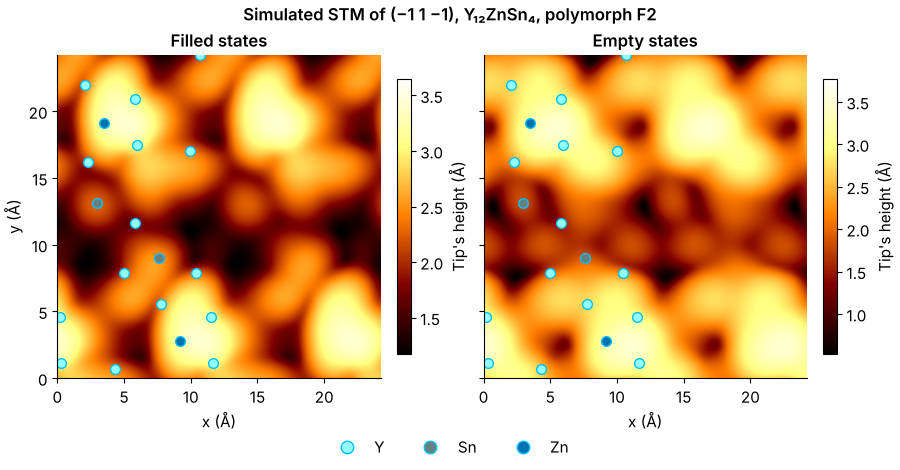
The (111) slab's upper side, which is (−1 1 −1), in a simulated constant-current STM, from its filled and empty states within 0.5 eV of the Fermi level. Heights are from the outermost atom, and the atoms within 1.2 Å of that are marked in the left half.

#### The (3 1 −2) face

The slab has 68 atoms in 2 repeats of the crystal, and as cut is 9.9 Å thick between its outermost atoms, with 15.3 Å of vacuum. Its surface cell is 11.365 by 17.285 Å at 108.9°, with an area of 185.85 Å², and its k-mesh is 3×2×1. The cut breaks 39 Y–Y bonds, 18 Sn–Y bonds and 4 Y–Zn bonds in each surface cell. For speed the projectors are applied in real space, here and in the crystal's run. Its two sides differ, so a dipole correction is applied, and the energy is the mean of the two. The 30 atoms nearest the middle are held.

The crystal itself is calculated first, in a cell with the same surface vectors and a 3×2×6 mesh, so that errors of the mesh cancel. VASP printed:

```
  FREE ENERGIE OF THE ION-ELECTRON SYSTEM (eV)
  ---------------------------------------------------
  free  energy   TOTEN  =      -711.15008438 eV

  energy  without entropy=     -710.98618530  energy(sigma->0) =     -711.06813484

 POSITION                                       TOTAL-FORCE (eV/Angst)
 -----------------------------------------------------------------------------------
     -4.13471     13.29761      3.44331         0.002429      0.018240     -0.020603
     -7.08801     17.58349      4.10562         0.011779      0.004967      0.002192
      7.53148      9.11815      0.78914         0.003890      0.011363     -0.011166
      4.64113     12.63667      2.43413         0.016262      0.003465      0.007175
      3.67471      3.21467      1.38262         0.004610      0.001173     -0.001175
      1.83353      6.42306      4.00594         0.003212      0.003609      0.000817
      2.77241      9.99710      4.35083         0.004403      0.003533     -0.001230
      4.64597      6.79053      1.61068        -0.002728      0.002694     -0.005209
     -2.86186     15.99328      1.03978        -0.003338      0.001885     -0.004648
     -4.71407     19.23637      3.75026        -0.001254     -0.003976      0.003982
      0.83557     17.22427      2.12929        -0.010924     -0.004258     -0.002459
     -0.92088     20.51273      4.85149        -0.000877      0.007066     -0.009258
      0.84787      5.46419      0.56713        -0.005475     -0.009088      0.007271
     -2.27990     11.96310      1.78039        -0.013645      0.001157      0.007914
      1.12824     11.42693      1.44815         0.024226      0.004294      0.011751
     -1.17102     14.54374      3.99933        -0.010125     -0.009135      0.004066
      7.50449      6.61341      3.83356         0.004421      0.010975     -0.010320
      9.38265      3.04485      1.53934        -0.009179      0.000756     -0.007367
      2.69232     19.75806      4.93150         0.006572     -0.012567      0.005422
      2.11702     14.12331      3.56916        -0.001996     -0.012370      0.006224
     -4.43913     15.72572      4.85687        -0.004764     -0.014318     -0.004739
      6.40569     10.02542      3.63302        -0.004021     -0.007595     -0.001189
      4.85205     15.99455      1.85429        -0.000268     -0.000649      0.015167
      4.33633     10.25599      0.40706        -0.005521     -0.006228      0.011246
     -0.98304      8.76147      3.22629         0.006141      0.014061     -0.012888
      8.63386      6.14265      0.45830        -0.007617     -0.001329      0.003935
      1.81044      8.40130      1.64852         0.000644     -0.002372     -0.000120
      0.87196      2.20033      0.56133        -0.003987     -0.002226      0.000620
      6.52667      4.13155      2.18921         0.002997     -0.009212     -0.003010
     -0.08206     14.30833      1.07371         0.000605      0.004084      0.000260
     -1.95051     17.56424      3.73588         0.002874      0.000130     -0.002972
      4.65088      7.40026      4.86185        -0.004697      0.004195      0.007953
     -1.01372      5.48627      3.24806        -0.003661     -0.002796      0.000155
     -0.05850     11.65808      4.31140        -0.000988      0.000471      0.002204
 -----------------------------------------------------------------------------------
    total drift:                               -0.012297     -0.002641      0.003166
```

Its 34 atoms have −711.0681 eV, or −20.91377 eV each, and its largest force is 0.028 eV/Å. Those leftover forces are taken off the slab's, and the work that they do is added back to its energy, so that only the face moves the atoms.

The slab's point 1:

```
       N       E                     dE             d eps       ncg     rms          rms(c)
DAV:   1    -0.139811685619E+04   -0.13981E+04   -0.30641E+01  6450   0.211E+01    0.253E+01
DAV:   2    -0.140764039627E+04   -0.95235E+01   -0.58822E+01  7395   0.172E+01    0.447E+01
DAV:   3    -0.139329996509E+04    0.14340E+02   -0.29270E+01  7185   0.104E+01    0.103E+01
DAV:   4    -0.139404687884E+04   -0.74691E+00   -0.16999E+00  7095   0.448E+00    0.114E+01
DAV:   5    -0.139425074928E+04   -0.20387E+00   -0.43017E-01  7650   0.284E+00    0.141E+01
DAV:   6    -0.139389706372E+04    0.35369E+00   -0.10698E+00  7200   0.453E+00    0.690E+00
DAV:   7    -0.139390756998E+04   -0.10506E-01   -0.72846E-01  6975   0.252E+00    0.443E+00
DAV:   8    -0.139392293226E+04   -0.15362E-01   -0.10962E-01  7620   0.144E+00    0.339E+00
DAV:   9    -0.139392544001E+04   -0.25078E-02   -0.93635E-02  7260   0.146E+00    0.238E+00
DAV:  10    -0.139392914337E+04   -0.37034E-02   -0.34978E-02  7275   0.709E-01    0.164E+00
DAV:  11    -0.139392847174E+04    0.67164E-03   -0.81295E-03  7515   0.506E-01    0.132E+00
DAV:  12    -0.139393421263E+04   -0.57409E-02   -0.72973E-03  6900   0.251E-01    0.654E-01
DAV:  13    -0.139393598873E+04   -0.17761E-02   -0.32495E-03  6900   0.208E-01    0.412E-01
DAV:  14    -0.139393859282E+04   -0.26041E-02   -0.14162E-03  4800   0.117E-01    0.326E-01
DAV:  15    -0.139394391496E+04   -0.53221E-02   -0.38260E-03  6165   0.145E-01    0.142E-01
DAV:  16    -0.139394569412E+04   -0.17792E-02   -0.15003E-03  5220   0.126E-01    0.721E-02
DAV:  17    -0.139394779758E+04   -0.21035E-02   -0.95537E-04  4470   0.757E-02    0.868E-02
DAV:  18    -0.139395054336E+04   -0.27458E-02   -0.15027E-03  4590   0.877E-02    0.570E-02
DAV:  19    -0.139395190241E+04   -0.13590E-02   -0.10124E-03  4170   0.804E-02    0.758E-02
DAV:  20    -0.139395341035E+04   -0.15079E-02   -0.12244E-03  4500   0.704E-02    0.554E-02
DAV:  21    -0.139395368759E+04   -0.27724E-03   -0.22999E-04  3915   0.734E-02    0.392E-02
DAV:  22    -0.139395411284E+04   -0.42525E-03   -0.37342E-04  3900   0.424E-02    0.261E-02
DAV:  23    -0.139395438843E+04   -0.27559E-03   -0.20820E-04  3735   0.485E-02    0.162E-02
DAV:  24    -0.139395451777E+04   -0.12934E-03   -0.35339E-05  3135   0.427E-02    0.935E-03
DAV:  25    -0.139395466699E+04   -0.14921E-03   -0.20994E-04  3645   0.354E-02    0.213E-02
DAV:  26    -0.139395479328E+04   -0.12629E-03   -0.24642E-05  3165   0.364E-02    0.147E-02
DAV:  27    -0.139395486612E+04   -0.72845E-04   -0.15562E-05  2955   0.294E-02    0.897E-03
DAV:  28    -0.139395492933E+04   -0.63206E-04   -0.17938E-05  2880   0.288E-02    0.534E-03
DAV:  29    -0.139395502049E+04   -0.91161E-04   -0.40171E-05  3240   0.245E-02    0.435E-03
DAV:  30    -0.139395504217E+04   -0.21680E-04   -0.74537E-06  2685   0.275E-02    0.368E-03
DAV:  31    -0.139395505747E+04   -0.15305E-04   -0.62286E-06  2550   0.209E-02
   1 F= -.13939551E+04 E0= -.13937679E+04  d E =-.374402E+00

  FREE ENERGIE OF THE ION-ELECTRON SYSTEM (eV)
  ---------------------------------------------------
  free  energy   TOTEN  =     -1393.95505747 eV

  energy  without entropy=    -1393.58065571  energy(sigma->0) =    -1393.76785659

 dipolmoment           0.000000      0.000000     -0.169587 electrons x Angstroem

 POSITION                                       TOTAL-FORCE (eV/Angst)
 -----------------------------------------------------------------------------------
     -4.27693     12.91168      8.12746         0.082147     -0.113112     -0.011535
      9.83419      0.69406      8.25182        -0.123795     -0.052269     -0.116826
      9.08573      3.47486     13.20558        -0.039310      0.070820     -0.116750
      6.13242      7.76073     13.86789         0.045216     -0.122888      0.104281
     -0.94204      8.72242      7.91583        -0.030526      0.121801     -0.040529
      2.33724     13.90101      8.10190         0.078603      0.137588     -0.001052
      6.40843      9.88873      8.07001         0.079693      0.288693      0.054428
      0.75369      2.85022      8.33231         0.081501      0.109742      0.128839
      7.55194      6.52931      8.24579        -0.029814      0.056144      0.028371
     -1.32893     14.44464      8.30463        -0.080527     -0.043709      0.114173
      1.80763      6.44282      8.40476        -0.078365      0.199857      0.062858
      2.65407      9.93248      8.94678         0.166136      0.125404     -0.033642
      4.68431      4.07350      9.43151        -0.030361      0.043946      0.107952
     -4.41007     15.68677      9.18697        -0.065776      0.079365      0.226377
      8.50901      3.24806      9.33842        -0.085642      0.176286      0.071379
      6.12207      0.44187      9.87560         0.009508     -0.040058      0.092403
      4.90371     12.59014     10.18848        -0.040587     -0.064418     -0.229931
     -2.83917     11.94395     10.41097        -0.008152      0.081994      0.069144
      3.78462     15.64735     10.55141        -0.282165     -0.107082      0.352976
     -1.00689      6.17052     10.80205        -0.098681     -0.228164      0.188249
     -0.07216      9.74387     11.14489        -0.110899      0.100011      0.031166
      2.98321      1.60418     11.21042        -0.075463     -0.238269      0.033007
      5.63578      9.57405     11.30161        -0.031494     -0.007080      0.070535
      0.89911     13.31972     11.37295         0.090099      0.281000     -0.164312
     -0.42492      2.14035     11.54265         0.144357     -0.127958      0.337825
      6.70703      6.17180     11.61656         0.015487     -0.157491     -0.086153
      2.69055      7.40152     11.89156         0.048497     -0.116108     -0.003074
      6.49610      2.81392     12.19640         0.234319     -0.245125     -0.367335
     -4.72991     15.29067     12.98856        -0.038581      0.052476     -0.017335
      3.97199      4.30056     13.33142         0.352003      0.489048      0.287900
      8.26066      0.20267     13.39529         0.005297      0.092235      0.195373
     -2.85909      9.41362     13.51252        -0.000689     -0.084886      0.159461
      3.75763     13.14261     13.59583         0.008836     -0.004909     -0.115477
      0.68396      4.72098     13.76159        -0.176470     -0.008136     -0.093568
     -1.91333     12.95226     13.76821         0.124618     -0.049620      0.077881
      4.62738      0.17435     14.11310         0.037098     -0.072852     -0.216329
      0.93410     10.68998     14.61376         0.143445     -0.264547      0.048232
      8.78131      5.90297     14.61914        -0.187850      0.040413      0.396598
      4.54729      9.93530     14.69377        -0.292276      0.416117     -0.218736
      2.33897      7.00686     15.47205         0.181786     -0.115114     -0.253960
      6.56811      2.84033     15.53257         0.116097      0.047166     -0.185947
     10.32061      2.25502     15.54112        -0.046573     -0.099159     -0.161312
      5.48358      6.21328     16.17569        -0.081950      0.050746     -0.028776
      6.71606     12.70202     16.01820        -0.095894     -0.079402     -0.036632
     -3.78750     16.22053     16.52813         0.212007     -0.203648     -0.117120
     -0.72598      8.11022     16.61143         0.032128      0.022462     -0.085639
      1.84437     16.14375     16.70031        -0.082719     -0.159147      0.095620
      2.74101      3.46438     16.54086         0.033423     -0.018103     -0.074823
      7.05959      9.10556     16.76542         0.076706     -0.103405     -0.153414
      2.93291     12.82801     16.86861        -0.008272     -0.034454     -0.035939
     -1.00828     13.95359     17.06443         0.026290     -0.048302     -0.071029
      3.21643      9.25566     17.60171        -0.168263     -0.135722      0.075020
     -0.99952      5.46126      7.70984        -0.002304     -0.208895     -0.216047
      3.52534      1.23609      8.14938        -0.005765      0.202243     -0.247712
      0.05181     11.69565      8.68624        -0.082398     -0.063428     -0.245052
      4.66260      7.39799      9.18723        -0.143309     -0.261768     -0.101330
     -2.90298      8.68929     10.32003         0.064973      0.023616      0.009416
      1.77292      4.48558     10.83598         0.096668      0.117074     -0.125797
     -1.93642     14.93050     11.41079         0.081430     -0.074212     -0.398395
      2.77981     10.66075     11.95148         0.016556     -0.041399      0.250958
      6.60487     12.01547     13.01033        -0.007753     -0.024905     -0.120655
     -0.09553      7.74148     13.49815        -0.155425      0.129168      0.205253
      1.79647      1.83533     14.07367        -0.126174     -0.224308      0.067418
      0.90402     13.92946     14.62411         0.126934      0.205552     -0.134480
      4.73897     15.24002     15.79420         0.127009      0.208726      0.094150
     -1.90148     11.00454     16.25803         0.047716      0.010470      0.252125
     -0.05819      5.04205     16.74591         0.024398     -0.024234      0.107608
      4.61028      0.87911     17.21843        -0.096759      0.088124      0.229668
 -----------------------------------------------------------------------------------
    total drift:                                0.006080      0.006586     -0.010525
```

The slab's point 2, which is its lowest:

```
       N       E                     dE             d eps       ncg     rms          rms(c)
DAV:   1    -0.137695116686E+04   -0.13770E+04   -0.25700E+03  5880   0.147E+02    0.123E+01
DAV:   2    -0.139298178181E+04   -0.16031E+02   -0.15499E+02  6900   0.411E+01    0.512E+00
DAV:   3    -0.139405248079E+04   -0.10707E+01   -0.98422E+00  7680   0.178E+01    0.424E+00
DAV:   4    -0.139419756014E+04   -0.14508E+00   -0.15148E+00  7680   0.606E+00    0.383E+00
DAV:   5    -0.139423740886E+04   -0.39849E-01   -0.57799E-01  7680   0.356E+00    0.361E+00
DAV:   6    -0.139423938689E+04   -0.19780E-02   -0.33102E-01  7560   0.231E+00    0.153E+00
DAV:   7    -0.139426985999E+04   -0.30473E-01   -0.14932E-01  7515   0.142E+00    0.116E+00
DAV:   8    -0.139427398057E+04   -0.41206E-02   -0.52233E-02  7635   0.873E-01    0.805E-01
DAV:   9    -0.139427694501E+04   -0.29644E-02   -0.26329E-02  7680   0.698E-01    0.370E-01
DAV:  10    -0.139427981425E+04   -0.28692E-02   -0.11015E-02  7215   0.356E-01    0.233E-01
DAV:  11    -0.139428086931E+04   -0.10551E-02   -0.45850E-03  6285   0.249E-01    0.170E-01
DAV:  12    -0.139428197400E+04   -0.11047E-02   -0.34352E-03  6450   0.185E-01    0.738E-02
DAV:  13    -0.139428224100E+04   -0.26700E-03   -0.15224E-03  4950   0.149E-01    0.531E-02
DAV:  14    -0.139428247052E+04   -0.22952E-03   -0.78091E-04  4320   0.940E-02    0.416E-02
DAV:  15    -0.139428275397E+04   -0.28345E-03   -0.52045E-04  4365   0.857E-02    0.178E-02
DAV:  16    -0.139428284552E+04   -0.91551E-04   -0.23669E-04  3705   0.681E-02    0.163E-02
DAV:  17    -0.139428299160E+04   -0.14608E-03   -0.15136E-04  3555   0.502E-02    0.105E-02
DAV:  18    -0.139428312132E+04   -0.12971E-03   -0.10067E-04  3450   0.512E-02    0.578E-03
DAV:  19    -0.139428319450E+04   -0.73178E-04   -0.48825E-05  3180   0.393E-02    0.500E-03
DAV:  20    -0.139428332115E+04   -0.12666E-03   -0.81531E-05  3540   0.388E-02    0.404E-03
DAV:  21    -0.139428337093E+04   -0.49783E-04   -0.27835E-05  3060   0.347E-02    0.275E-03
DAV:  22    -0.139428341526E+04   -0.44327E-04   -0.14019E-05  2910   0.308E-02    0.177E-03
DAV:  23    -0.139428346974E+04   -0.54481E-04   -0.34854E-05  3165   0.288E-02    0.190E-03
DAV:  24    -0.139428350422E+04   -0.34479E-04   -0.35741E-05  3105   0.297E-02    0.150E-03
DAV:  25    -0.139428352459E+04   -0.20367E-04   -0.19105E-05  2910   0.254E-02
   1 F= -.13942835E+04 E0= -.13941081E+04  d E =-.350914E+00

  FREE ENERGIE OF THE ION-ELECTRON SYSTEM (eV)
  ---------------------------------------------------
  free  energy   TOTEN  =     -1394.28352459 eV

  energy  without entropy=    -1393.93261089  energy(sigma->0) =    -1394.10806774

 dipolmoment           0.000000      0.000000     -0.187009 electrons x Angstroem

 POSITION                                       TOTAL-FORCE (eV/Angst)
 -----------------------------------------------------------------------------------
     -4.16050     12.98594      8.14273         0.003113      0.026566     -0.014501
      9.65861      0.66733      8.21410         0.001555      0.004568      0.026845
      9.08573      3.47486     13.20558        -0.059310      0.071085     -0.147639
      6.13242      7.76073     13.86789        -0.008244     -0.153006      0.139996
     -1.02420      8.82024      7.88003         0.001943      0.014761     -0.042084
      2.32113     14.04132      8.08326         0.002170     -0.078004     -0.005343
      6.45754     10.03861      8.08916        -0.027151     -0.054589      0.032172
      0.72036      2.91383      8.36954        -0.007218      0.042573     -0.004097
      7.52524      6.61148      8.24973         0.027888      0.030350     -0.010922
     -1.36934     14.50351      8.32314        -0.001325     -0.001248      0.000885
      1.69128      6.57403      8.48406         0.000773     -0.064320      0.027754
      2.71539     10.04311      8.92245        -0.037113      0.037239      0.050124
      4.65760      4.13660      9.46652        -0.007683     -0.004704     -0.004783
     -4.43232     15.77200      9.24176        -0.018585     -0.026396     -0.019137
      8.47322      3.34754      9.36157         0.035781      0.016669      0.028186
      6.11501      0.45976      9.89789        -0.052886      0.039245     -0.009068
      4.91806     12.60432     10.10884        -0.006226      0.029512      0.000553
     -2.82659     11.97552     10.44995         0.010624      0.010231     -0.008168
      3.78462     15.64735     10.55141        -0.293703     -0.019461      0.398841
     -1.00689      6.17052     10.80205        -0.221303     -0.197888      0.064438
     -0.07216      9.74387     11.14489         0.027532      0.096779     -0.209164
      2.98321      1.60418     11.21042        -0.042737     -0.199333     -0.087469
      5.63578      9.57405     11.30161        -0.107695     -0.009747     -0.072350
      0.89911     13.31972     11.37295         0.110959      0.255248     -0.278526
     -0.42492      2.14035     11.54265         0.084826     -0.146058      0.302433
      6.70703      6.17180     11.61656         0.004725     -0.115361     -0.127662
      2.69055      7.40152     11.89156         0.077584     -0.094230     -0.152254
      6.49610      2.81392     12.19640         0.171498     -0.194549     -0.369147
     -4.72991     15.29067     12.98856        -0.072077      0.061568     -0.067816
      3.97199      4.30056     13.33142         0.384346      0.398648      0.151217
      8.26066      0.20267     13.39529        -0.060690      0.001172      0.244914
     -2.85909      9.41362     13.51252         0.063476     -0.028392      0.162971
      3.75763     13.14261     13.59583         0.122938      0.026725     -0.104146
      0.68396      4.72098     13.76159        -0.227743     -0.028648     -0.005042
     -1.91333     12.95226     13.76821         0.054736     -0.026077      0.323225
      4.62738      0.17435     14.11310         0.189660     -0.052921     -0.184629
      0.93410     10.68998     14.61376         0.112472     -0.308770     -0.016641
      8.78131      5.90297     14.61914        -0.127838     -0.004466      0.415646
      4.54729      9.93530     14.69377        -0.368575      0.449796     -0.129996
      2.44628      6.96515     15.32000         0.002731     -0.004803      0.061550
      6.62779      2.80744     15.48418        -0.002868      0.035140      0.012071
     10.33475      2.16883     15.47561         0.020051      0.016157      0.007841
      5.47807      6.13574     16.14518        -0.011121     -0.016870      0.008833
      6.68884     12.59516     16.01972         0.006421     -0.009805     -0.010188
     -3.65292     16.08524     16.41360        -0.020747      0.051634     -0.028484
     -0.64829      8.05075     16.56983         0.047120     -0.029688      0.007576
      1.84091     16.07850     16.74393        -0.054024     -0.023928     -0.007887
      2.76994      3.45683     16.51444         0.009295     -0.056997      0.032776
      7.10257      8.96502     16.66966         0.001679      0.017578      0.013871
      2.94311     12.75364     16.84045         0.022244     -0.023998     -0.001491
     -0.93794     13.88136     17.07642         0.022055     -0.013367      0.034698
      3.15237      9.05566     17.59398         0.005156     -0.027428     -0.022117
     -1.05046      5.46571      7.61855         0.035144      0.025040      0.041092
      3.50891      1.35416      8.09138         0.006981     -0.056984      0.058709
      0.03549     11.73308      8.61388        -0.020749      0.028010      0.005503
      4.61300      7.39401      9.14356         0.000140      0.027547     -0.024751
     -2.89702      8.72227     10.33401        -0.004125     -0.007022      0.026509
      1.77292      4.48558     10.83598         0.043536      0.234844     -0.100848
     -1.93642     14.93050     11.41079         0.087086      0.020492     -0.300576
      2.77981     10.66075     11.95148         0.040456      0.015776      0.215746
      6.60487     12.01547     13.01033        -0.031279     -0.022450     -0.182098
     -0.09553      7.74148     13.49815        -0.132536      0.121830      0.069663
      1.79647      1.83533     14.07367        -0.029731     -0.281216      0.029816
      0.90402     13.92946     14.62411         0.213164      0.163017     -0.201168
      4.78221     15.24050     15.85696         0.026752     -0.025832      0.013806
     -1.87669     10.95656     16.33531         0.004096      0.010979     -0.008462
     -0.05011      4.96949     16.75620        -0.006764      0.069420     -0.022513
      4.63043      0.89950     17.30023        -0.020660     -0.041641     -0.029086
 -----------------------------------------------------------------------------------
    total drift:                                0.002740     -0.011945      0.007175
```

For each point the relaxation's driver returned the following. Its force is the largest on a free atom, after the crystal's are taken off.

| Point | Energy (eV) | Work added back (eV) | Largest force (eV/Å) | Surface energy (J/m²) | Expected further fall (J/m²) | Electronic cycles |
| --- | --- | --- | --- | --- | --- | --- |
| 1 | −1393.7679 | −0.0029 | 0.342 | 1.2227 | 0.0148 | 31 |
| 2 | −1394.1081 | −0.0115 | 0.084 | 1.2077 | 0.0006 | 25 |

At the lowest point, γ = (E_slab + W − N e_crystal)/2A = (−1394.1081 + (−0.0115) − 68 × (−20.91377))/(2 × 185.85) = 0.07538 eV/Å², or 1.208 J/m². PET-MAD gave 1.288. The largest force on a held atom is 0.60 eV/Å. The relaxation ends here, since a further step is expected to gain under 0.004 J/m².

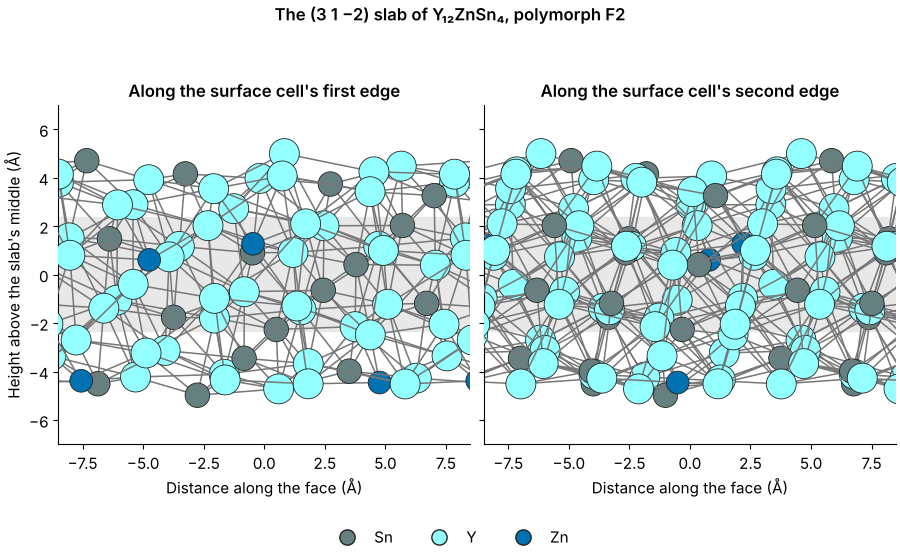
The (3 1 −2) slab at its lowest point in DFT, seen edge on from two directions, with vacuum above and below. The grey band spans the atoms that were held where the crystal has them.

To test the thickness, the same cut is relaxed in PET-MAD with more repeats and a deeper skin of free atoms, in the cut's own symmetry. It returned:

| Atoms | Thickness (Å) | Energy (eV) | Crystal's energy per atom (eV) | γ (J/m²) |
| --- | --- | --- | --- | --- |
| 68 | 9.88 | −335.6329 | −5.375037 | 1.2875 |
| 102 | 15.22 | −518.8744 | −5.375037 | 1.2664 |

Once relaxed it has Y and Sn outermost on top and Sn, Y and Zn below. The atom that moved most is Zn 2, by 0.68 Å. The atoms are numbered in the order of VASP's output. In the table x and y lie in the face and z is the height above the slab's middle, all in Å. The move is from the atom's place in the crystal, and a positive outward move is away from the middle. Neighbours are counted out to the bonds' cutoffs.

| Atom | x | y | z | Move | Outward | Neighbours in the crystal, as cut and relaxed |
| --- | --- | --- | --- | --- | --- | --- |
| Zn 1 | −4.160 | 12.986 | −4.450 | 0.417 | −0.276 | 7, 5, 5 |
| Zn 2 | 9.659 | 0.667 | −4.378 | 0.683 | +0.315 | 7, 5, 5 |
| Zn 3 | 9.086 | 3.475 | 0.613 | held |  | 7, 7, 7 |
| Zn 4 | 6.132 | 7.761 | 1.275 | held |  | 7, 7, 7 |
| Y 5 | −1.024 | 8.820 | −4.712 | 0.241 | −0.230 | 15, 9, 9 |
| Y 6 | 2.321 | 14.041 | −4.509 | 0.238 | −0.090 | 13, 7, 8 |
| Y 7 | 6.458 | 10.039 | −4.503 | 0.063 | −0.032 | 14, 9, 9 |
| Y 8 | 0.720 | 2.914 | −4.223 | 0.259 | −0.196 | 15, 10, 10 |
| Y 9 | 7.525 | 6.611 | −4.343 | 0.022 | +0.008 | 13, 9, 9 |
| Y 10 | −1.369 | 14.504 | −4.269 | 0.226 | +0.100 | 13, 9, 9 |
| Y 11 | 1.691 | 6.574 | −4.108 | 0.214 | −0.054 | 12, 9, 9 |
| Y 12 | 2.715 | 10.043 | −3.670 | 0.165 | −0.148 | 15, 11, 11 |
| Y 13 | 4.658 | 4.137 | −3.126 | 0.194 | −0.191 | 15, 12, 12 |
| Y 14 | −4.432 | 15.772 | −3.351 | 0.061 | +0.039 | 14, 12, 12 |
| Y 15 | 8.473 | 3.348 | −3.231 | 0.189 | −0.006 | 13, 10, 10 |
| Y 16 | 6.115 | 0.460 | −2.695 | 0.283 | +0.271 | 13, 12, 11 |
| Y 17 | 4.918 | 12.604 | −2.484 | 0.134 | +0.112 | 14, 13, 13 |
| Y 18 | −2.827 | 11.976 | −2.143 | 0.142 | −0.121 | 15, 14, 14 |
| Y 19 | 3.785 | 15.647 | −2.041 | held |  | 10, 10, 10 |
| Y 20 | −1.007 | 6.171 | −1.790 | held |  | 14, 14, 14 |
| Y 21 | −0.072 | 9.744 | −1.448 | held |  | 12, 12, 12 |
| Y 22 | 2.983 | 1.604 | −1.382 | held |  | 13, 13, 13 |
| Y 23 | 5.636 | 9.574 | −1.291 | held |  | 13, 13, 13 |
| Y 24 | 0.899 | 13.320 | −1.220 | held |  | 15, 15, 15 |
| Y 25 | −0.425 | 2.140 | −1.050 | held |  | 14, 14, 13 |
| Y 26 | 6.707 | 6.172 | −0.976 | held |  | 13, 13, 13 |
| Y 27 | 2.691 | 7.402 | −0.701 | held |  | 14, 14, 14 |
| Y 28 | 6.496 | 2.814 | −0.396 | held |  | 10, 10, 10 |
| Y 29 | −4.730 | 15.291 | 0.396 | held |  | 15, 15, 15 |
| Y 30 | 3.972 | 4.301 | 0.739 | held |  | 13, 13, 13 |
| Y 31 | 8.261 | 0.203 | 0.803 | held |  | 14, 14, 14 |
| Y 32 | −2.859 | 9.414 | 0.920 | held |  | 15, 15, 15 |
| Y 33 | 3.758 | 13.143 | 1.003 | held |  | 13, 13, 13 |
| Y 34 | 0.684 | 4.721 | 1.169 | held |  | 13, 13, 13 |
| Y 35 | −1.913 | 12.952 | 1.176 | held |  | 12, 12, 12 |
| Y 36 | 4.627 | 0.174 | 1.521 | held |  | 15, 15, 14 |
| Y 37 | 0.934 | 10.690 | 2.021 | held |  | 15, 14, 14 |
| Y 38 | 8.781 | 5.903 | 2.027 | held |  | 14, 13, 13 |
| Y 39 | 4.547 | 9.935 | 2.101 | held |  | 13, 13, 14 |
| Y 40 | 2.446 | 6.965 | 2.728 | 0.188 | −0.188 | 13, 11, 11 |
| Y 41 | 6.628 | 2.807 | 2.892 | 0.143 | −0.075 | 14, 11, 11 |
| Y 42 | 10.335 | 2.169 | 2.883 | 0.193 | −0.192 | 15, 12, 12 |
| Y 43 | 5.478 | 6.136 | 3.553 | 0.434 | +0.255 | 10, 7, 9 |
| Y 44 | 6.689 | 12.595 | 3.427 | 0.177 | −0.121 | 14, 11, 11 |
| Y 45 | −3.653 | 16.085 | 3.821 | 0.260 | −0.070 | 12, 9, 9 |
| Y 46 | −0.648 | 8.051 | 3.977 | 0.143 | +0.021 | 13, 9, 9 |
| Y 47 | 1.841 | 16.078 | 4.151 | 0.117 | +0.104 | 13, 9, 9 |
| Y 48 | 2.770 | 3.457 | 3.922 | 0.202 | −0.197 | 15, 10, 10 |
| Y 49 | 7.103 | 8.965 | 4.077 | 0.375 | −0.212 | 14, 8, 9 |
| Y 50 | 2.943 | 12.754 | 4.248 | 0.127 | −0.115 | 13, 9, 9 |
| Y 51 | −0.938 | 13.881 | 4.484 | 0.200 | −0.154 | 14, 9, 9 |
| Y 52 | 3.152 | 9.056 | 5.002 | 0.499 | +0.059 | 10, 5, 7 |
| Sn 53 | −1.050 | 5.466 | −4.974 | 0.068 | +0.053 | 9, 6, 6 |
| Sn 54 | 3.509 | 1.354 | −4.501 | 0.212 | +0.068 | 9, 6, 6 |
| Sn 55 | 0.035 | 11.733 | −3.979 | 0.171 | +0.121 | 9, 7, 7 |
| Sn 56 | 4.613 | 7.394 | −3.449 | 0.147 | +0.142 | 9, 8, 8 |
| Sn 57 | −2.897 | 8.722 | −2.258 | 0.025 | −0.010 | 9, 9, 9 |
| Sn 58 | 1.773 | 4.486 | −1.756 | held |  | 9, 9, 9 |
| Sn 59 | −1.936 | 14.931 | −1.182 | held |  | 9, 9, 9 |
| Sn 60 | 2.780 | 10.661 | −0.641 | held |  | 9, 9, 9 |
| Sn 61 | 6.605 | 12.015 | 0.418 | held |  | 9, 9, 9 |
| Sn 62 | −0.096 | 7.741 | 0.906 | held |  | 9, 9, 9 |
| Sn 63 | 1.796 | 1.835 | 1.481 | held |  | 9, 9, 9 |
| Sn 64 | 0.904 | 13.929 | 2.032 | held |  | 9, 9, 9 |
| Sn 65 | 4.782 | 15.241 | 3.264 | 0.199 | +0.195 | 9, 8, 8 |
| Sn 66 | −1.877 | 10.957 | 3.743 | 0.197 | +0.161 | 9, 7, 7 |
| Sn 67 | −0.050 | 4.969 | 4.164 | 0.142 | +0.007 | 9, 6, 6 |
| Sn 68 | 4.630 | 0.899 | 4.708 | 0.062 | +0.010 | 9, 6, 6 |

These are the cut slab's bonds that have an atom within 2 Å of the outermost ones, with the same pairs of atoms after relaxing.

| Bond | Count | Mean and range as cut (Å) | Relaxed (Å) |
| --- | --- | --- | --- |
| Sn–Y | 70 | 3.229 (3.08 to 3.39) | 3.231 (3.06 to 3.51) |
| Y–Y | 105 | 3.728 (3.14 to 4.25) | 3.713 (3.17 to 4.30) |
| Y–Zn | 12 | 3.106 (2.81 to 3.38) | 3.128 (2.72 to 3.86) |

No surface stress is taken from this slab, since a held atom is under more than 0.5 eV/Å or has lost a neighbour.

By Tersoff and Hamann's rule, an STM's current follows the density of the states between the Fermi level and the bias, at the tip. The tip is set to follow the density that those states have on average 2.5 Å above the outermost atom, or 8 times their largest near 5 Å if that is more. From VASP's partial densities the program returned:

| States | Window on the slab's zero (eV) | Levels in it | Density followed (e/Å³) | Lowest and highest tip (Å) | Corrugation (Å) |
| --- | --- | --- | --- | --- | --- |
| filled | −0.69 to −0.19 | 67 | 2.95e−04 | 1.21 and 3.22 | 2.01 |
| empty | −0.19 to 0.31 | 81 | 8.06e−04 | 0.38 and 3.58 | 3.20 |

The tip is kept between −2.0 and 5 Å. An image that rests on few levels depends on the k-mesh.

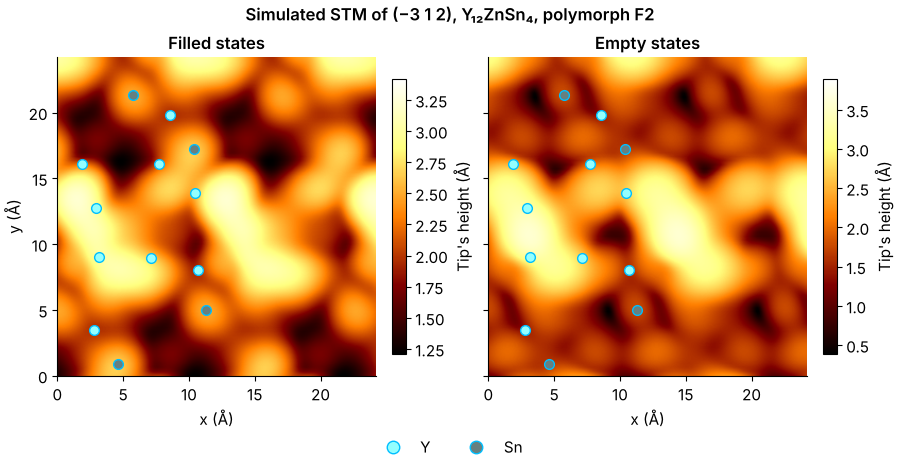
The (3 1 −2) slab's upper side, which is (−3 1 2), in a simulated constant-current STM, from its filled and empty states within 0.5 eV of the Fermi level. Heights are from the outermost atom, and the atoms within 1.2 Å of that are marked in the left half.

### What the slabs give

| Face | DFT (J/m²) | PET-MAD (J/m²) | Ratio | 2γ in DFT (meV/Å²) |
| --- | --- | --- | --- | --- |
| (2 0 −1) | 1.197 | 1.268 | 0.94 | 149.4 |
| (111) | 1.197 | 1.278 | 0.94 | 149.4 |
| (3 1 −2) | 1.208 | 1.288 | 0.94 | 150.8 |

The errors of (2 0 −1) in J/m² are 0.021 for further relaxation and 0.008 for the thickness, which combine as √(0.021² + 0.008²) = 0.022. The errors of (111) in J/m² are 0.001 for further relaxation and 0.004 for the thickness, which combine as √(0.001² + 0.004²) = 0.004 (rounded up to 0.01). The errors of (3 1 −2) in J/m² are 0.001 for further relaxation and 0.021 for the thickness, which combine as √(0.001² + 0.021²) = 0.021. The error bars cover further relaxation and the thickness. They don't cover the mesh or the functional's own error.

The least work that parts the crystal along (2 0 −1) is that of making two faces, 2γ = 2.394 J/m², or less once the slab is fully relaxed.

### Other orderings of this polymorph

Each of these is ranked in the same way, and the faces below are calculated in DFT. Its indices refer to its own conventional cell, so they needn't name the same plane.

#### F2-1

It stands for 26% of the weight, and its Cm cell has a = 20.689, b = 9.225 and c = 14.645 Å, α = 90.0°, β = 134.8° and γ = 90.0°. In PET-MAD its faces have (001) 1.268, (2 0 −1) 1.270, (3 1 −2) 1.287, (3 1 −1) 1.293, (1 1 −2) 1.293, (111) 1.294, (1 0 −1) 1.323, (1 1 −1) 1.337, (010) 1.339, (100) 1.339 and (110) 1.349 J/m².

##### The (001) face of F2-1

The slab has 68 atoms in 2 repeats of the crystal, and as cut is 19.1 Å thick between its outermost atoms, with 15.3 Å of vacuum. Its surface cell is 9.225 by 11.326 Å at 114.0°, with an area of 95.43 Å², and its k-mesh is 4×3×1. The cut breaks 21 Y–Y bonds and 14 Sn–Y bonds in each surface cell. For speed the projectors are applied in real space, here and in the crystal's run. Its two sides differ, so a dipole correction is applied, and the energy is the mean of the two. The 23 atoms nearest the middle are held.

The crystal itself is calculated first, in a cell with the same surface vectors and a 4×3×3 mesh, so that errors of the mesh cancel. VASP printed:

```
  FREE ENERGIE OF THE ION-ELECTRON SYSTEM (eV)
  ---------------------------------------------------
  free  energy   TOTEN  =      -711.15350352 eV

  energy  without entropy=     -710.99126395  energy(sigma->0) =     -711.07238373

 POSITION                                       TOTAL-FORCE (eV/Angst)
 -----------------------------------------------------------------------------------
     -0.00000      7.00329      3.47836         0.000000     -0.004784      0.018948
      4.61236      4.82331      2.33654         0.000000      0.015012     -0.004776
      6.94947      0.00342      9.27377         0.006463      0.000899     -0.003682
     11.49996      0.00342      9.27377        -0.006463      0.000899     -0.003682
      4.61236      8.36766      0.94901         0.000000     -0.002832      0.005022
      0.00000      8.33151      0.91258         0.000000      0.014943     -0.013262
      4.61236      2.00544      7.20481         0.000000     -0.003294     -0.010043
      9.22471      2.09194      7.20772         0.000000      0.002975      0.011891
      0.00000      2.10721      0.93219         0.000000      0.017136     -0.004781
      4.61236      2.07494      0.97646         0.000000     -0.004372      0.007533
      4.61236      8.26911      7.16123        -0.000000      0.009972      0.001828
      1.88336      5.21331      6.71860        -0.001350     -0.012596      0.007986
      9.22471      5.14443      9.47686        -0.000000     -0.001406      0.015491
      4.61235      5.14805      9.01284        -0.000000     -0.007250     -0.026117
      0.00000     10.13080      4.06570        -0.000000     -0.004072      0.011891
      9.22471      0.26694      4.07536         0.000000      0.009494     -0.011283
      4.61235      5.15711      5.17125         0.000000     -0.002327     -0.008448
     -0.00000      4.21574      4.05245         0.000000      0.023834     -0.007733
      2.74115      2.58385      4.06048        -0.002761     -0.002949      0.006679
      7.26998      5.24879      1.48405        -0.007607     -0.008889      0.001084
      7.34136      5.21331      6.71860         0.001350     -0.012596      0.007986
      2.65637      7.72896      4.07716        -0.016450     -0.011904     -0.009540
      6.48356      2.58385      4.06048         0.002761     -0.002949      0.006679
      1.95474      5.24879      1.48405         0.007607     -0.008889      0.001084
     -0.00000      8.29028      7.28698         0.000000     -0.002703      0.012947
      6.56834      7.72896      4.07716         0.016450     -0.011904     -0.009540
      6.92556      7.25962      9.31170         0.003173      0.006691     -0.002069
      2.30192     10.31059      6.17038        -0.005224     -0.002012      0.001306
      2.28955      0.01132      1.97635        -0.000395      0.001592     -0.000146
     11.53616      3.07796      9.28781        -0.002519     -0.000994     -0.001172
      6.91327      3.07796      9.28781         0.002519     -0.000994     -0.001172
      6.93517      0.01132      1.97635         0.000395      0.001592     -0.000146
      6.92280     10.31059      6.17038         0.005224     -0.002012      0.001306
      2.29916      7.25962      9.31170        -0.003173      0.006691     -0.002069
 -----------------------------------------------------------------------------------
    total drift:                                0.006893     -0.007347      0.006963
```

Its 34 atoms have −711.0724 eV, or −20.91389 eV each, and its largest force is 0.027 eV/Å. Those leftover forces are taken off the slab's, and the work that they do is added back to its energy, so that only the face moves the atoms.

The slab's point 1:

```
       N       E                     dE             d eps       ncg     rms          rms(c)
DAV:   1    -0.140812554346E+04   -0.14081E+04   -0.25132E-04  8760   0.616E-02    0.231E-01
DAV:   2    -0.140813269939E+04   -0.71559E-02   -0.55479E-02  6630   0.526E-01    0.127E+00
DAV:   3    -0.140812471299E+04    0.79864E-02   -0.56789E-02  9375   0.576E-01    0.175E-01
DAV:   4    -0.140812549908E+04   -0.78609E-03   -0.31058E-03  8910   0.143E-01    0.147E-01
DAV:   5    -0.140812542609E+04    0.72987E-04   -0.65511E-04  7335   0.808E-02    0.590E-02
DAV:   6    -0.140812548556E+04   -0.59472E-04   -0.57736E-05  5790   0.478E-02    0.334E-02
DAV:   7    -0.140812552823E+04   -0.42669E-04   -0.36517E-05  5250   0.404E-02    0.209E-02
DAV:   8    -0.140812556318E+04   -0.34948E-04   -0.25035E-05  4980   0.420E-02    0.200E-02
DAV:   9    -0.140812561447E+04   -0.51291E-04   -0.24046E-05  5265   0.357E-02    0.845E-03
DAV:  10    -0.140812566239E+04   -0.47919E-04   -0.20917E-05  5355   0.322E-02    0.693E-03
DAV:  11    -0.140812571602E+04   -0.53628E-04   -0.28025E-05  5520   0.312E-02    0.666E-03
DAV:  12    -0.140812573062E+04   -0.14599E-04   -0.86292E-06  4980   0.262E-02
   1 F= -.14081257E+04 E0= -.14079619E+04  d E =-.327579E+00

  FREE ENERGIE OF THE ION-ELECTRON SYSTEM (eV)
  ---------------------------------------------------
  free  energy   TOTEN  =     -1408.12573062 eV

  energy  without entropy=    -1407.79815201  energy(sigma->0) =    -1407.96194131

 dipolmoment           0.000000      0.000000     -0.061263 electrons x Angstroem

 POSITION                                       TOTAL-FORCE (eV/Angst)
 -----------------------------------------------------------------------------------
     -0.00000      4.81693     11.41235         0.001219     -0.029737     -0.085401
      4.61236      6.99967     12.45748         0.001692     -0.027942      0.058909
      4.61236      4.88951     21.77562        -0.001137     -0.003558      0.069248
     -0.00000      7.07211     22.93903         0.001273     -0.013780      0.126776
      4.61236      5.16424      7.46500         0.001271     -0.041460      0.252572
      6.87973      0.01037      7.89566         0.029176      0.070599     -0.010368
      2.34499      0.01037      7.89566        -0.029566      0.070448     -0.010880
     -0.00000      5.16701      7.71028        -0.000309     -0.080842      0.225572
      4.61236      8.35003      9.87017         0.000969      0.145694     -0.008834
      4.61236      2.05576      9.92404        -0.000972      0.063898      0.091286
     -0.00000      8.31701      9.92560         0.002396     -0.124241     -0.025348
     -0.00000      2.09031      9.95698         0.000111     -0.062498      0.037375
      2.60210      5.23716     10.47485         0.155271     -0.040033     -0.063614
      6.62262      5.23716     10.47485        -0.157910     -0.039818     -0.059249
      4.61236      4.21904     13.07966         0.002495      0.051211      0.025194
      7.34082      2.53427     13.17773         0.078619      0.001863     -0.222081
      1.88389      2.53427     13.17773        -0.077272      0.000206     -0.220857
      4.61236     10.10294     13.05755        -0.000174      0.076363      0.010569
      4.61236      0.24023     13.07504        -0.000895     -0.069711      0.004662
     -1.97387      7.72269     13.19706         0.047088     -0.032383     -0.220334
      1.97387      7.72269     13.19706        -0.049048     -0.033915     -0.219988
     -0.00000      5.13420     14.19785         0.001551      0.052135      0.009493
      6.49572      5.19041     15.74520        -0.024662     -0.035020      0.127670
      2.72900      5.19041     15.74520         0.024433     -0.035446      0.127852
     -0.00000      8.24621     16.18783         0.000885     -0.023218      0.074583
     -0.00000      1.98253     16.23141        -0.001638     -0.037884      0.092678
      4.61236      2.06904     16.23432         0.001380      0.029243     -0.013757
      4.61236      8.26737     16.31358         0.000420     -0.015528     -0.016566
     -0.00000      5.12515     18.03944        -0.000822      0.025855     -0.061900
     -2.27525     10.32514     18.30037         0.007860     -0.009845     -0.040590
      2.27525     10.32514     18.30037        -0.009497     -0.009412     -0.041339
      4.61236      5.12153     18.50346        -0.001286      0.025336      0.042625
     -0.00000      8.28571     20.32862        -0.001083      0.075733     -0.205458
     -0.00000      2.06141     20.34823         0.001549      0.097868     -0.036191
      4.61236      8.32186     20.36505         0.002136     -0.023398     -0.106489
      4.61236      2.02914     20.39250        -0.001835      0.117985     -0.015255
     -1.95474      5.20298     20.90009         0.099253     -0.037575      0.018293
      1.95474      5.20298     20.90009        -0.099069     -0.039748      0.013935
     -0.00000      4.31735     23.58170         0.002690     -0.028250     -0.077421
      2.67473      2.57227     23.53080         0.023666      0.014364      0.013267
      6.54998      2.57227     23.53080        -0.024683      0.014150      0.013856
     -0.00000     10.15721     23.44546         0.000760     -0.028566     -0.078061
     -0.00000      0.14193     23.46163        -0.000854     -0.013422     -0.025213
      2.68431      7.57991     23.53461         0.157730     -0.026039      0.018276
     -2.68431      7.57991     23.53461        -0.156006     -0.025403      0.020117
      4.61236      5.05601     24.63353        -0.000363     -0.059283     -0.046988
      1.89154      5.05485     26.26571        -0.085067      0.041729      0.107867
     -1.89154      5.05485     26.26571         0.083968      0.042757      0.110326
      4.61236      8.19227     26.32819         0.001761     -0.124719     -0.023271
      4.61236      1.93883     26.35417        -0.000778      0.087365     -0.034218
     -0.00000      1.97460     26.23301        -0.000676      0.194663     -0.126963
     -0.00000      8.03656     25.94939         0.000818     -0.158089      0.000760
      2.32264      3.12900      8.09109        -0.034310     -0.209533     -0.033153
      6.90207      3.12900      8.09109         0.035835     -0.209277     -0.036152
     -2.31713      7.22348      8.05450         0.071735      0.266462      0.039176
      2.31713      7.22348      8.05450        -0.070169      0.265941      0.041147
      2.29252     10.33477     10.99397        -0.004693      0.000281     -0.039227
     -2.29252     10.33477     10.99397         0.003643     -0.001567     -0.038753
     -2.31044     10.28769     15.19698        -0.017270      0.008576      0.002534
      2.31044     10.28769     15.19698         0.016769      0.007760     -0.000262
      6.92380      3.05506     18.31441         0.001156      0.014991      0.026012
      2.30092      3.05506     18.31441        -0.005774      0.015463      0.028813
      2.31320      7.23671     18.33830        -0.004141      0.012577      0.033271
     -2.31320      7.23671     18.33830         0.000900      0.013163      0.033350
     -2.32558     10.31973     21.38915         0.017024     -0.024463     -0.015848
      2.32558     10.31973     21.38915        -0.017010     -0.024563     -0.013748
      2.29626     10.22667     25.63232        -0.050750     -0.053188      0.189593
     -2.29626     10.22667     25.63232         0.050217     -0.051330      0.186119
 -----------------------------------------------------------------------------------
    total drift:                                0.007048     -0.003222      0.003264
```

For each point the relaxation's driver returned the following. Its force is the largest on a free atom, after the crystal's are taken off.

| Point | Energy (eV) | Work added back (eV) | Largest force (eV/Å) | Surface energy (J/m²) | Expected further fall (J/m²) | Electronic cycles |
| --- | --- | --- | --- | --- | --- | --- |
| 1 | −1407.9619 | 0.0030 | 0.276 | 1.1909 | 0.0141 | 12 |

At the lowest point, γ = (E_slab + W − N e_crystal)/2A = (−1407.9619 + (0.0030) − 68 × (−20.91389))/(2 × 95.43) = 0.07433 eV/Å², or 1.191 J/m². PET-MAD gave 1.268. The largest force on a held atom is 0.22 eV/Å. No step was taken in DFT, so this is its energy at PET-MAD's geometry, and a step is expected to gain 0.0141 J/m².

To test the thickness, the same cut is relaxed in PET-MAD with more repeats and a deeper skin of free atoms, in the cut's own symmetry. It returned:

| Atoms | Thickness (Å) | Energy (eV) | Crystal's energy per atom (eV) | γ (J/m²) |
| --- | --- | --- | --- | --- |
| 68 | 19.05 | −350.3502 | −5.374280 | 1.2677 |
| 102 | 29.44 | −533.1123 | −5.374280 | 1.2646 |

Once relaxed it has Y outermost on top and Y and Sn below. The atom that moved most is Y 52, by 0.78 Å. The atoms are numbered in the order of VASP's output. In the table x and y lie in the face and z is the height above the slab's middle, all in Å. The move is from the atom's place in the crystal, and a positive outward move is away from the middle. Neighbours are counted out to the bonds' cutoffs.

| Atom | x | y | z | Move | Outward | Neighbours in the crystal, as cut and relaxed |
| --- | --- | --- | --- | --- | --- | --- |
| Zn 1 | 0.000 | 4.817 | −5.764 | 0.052 | −0.049 | 7, 7, 6 |
| Zn 2 | 4.612 | 7.000 | −4.719 | 0.051 | +0.047 | 7, 7, 7 |
| Zn 3 | 4.612 | 4.890 | 4.599 | 0.114 | +0.023 | 7, 7, 7 |
| Zn 4 | 0.000 | 7.072 | 5.763 | 0.123 | +0.045 | 7, 7, 8 |
| Y 5 | 4.612 | 5.164 | −9.712 | 0.186 | +0.185 | 13, 8, 8 |
| Y 6 | 6.880 | 0.010 | −9.281 | 0.072 | +0.015 | 12, 7, 7 |
| Y 7 | 2.345 | 0.010 | −9.281 | 0.072 | +0.015 | 12, 7, 7 |
| Y 8 | 0.000 | 5.167 | −9.466 | 0.404 | +0.404 | 13, 9, 8 |
| Y 9 | 4.612 | 8.350 | −7.306 | 0.080 | +0.069 | 15, 14, 14 |
| Y 10 | 4.612 | 2.056 | −7.252 | 0.045 | +0.035 | 15, 14, 14 |
| Y 11 | 0.000 | 8.317 | −7.251 | 0.057 | +0.050 | 14, 13, 13 |
| Y 12 | 0.000 | 2.090 | −7.220 | 0.060 | +0.046 | 15, 14, 14 |
| Y 13 | 2.602 | 5.237 | −6.702 | 0.067 | +0.036 | 14, 14, 14 |
| Y 14 | 6.623 | 5.237 | −6.702 | 0.067 | +0.036 | 14, 14, 14 |
| Y 15 | 4.612 | 4.219 | −4.097 | 0.026 | −0.001 | 10, 10, 10 |
| Y 16 | 7.341 | 2.534 | −3.999 | 0.095 | −0.091 | 14, 14, 14 |
| Y 17 | 1.884 | 2.534 | −3.999 | 0.095 | −0.091 | 14, 14, 14 |
| Y 18 | 4.612 | 10.103 | −4.119 | 0.035 | +0.035 | 13, 13, 13 |
| Y 19 | 4.612 | 0.240 | −4.101 | 0.027 | +0.027 | 13, 13, 13 |
| Y 20 | −1.974 | 7.723 | −3.979 | 0.096 | −0.093 | 13, 13, 13 |
| Y 21 | 1.974 | 7.723 | −3.979 | 0.096 | −0.093 | 13, 13, 13 |
| Y 22 | 0.000 | 5.134 | −2.979 | held |  | 10, 10, 10 |
| Y 23 | 6.496 | 5.190 | −1.431 | held |  | 13, 13, 13 |
| Y 24 | 2.729 | 5.190 | −1.431 | held |  | 13, 13, 13 |
| Y 25 | 0.000 | 8.246 | −0.989 | held |  | 15, 15, 15 |
| Y 26 | 0.000 | 1.983 | −0.945 | held |  | 15, 15, 15 |
| Y 27 | 4.612 | 2.069 | −0.942 | held |  | 15, 15, 15 |
| Y 28 | 4.612 | 8.267 | −0.863 | held |  | 14, 14, 14 |
| Y 29 | 0.000 | 5.125 | 0.863 | held |  | 13, 13, 13 |
| Y 30 | −2.275 | 10.325 | 1.124 | held |  | 12, 12, 12 |
| Y 31 | 2.275 | 10.325 | 1.124 | held |  | 12, 12, 12 |
| Y 32 | 4.612 | 5.122 | 1.327 | held |  | 13, 13, 13 |
| Y 33 | 0.000 | 8.286 | 3.152 | held |  | 15, 15, 15 |
| Y 34 | 0.000 | 2.061 | 3.172 | held |  | 15, 15, 15 |
| Y 35 | 4.612 | 8.322 | 3.189 | held |  | 14, 14, 14 |
| Y 36 | 4.612 | 2.029 | 3.216 | held |  | 15, 15, 15 |
| Y 37 | −1.955 | 5.203 | 3.724 | held |  | 14, 14, 14 |
| Y 38 | 1.955 | 5.203 | 3.724 | held |  | 14, 14, 14 |
| Y 39 | 0.000 | 4.317 | 6.405 | 0.186 | +0.113 | 10, 10, 12 |
| Y 40 | 2.675 | 2.572 | 6.354 | 0.092 | +0.054 | 14, 14, 14 |
| Y 41 | 6.550 | 2.572 | 6.354 | 0.092 | +0.054 | 14, 14, 14 |
| Y 42 | 0.000 | 10.157 | 6.269 | 0.081 | −0.036 | 13, 13, 13 |
| Y 43 | 0.000 | 0.142 | 6.285 | 0.085 | −0.030 | 13, 13, 13 |
| Y 44 | 2.684 | 7.580 | 6.358 | 0.115 | +0.041 | 13, 13, 14 |
| Y 45 | −2.684 | 7.580 | 6.358 | 0.115 | +0.041 | 13, 13, 14 |
| Y 46 | 4.612 | 5.056 | 7.457 | 0.072 | +0.046 | 10, 9, 9 |
| Y 47 | 1.892 | 5.055 | 9.089 | 0.173 | +0.131 | 13, 9, 9 |
| Y 48 | −1.892 | 5.055 | 9.089 | 0.173 | +0.131 | 13, 9, 9 |
| Y 49 | 4.612 | 8.192 | 9.152 | 0.251 | −0.249 | 15, 9, 9 |
| Y 50 | 4.612 | 1.939 | 9.178 | 0.267 | −0.267 | 15, 9, 9 |
| Y 51 | 0.000 | 1.975 | 9.057 | 0.397 | −0.391 | 15, 9, 9 |
| Y 52 | 0.000 | 8.037 | 8.773 | 0.782 | −0.754 | 14, 8, 9 |
| Sn 53 | 2.323 | 3.129 | −9.085 | 0.174 | −0.166 | 9, 6, 6 |
| Sn 54 | 6.902 | 3.129 | −9.085 | 0.174 | −0.166 | 9, 6, 6 |
| Sn 55 | −2.317 | 7.223 | −9.122 | 0.113 | −0.106 | 9, 6, 6 |
| Sn 56 | 2.317 | 7.223 | −9.122 | 0.113 | −0.106 | 9, 6, 6 |
| Sn 57 | 2.293 | 10.335 | −6.183 | 0.010 | +0.009 | 9, 9, 9 |
| Sn 58 | −2.293 | 10.335 | −6.183 | 0.010 | +0.009 | 9, 9, 9 |
| Sn 59 | −2.310 | 10.288 | −1.980 | held |  | 9, 9, 9 |
| Sn 60 | 2.310 | 10.288 | −1.980 | held |  | 9, 9, 9 |
| Sn 61 | 6.924 | 3.055 | 1.138 | held |  | 9, 9, 9 |
| Sn 62 | 2.301 | 3.055 | 1.138 | held |  | 9, 9, 9 |
| Sn 63 | 2.313 | 7.237 | 1.162 | held |  | 9, 9, 9 |
| Sn 64 | −2.313 | 7.237 | 1.162 | held |  | 9, 9, 9 |
| Sn 65 | −2.326 | 10.320 | 4.213 | 0.011 | −0.003 | 9, 9, 9 |
| Sn 66 | 2.326 | 10.320 | 4.213 | 0.011 | −0.003 | 9, 9, 9 |
| Sn 67 | 2.296 | 10.227 | 8.456 | 0.060 | +0.046 | 9, 8, 8 |
| Sn 68 | −2.296 | 10.227 | 8.456 | 0.060 | +0.046 | 9, 8, 8 |

These are the cut slab's bonds that have an atom within 2 Å of the outermost ones, with the same pairs of atoms after relaxing.

| Bond | Count | Mean and range as cut (Å) | Relaxed (Å) |
| --- | --- | --- | --- |
| Sn–Y | 42 | 3.211 (3.07 to 3.39) | 3.174 (3.10 to 3.43) |
| Y–Y | 54 | 3.738 (3.14 to 4.24) | 3.667 (3.17 to 4.27) |
| Y–Zn | 2 | 3.061 (2.85 to 3.27) | 3.291 (2.86 to 3.72) |

Over the orderings F2-3 and F2-1, which stand for 74% of the weight at 300 K, the lowest face in DFT averages 1.19 J/m², with a spread of 0.00. The weighted mean is (0.485 × 1.197 + 0.259 × 1.191)/0.744 = 1.195 J/m².

### Result

Of the 3 faces calculated in r²SCAN+rVV10, the lowest is (2 0 −1) at 1.20 ± 0.02 J/m², with Y outermost on top and Y and Sn below. Its cut breaks 21 Y–Y bonds and 14 Sn–Y bonds in each surface cell. Making two such faces takes at most 2γ = 2.39 J/m², or 149 meV/Å². Next come (111) at 1.20 ± 0.01 and (3 1 −2) at 1.21 ± 0.02 J/m². Within the error bars (2 0 −1) ties with (111) and (3 1 −2). PET-MAD gives 1.27, 1.28 and 1.29 for these. The error bars cover further relaxation and the thickness. They don't cover the mesh or the functional's own error. In PET-MAD the 11 faces run from 1.27 to 1.35 J/m².

By PET-MAD's energies the equilibrium crystal has the most area on (111) (14% of its area), (3 1 −2) (13%) and (3 1 −1) (13%), with a mean of 1.30 J/m².

### Limits

The faces are clean, in vacuum and at 0 K, and have the crystal's own composition. A rearrangement that one shake missed, a reconstruction in a larger cell, another termination or adsorbed molecules could lower them. The relaxation of (2 0 −1) ended with forces of up to 0.32 eV/Å. Its next step was expected to gain 0.021 J/m², and later ones could gain more. (2 0 −1) has one DFT point, at PET-MAD's geometry. The two sides of (2 0 −1) differ, so its energy is their mean. The two sides of (111) differ, so its energy is their mean. The two sides of (3 1 −2) differ, so its energy is their mean. F2-2, which stands for 26% of the weight at 300 K, has no slab in DFT.

Further known sources of error: the slab's atoms that were held still.

